# Simulated properties of Sr2CdSi6Pb3O18, polymorph F1 (part 4 of 5)

The nominal charges in Sr2CdSi6Pb3O18 are Sr +2, Cd +2, Si +4, Pb +2 and O -2. A structure search gave the polymorphs and their orderings their names. “The learned potential” is the interatomic potential of that search. PET-MAD and PET-OMat are open learned potentials, and are named wherever they're used. Our DFT code, like VASP, is a plane-wave DFT code. These logs supplement a report on the compound, whose other calculations supply the inputs that aren't derived here.

F1-1, one ordering of polymorph F1, as relaxed in r²SCAN+rVV10 with no U, in fractional coordinates:
P-1; a 8.446, b 9.655, c 10.902, α 108.1, β 90.2, γ 100.1
Sr 2i 0.005 0.003 0.752
Sr 2i 0.678 0.658 0.243
Cd 2i 0.174 0.664 0.737
Si 2i 0.523 0.707 0.952
Si 2i 0.868 0.711 0.957
Si 2i 0.749 0.987 0.982
Si 2i 0.977 0.302 0.534
Si 2i 0.636 0.290 0.523
Si 2i 0.243 0.980 0.483
Pb 2i 0.312 0.343 0.409
Pb 2i 0.186 0.653 0.068
Pb 2i 0.526 0.000 0.248
O 2i 0.181 0.618 0.421
O 2i 0.355 0.615 0.874
O 2i 0.777 0.098 0.898
O 2i 0.004 0.624 0.883
O 2i 0.007 0.738 0.620
O 2i 0.501 0.381 0.590
O 2i 0.068 0.858 0.433
O 2i 0.881 0.874 0.933
O 2i 0.238 0.939 0.864
O 2i 0.616 0.263 0.369
O 2i 0.498 0.271 0.897
O 2i 0.891 0.731 0.108
O 2i 0.622 0.131 0.554
O 2i 0.680 0.625 0.902
O 2i 0.857 0.597 0.391
O 2i 0.258 0.088 0.395
O 2i 0.573 0.872 0.931
O 2i 0.745 0.939 0.364
Sr has 6 or 8 O at 2.44–2.86 Å; Cd has 6 O at 2.22–2.55 Å; Si has 4 O at 1.60–1.68 Å; Pb has 5 to 7 O at 2.28–2.88 Å.
By those neighbours, the Sr polyhedra share edges with one another and form isolated groups; no two Cd share an anion; the Si polyhedra share corners with one another and form isolated groups; the Pb polyhedra share edges with one another and form isolated groups. All the bonds between cations and anions together form a three-dimensional network.

A calculation below may use another cell or other axes, or relax the structure again.

## Molecular dynamics of Sr2CdSi6Pb3O18, polymorph F1

Classical molecular dynamics in a learned interatomic potential, by velocity Verlet with stochastic rescaling of the velocities and of the cell, which sample the constant-temperature, constant-pressure ensemble. It asks whether the structure survives heat, where it melts, and how its atoms move. The nuclei are classical, which overstates the heat capacity and the expansion of light or stiffly bound atoms near room temperature, and understates their motion. The potential has no explicit electrons. The runs last tens of picoseconds in small boxes, so surviving them shows that nothing happens quickly, and says nothing of slow decomposition.

Polymorph F1 has several orderings. Those run were F1-1 (58%) and F1-7 (31%), with the shares that they stand for at 300 K, by which the averages are weighted. No run is long enough for the orderings to come to equilibrium, so each keeps the one that it began with unless atoms are seen to move.

### Ordering F1-1

#### The box

Relaxed again in the learned potential, the cell has 60 atoms, with a = 8.430, b = 9.666 and c = 10.901 Å, α = 108.1°, β = 90.2° and γ = 100.3°. Its volume is 13.820 Å³ per atom, 0.1% less than in r²SCAN+rVV10. This is the smallest cell with its shortest edges, and all directions below refer to it.

| Atom | Element | x | y | z |
| --- | --- | --- | --- | --- |
| 1 | O | 0.1803 | 0.6198 | 0.4211 |
| 2 | O | 0.8197 | 0.3802 | 0.5789 |
| 3 | O | 0.3541 | 0.6167 | 0.8733 |
| 4 | O | 0.7769 | 0.0989 | 0.8991 |
| 5 | O | 0.0047 | 0.6281 | 0.8832 |
| 6 | O | 0.6459 | 0.3833 | 0.1267 |
| 7 | O | 0.0067 | 0.7377 | 0.6192 |
| 8 | O | 0.4990 | 0.3761 | 0.5887 |
| 9 | O | 0.0684 | 0.8600 | 0.4339 |
| 10 | O | 0.9316 | 0.1400 | 0.5661 |
| 11 | O | 0.8796 | 0.8750 | 0.9322 |
| 12 | O | 0.2386 | 0.9409 | 0.8640 |
| 13 | O | 0.6191 | 0.2610 | 0.3692 |
| 14 | O | 0.4989 | 0.2702 | 0.8977 |
| 15 | O | 0.8907 | 0.7332 | 0.1075 |
| 16 | O | 0.2231 | 0.9011 | 0.1009 |
| 17 | O | 0.7614 | 0.0591 | 0.1360 |
| 18 | O | 0.6227 | 0.1293 | 0.5527 |
| 19 | O | 0.6790 | 0.6267 | 0.9024 |
| 20 | O | 0.3210 | 0.3733 | 0.0976 |
| 21 | O | 0.8569 | 0.5992 | 0.3909 |
| 22 | O | 0.2569 | 0.0894 | 0.3975 |
| 23 | O | 0.5010 | 0.6239 | 0.4113 |
| 24 | O | 0.1431 | 0.4008 | 0.6091 |
| 25 | O | 0.5011 | 0.7298 | 0.1023 |
| 26 | O | 0.9953 | 0.3719 | 0.1168 |
| 27 | O | 0.5723 | 0.8723 | 0.9310 |
| 28 | O | 0.4277 | 0.1277 | 0.0690 |
| 29 | O | 0.3773 | 0.8707 | 0.4473 |
| 30 | O | 0.7443 | 0.9388 | 0.3625 |
| 31 | O | 0.1093 | 0.2668 | 0.8925 |
| 32 | O | 0.9933 | 0.2623 | 0.3808 |
| 33 | O | 0.3809 | 0.7390 | 0.6308 |
| 34 | O | 0.7431 | 0.9106 | 0.6025 |
| 35 | O | 0.2557 | 0.0612 | 0.6375 |
| 36 | O | 0.1204 | 0.1250 | 0.0678 |
| 37 | Si | 0.5228 | 0.7077 | 0.9516 |
| 38 | Si | 0.8671 | 0.7124 | 0.9562 |
| 39 | Si | 0.7479 | 0.9872 | 0.9818 |
| 40 | Si | 0.2521 | 0.0128 | 0.0182 |
| 41 | Si | 0.9766 | 0.3003 | 0.5345 |
| 42 | Si | 0.6365 | 0.2880 | 0.5231 |
| 43 | Si | 0.0234 | 0.6997 | 0.4655 |
| 44 | Si | 0.3635 | 0.7120 | 0.4769 |
| 45 | Si | 0.2425 | 0.9812 | 0.4838 |
| 46 | Si | 0.7575 | 0.0188 | 0.5162 |
| 47 | Si | 0.4772 | 0.2923 | 0.0484 |
| 48 | Si | 0.1329 | 0.2876 | 0.0438 |
| 49 | Sr | 0.0045 | 0.0026 | 0.7522 |
| 50 | Sr | 0.9955 | 0.9974 | 0.2478 |
| 51 | Sr | 0.6765 | 0.6576 | 0.2402 |
| 52 | Sr | 0.3235 | 0.3424 | 0.7598 |
| 53 | Cd | 0.1716 | 0.6602 | 0.7339 |
| 54 | Cd | 0.8284 | 0.3398 | 0.2661 |
| 55 | Pb | 0.3119 | 0.3400 | 0.4129 |
| 56 | Pb | 0.1858 | 0.6560 | 0.0653 |
| 57 | Pb | 0.8142 | 0.3440 | 0.9347 |
| 58 | Pb | 0.6881 | 0.6600 | 0.5871 |
| 59 | Pb | 0.5317 | 0.0017 | 0.2475 |
| 60 | Pb | 0.4683 | 0.9983 | 0.7525 |

It was repeated 2×2×2 times, which gives 480 atoms and a box 16.6 Å wide at its narrowest. The time step was 2 fs, set by the lightest atom.

#### Heating until it flows

Three independent runs began at 100 K and were heated at 20 K/ps at zero pressure, with the cell free to change size and shape. The first run's table has every element. Each row is a mean over 2 ps. An element's order is the projection of its 20 strongest Bragg amplitudes on those of the crystal at rest, Re Σ F(hkl) F₀(hkl)* / Σ |F₀(hkl)|². Vibration lowers it gently, and melting takes it to 0. Its move is the mean squared shift, in Å², of its atoms' mean positions since two rows before. The order counts as lost from where its mean over the atoms stays under 0.25, which sliding layers or turning groups can bring about too. The box flows from where every element's move stays over 1.5 Å².

| T (K) | Enthalpy (meV/atom) | V (Å³/atom) | O order | Si order | Sr order | Cd order | Pb order | Mean order | O move | Si move | Sr move | Cd move | Pb move |
| --- | --- | --- | --- | --- | --- | --- | --- | --- | --- | --- | --- | --- | --- |
| 120 | 0.0 | 13.872 | 0.99 | 0.99 | 1.00 | 1.00 | 0.99 | 0.99 | 0.00 | 0.00 | 0.00 | 0.00 | 0.00 |
| 160 | 10.2 | 13.890 | 0.98 | 0.99 | 0.99 | 0.99 | 0.99 | 0.99 | 0.00 | 0.00 | 0.00 | 0.00 | 0.00 |
| 200 | 21.2 | 13.909 | 0.98 | 0.99 | 0.99 | 0.99 | 0.99 | 0.98 | 0.00 | 0.00 | 0.00 | 0.00 | 0.00 |
| 240 | 31.1 | 13.912 | 0.97 | 0.99 | 0.99 | 0.99 | 0.99 | 0.98 | 0.00 | 0.00 | 0.00 | 0.00 | 0.00 |
| 280 | 40.8 | 13.927 | 0.97 | 0.99 | 0.99 | 0.99 | 0.98 | 0.98 | 0.00 | 0.00 | 0.00 | 0.00 | 0.00 |
| 320 | 53.2 | 13.936 | 0.96 | 0.98 | 0.99 | 0.99 | 0.98 | 0.97 | 0.00 | 0.00 | 0.00 | 0.00 | 0.00 |
| 360 | 63.7 | 13.907 | 0.96 | 0.98 | 0.99 | 0.99 | 0.98 | 0.97 | 0.00 | 0.00 | 0.00 | 0.00 | 0.00 |
| 400 | 72.6 | 13.993 | 0.95 | 0.98 | 0.98 | 0.99 | 0.98 | 0.96 | 0.00 | 0.00 | 0.00 | 0.00 | 0.00 |
| 440 | 84.6 | 13.942 | 0.96 | 0.98 | 0.98 | 0.98 | 0.97 | 0.97 | 0.00 | 0.00 | 0.00 | 0.00 | 0.00 |
| 480 | 95.9 | 14.000 | 0.95 | 0.97 | 0.98 | 0.98 | 0.97 | 0.96 | 0.00 | 0.00 | 0.00 | 0.00 | 0.00 |
| 520 | 107.1 | 14.016 | 0.94 | 0.97 | 0.98 | 0.98 | 0.97 | 0.95 | 0.00 | 0.00 | 0.00 | 0.00 | 0.00 |
| 560 | 121.7 | 14.026 | 0.93 | 0.97 | 0.97 | 0.97 | 0.96 | 0.95 | 0.00 | 0.00 | 0.00 | 0.00 | 0.00 |
| 600 | 126.6 | 14.067 | 0.93 | 0.97 | 0.98 | 0.98 | 0.96 | 0.94 | 0.00 | 0.00 | 0.00 | 0.00 | 0.00 |
| 640 | 132.3 | 14.046 | 0.92 | 0.97 | 0.97 | 0.97 | 0.96 | 0.94 | 0.00 | 0.00 | 0.00 | 0.00 | 0.00 |
| 680 | 149.6 | 14.017 | 0.91 | 0.96 | 0.96 | 0.97 | 0.95 | 0.93 | 0.00 | 0.00 | 0.00 | 0.00 | 0.00 |
| 720 | 159.5 | 14.085 | 0.91 | 0.95 | 0.96 | 0.96 | 0.93 | 0.93 | 0.00 | 0.00 | 0.00 | 0.00 | 0.00 |
| 760 | 168.6 | 14.149 | 0.91 | 0.96 | 0.96 | 0.96 | 0.94 | 0.93 | 0.00 | 0.00 | 0.00 | 0.00 | 0.00 |
| 800 | 182.9 | 14.148 | 0.90 | 0.95 | 0.96 | 0.96 | 0.94 | 0.92 | 0.00 | 0.00 | 0.00 | 0.00 | 0.00 |
| 840 | 186.9 | 14.153 | 0.90 | 0.95 | 0.96 | 0.96 | 0.94 | 0.92 | 0.00 | 0.00 | 0.00 | 0.00 | 0.00 |
| 880 | 202.2 | 14.106 | 0.90 | 0.95 | 0.96 | 0.96 | 0.93 | 0.92 | 0.00 | 0.00 | 0.00 | 0.00 | 0.00 |
| 920 | 212.1 | 14.170 | 0.89 | 0.95 | 0.95 | 0.97 | 0.94 | 0.91 | 0.00 | 0.00 | 0.00 | 0.00 | 0.00 |
| 960 | 230.5 | 14.128 | 0.88 | 0.94 | 0.96 | 0.96 | 0.93 | 0.90 | 0.00 | 0.00 | 0.00 | 0.00 | 0.00 |
| 1000 | 232.8 | 14.242 | 0.88 | 0.94 | 0.95 | 0.96 | 0.93 | 0.90 | 0.00 | 0.00 | 0.00 | 0.00 | 0.00 |
| 1040 | 243.5 | 14.190 | 0.87 | 0.94 | 0.95 | 0.95 | 0.92 | 0.90 | 0.00 | 0.00 | 0.00 | 0.00 | 0.00 |
| 1080 | 252.1 | 14.306 | 0.85 | 0.92 | 0.93 | 0.95 | 0.91 | 0.88 | 0.00 | 0.00 | 0.00 | 0.01 | 0.01 |
| 1120 | 266.3 | 14.307 | 0.86 | 0.93 | 0.94 | 0.95 | 0.91 | 0.88 | 0.00 | 0.00 | 0.00 | 0.01 | 0.01 |
| 1160 | 282.9 | 14.291 | 0.84 | 0.91 | 0.94 | 0.94 | 0.91 | 0.87 | 0.01 | 0.00 | 0.00 | 0.01 | 0.01 |
| 1200 | 294.1 | 14.321 | 0.84 | 0.92 | 0.94 | 0.93 | 0.89 | 0.87 | 0.00 | 0.00 | 0.00 | 0.01 | 0.01 |
| 1240 | 307.0 | 14.389 | 0.84 | 0.92 | 0.93 | 0.95 | 0.90 | 0.87 | 0.00 | 0.00 | 0.00 | 0.01 | 0.01 |
| 1280 | 313.6 | 14.388 | 0.82 | 0.92 | 0.93 | 0.93 | 0.89 | 0.86 | 0.01 | 0.00 | 0.00 | 0.01 | 0.01 |
| 1320 | 326.9 | 14.380 | 0.82 | 0.92 | 0.93 | 0.95 | 0.89 | 0.86 | 0.00 | 0.00 | 0.00 | 0.01 | 0.01 |
| 1360 | 340.2 | 14.438 | 0.83 | 0.92 | 0.93 | 0.94 | 0.90 | 0.86 | 0.01 | 0.00 | 0.00 | 0.01 | 0.01 |
| 1400 | 348.4 | 14.425 | 0.81 | 0.91 | 0.92 | 0.94 | 0.87 | 0.85 | 0.00 | 0.00 | 0.00 | 0.01 | 0.01 |
| 1440 | 353.0 | 14.406 | 0.80 | 0.91 | 0.92 | 0.93 | 0.86 | 0.84 | 0.01 | 0.00 | 0.01 | 0.01 | 0.01 |
| 1480 | 385.2 | 14.457 | 0.78 | 0.90 | 0.91 | 0.92 | 0.85 | 0.83 | 0.01 | 0.01 | 0.01 | 0.01 | 0.02 |
| 1520 | 397.1 | 14.553 | 0.78 | 0.90 | 0.92 | 0.93 | 0.85 | 0.83 | 0.01 | 0.00 | 0.00 | 0.01 | 0.02 |
| 1560 | 397.3 | 14.472 | 0.77 | 0.89 | 0.91 | 0.92 | 0.85 | 0.82 | 0.01 | 0.01 | 0.01 | 0.01 | 0.03 |
| 1600 | 411.0 | 14.533 | 0.77 | 0.89 | 0.91 | 0.92 | 0.83 | 0.81 | 0.01 | 0.00 | 0.01 | 0.01 | 0.02 |
| 1640 | 417.2 | 14.638 | 0.77 | 0.89 | 0.91 | 0.90 | 0.85 | 0.81 | 0.01 | 0.01 | 0.01 | 0.02 | 0.02 |
| 1680 | 430.4 | 14.589 | 0.74 | 0.87 | 0.89 | 0.89 | 0.82 | 0.79 | 0.06 | 0.02 | 0.01 | 0.02 | 0.02 |
| 1720 | 433.4 | 14.521 | 0.75 | 0.89 | 0.91 | 0.91 | 0.82 | 0.80 | 0.01 | 0.01 | 0.01 | 0.02 | 0.02 |
| 1760 | 454.8 | 14.585 | 0.76 | 0.89 | 0.90 | 0.91 | 0.84 | 0.81 | 0.08 | 0.02 | 0.02 | 0.01 | 0.03 |
| 1800 | 460.8 | 14.580 | 0.73 | 0.88 | 0.90 | 0.89 | 0.80 | 0.79 | 0.02 | 0.01 | 0.01 | 0.02 | 0.03 |
| 1840 | 464.1 | 14.619 | 0.73 | 0.87 | 0.88 | 0.91 | 0.81 | 0.79 | 0.04 | 0.01 | 0.01 | 0.02 | 0.03 |
| 1880 | 496.3 | 14.605 | 0.70 | 0.86 | 0.88 | 0.89 | 0.81 | 0.76 | 0.16 | 0.04 | 0.01 | 0.03 | 0.03 |
| 1920 | 506.6 | 14.654 | 0.68 | 0.84 | 0.88 | 0.89 | 0.79 | 0.74 | 0.12 | 0.03 | 0.01 | 0.03 | 0.03 |
| 1960 | 529.3 | 14.855 | 0.68 | 0.85 | 0.86 | 0.90 | 0.76 | 0.75 | 0.15 | 0.04 | 0.02 | 0.03 | 0.04 |
| 2000 | 533.8 | 14.847 | 0.67 | 0.84 | 0.87 | 0.89 | 0.79 | 0.73 | 0.22 | 0.05 | 0.02 | 0.02 | 0.04 |
| 2040 | 556.9 | 14.873 | 0.61 | 0.81 | 0.85 | 0.85 | 0.76 | 0.69 | 0.23 | 0.07 | 0.02 | 0.06 | 0.05 |
| 2080 | 548.4 | 14.776 | 0.61 | 0.81 | 0.85 | 0.86 | 0.76 | 0.69 | 0.28 | 0.08 | 0.03 | 0.04 | 0.07 |
| 2120 | 565.7 | 14.736 | 0.63 | 0.82 | 0.85 | 0.85 | 0.74 | 0.70 | 0.23 | 0.06 | 0.03 | 0.07 | 0.06 |
| 2160 | 565.8 | 14.890 | 0.64 | 0.83 | 0.85 | 0.85 | 0.72 | 0.71 | 0.29 | 0.08 | 0.03 | 0.05 | 0.06 |
| 2200 | 582.3 | 15.115 | 0.59 | 0.79 | 0.84 | 0.83 | 0.71 | 0.67 | 0.31 | 0.09 | 0.03 | 0.09 | 0.07 |
| 2240 | 619.0 | 15.144 | 0.52 | 0.72 | 0.80 | 0.78 | 0.67 | 0.60 | 0.38 | 0.12 | 0.05 | 0.13 | 0.11 |
| 2280 | 633.2 | 15.208 | 0.47 | 0.70 | 0.78 | 0.77 | 0.65 | 0.57 | 0.44 | 0.16 | 0.06 | 0.15 | 0.13 |
| 2320 | 634.3 | 15.192 | 0.51 | 0.73 | 0.80 | 0.81 | 0.66 | 0.60 | 0.38 | 0.09 | 0.06 | 0.10 | 0.11 |
| 2360 | 667.5 | 15.218 | 0.50 | 0.71 | 0.77 | 0.80 | 0.69 | 0.59 | 0.47 | 0.11 | 0.07 | 0.10 | 0.10 |
| 2400 | 676.8 | 15.343 | 0.47 | 0.70 | 0.78 | 0.75 | 0.68 | 0.57 | 0.34 | 0.09 | 0.05 | 0.12 | 0.12 |
| 2440 | 701.3 | 15.316 | 0.43 | 0.69 | 0.78 | 0.74 | 0.64 | 0.54 | 0.59 | 0.21 | 0.09 | 0.18 | 0.16 |
| 2480 | 716.8 | 15.619 | 0.36 | 0.60 | 0.72 | 0.71 | 0.63 | 0.47 | 0.61 | 0.24 | 0.11 | 0.32 | 0.19 |
| 2520 | 714.0 | 15.335 | 0.37 | 0.60 | 0.73 | 0.70 | 0.60 | 0.48 | 0.75 | 0.26 | 0.11 | 0.28 | 0.24 |
| 2560 | 738.0 | 15.528 | 0.37 | 0.58 | 0.70 | 0.69 | 0.57 | 0.46 | 0.69 | 0.30 | 0.15 | 0.56 | 0.43 |
| 2600 | 776.9 | 16.096 | 0.26 | 0.44 | 0.57 | 0.53 | 0.41 | 0.34 | 1.14 | 0.57 | 0.45 | 1.17 | 0.96 |
| 2640 | 812.8 | 16.851 | 0.13 | 0.28 | 0.35 | 0.35 | 0.23 | 0.19 | 2.32 | 1.30 | 1.38 | 3.40 | 2.66 |
| 2680 | 822.0 | 16.716 | 0.06 | 0.16 | 0.15 | 0.20 | 0.13 | 0.10 | 3.81 | 2.42 | 4.18 | 5.54 | 4.53 |
| 2720 | 859.1 | 17.030 | 0.02 | 0.10 | 0.13 | 0.12 | 0.10 | 0.06 | 5.17 | 3.26 | 4.83 | 7.18 | 6.75 |
| 2760 | 877.9 | 17.449 | 0.00 | 0.03 | 0.01 | 0.03 | 0.05 | 0.02 | 5.96 | 3.68 | 7.55 | 10.40 | 8.13 |
| 2800 | 886.5 | 17.328 | 0.01 | 0.03 | 0.00 | 0.01 | 0.02 | 0.01 | 5.71 | 3.55 | 7.18 | 9.63 | 7.60 |
| 2840 | 884.6 | 17.203 | 0.01 | 0.02 | 0.03 | -0.04 | 0.01 | 0.01 | 4.84 | 2.79 | 6.46 | 7.37 | 5.17 |

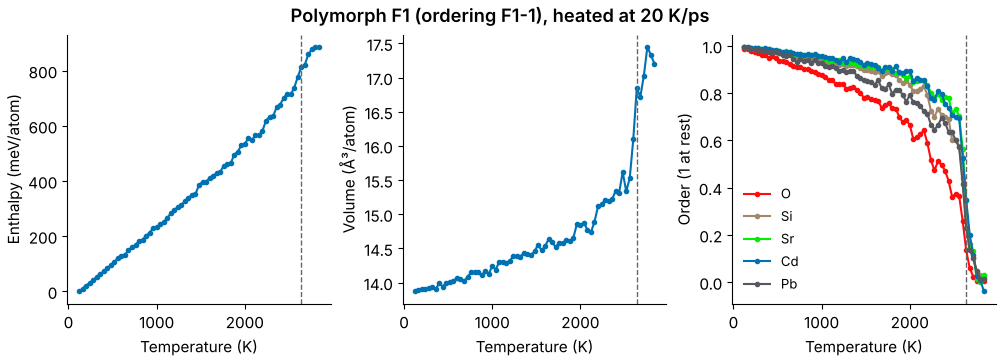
The enthalpy (from the first point), volume and each element's order as polymorph F1 (ordering F1-1) is heated at 20 K/ps in the learned potential. The dashed line, at 2640 K, is where the order's mean over the atoms falls under 0.25 for good.

Heated at 20 K/ps, the crystal lost its order at about 2640 K, and all its atoms flowed from about 2680 K. A perfect crystal with no surface superheats at this rate, so it would melt below where it flowed.

Another run, with the order's mean over the atoms, and the least move among the elements:

| T (K) | Enthalpy (meV/atom) | V (Å³/atom) | Mean order | Move |
| --- | --- | --- | --- | --- |
| 120 | 0.0 | 13.868 | 0.99 | 0.00 |
| 160 | 9.3 | 13.882 | 0.98 | 0.00 |
| 200 | 20.6 | 13.881 | 0.98 | 0.00 |
| 240 | 32.6 | 13.923 | 0.98 | 0.00 |
| 280 | 42.0 | 13.907 | 0.98 | 0.00 |
| 320 | 50.6 | 13.937 | 0.98 | 0.00 |
| 360 | 62.9 | 13.952 | 0.97 | 0.00 |
| 400 | 74.0 | 13.959 | 0.96 | 0.00 |
| 440 | 82.2 | 13.909 | 0.96 | 0.00 |
| 480 | 93.0 | 13.984 | 0.96 | 0.00 |
| 520 | 103.0 | 13.964 | 0.96 | 0.00 |
| 560 | 115.1 | 14.058 | 0.95 | 0.00 |
| 600 | 126.4 | 14.063 | 0.94 | 0.00 |
| 640 | 132.1 | 14.057 | 0.94 | 0.00 |
| 680 | 148.2 | 14.100 | 0.94 | 0.00 |
| 720 | 159.0 | 14.102 | 0.93 | 0.00 |
| 760 | 170.3 | 14.094 | 0.93 | 0.00 |
| 800 | 178.0 | 14.107 | 0.92 | 0.00 |
| 840 | 190.0 | 14.159 | 0.92 | 0.00 |
| 880 | 195.7 | 14.200 | 0.92 | 0.00 |
| 920 | 211.6 | 14.217 | 0.91 | 0.00 |
| 960 | 221.7 | 14.219 | 0.90 | 0.00 |
| 1000 | 237.4 | 14.216 | 0.90 | 0.00 |
| 1040 | 248.0 | 14.320 | 0.89 | 0.00 |
| 1080 | 255.1 | 14.267 | 0.88 | 0.00 |
| 1120 | 271.3 | 14.253 | 0.89 | 0.00 |
| 1160 | 278.3 | 14.264 | 0.88 | 0.00 |
| 1200 | 282.1 | 14.315 | 0.88 | 0.00 |
| 1240 | 295.8 | 14.363 | 0.87 | 0.00 |
| 1280 | 308.7 | 14.429 | 0.87 | 0.00 |
| 1320 | 320.2 | 14.470 | 0.84 | 0.00 |
| 1360 | 337.3 | 14.402 | 0.83 | 0.00 |
| 1400 | 347.2 | 14.562 | 0.83 | 0.00 |
| 1440 | 364.5 | 14.537 | 0.83 | 0.01 |
| 1480 | 382.0 | 14.475 | 0.83 | 0.01 |
| 1520 | 400.3 | 14.602 | 0.80 | 0.01 |
| 1560 | 391.6 | 14.433 | 0.81 | 0.01 |
| 1600 | 405.6 | 14.535 | 0.81 | 0.00 |
| 1640 | 419.8 | 14.642 | 0.80 | 0.01 |
| 1680 | 426.1 | 14.581 | 0.81 | 0.01 |
| 1720 | 458.5 | 14.570 | 0.77 | 0.01 |
| 1760 | 464.1 | 14.656 | 0.76 | 0.01 |
| 1800 | 478.8 | 14.647 | 0.77 | 0.01 |
| 1840 | 480.5 | 14.730 | 0.78 | 0.01 |
| 1880 | 484.7 | 14.738 | 0.74 | 0.01 |
| 1920 | 509.5 | 14.766 | 0.74 | 0.02 |
| 1960 | 505.3 | 14.771 | 0.77 | 0.02 |
| 2000 | 506.5 | 14.771 | 0.75 | 0.02 |
| 2040 | 535.9 | 14.740 | 0.73 | 0.02 |
| 2080 | 546.2 | 14.885 | 0.71 | 0.02 |
| 2120 | 584.0 | 14.972 | 0.68 | 0.02 |
| 2160 | 580.6 | 15.024 | 0.65 | 0.03 |
| 2200 | 573.0 | 14.814 | 0.68 | 0.03 |
| 2240 | 603.7 | 15.045 | 0.68 | 0.03 |
| 2280 | 638.5 | 15.083 | 0.65 | 0.03 |
| 2320 | 623.1 | 15.047 | 0.65 | 0.04 |
| 2360 | 625.9 | 15.140 | 0.62 | 0.05 |
| 2400 | 650.6 | 15.230 | 0.56 | 0.07 |
| 2440 | 690.0 | 15.181 | 0.58 | 0.06 |
| 2480 | 716.5 | 15.517 | 0.50 | 0.14 |
| 2520 | 740.5 | 16.044 | 0.35 | 0.39 |
| 2560 | 771.0 | 16.661 | 0.22 | 1.35 |
| 2600 | 800.8 | 16.837 | 0.11 | 1.82 |
| 2640 | 825.3 | 17.497 | 0.05 | 3.41 |
| 2680 | 837.7 | 17.927 | 0.02 | 3.35 |
| 2720 | 864.4 | 17.774 | 0.02 | 2.75 |
| 2760 | 892.9 | 17.757 | 0.00 | 3.31 |
| 2800 | 913.8 | 17.682 | 0.01 | 3.33 |

Another run, with the order's mean over the atoms, and the least move among the elements:

| T (K) | Enthalpy (meV/atom) | V (Å³/atom) | Mean order | Move |
| --- | --- | --- | --- | --- |
| 120 | 0.0 | 13.842 | 0.99 | 0.00 |
| 160 | 10.1 | 13.863 | 0.99 | 0.00 |
| 200 | 21.4 | 13.891 | 0.98 | 0.00 |
| 240 | 30.5 | 13.899 | 0.98 | 0.00 |
| 280 | 42.2 | 13.923 | 0.97 | 0.00 |
| 320 | 50.4 | 13.953 | 0.97 | 0.00 |
| 360 | 62.4 | 13.933 | 0.97 | 0.00 |
| 400 | 73.5 | 14.017 | 0.96 | 0.00 |
| 440 | 83.8 | 13.997 | 0.96 | 0.00 |
| 480 | 94.2 | 13.995 | 0.96 | 0.00 |
| 520 | 103.8 | 14.026 | 0.95 | 0.00 |
| 560 | 115.5 | 14.089 | 0.95 | 0.00 |
| 600 | 124.0 | 14.037 | 0.94 | 0.00 |
| 640 | 133.8 | 14.095 | 0.94 | 0.00 |
| 680 | 146.1 | 14.080 | 0.94 | 0.00 |
| 720 | 162.4 | 14.106 | 0.93 | 0.00 |
| 760 | 163.8 | 14.121 | 0.93 | 0.00 |
| 800 | 175.4 | 14.151 | 0.92 | 0.00 |
| 840 | 192.4 | 14.157 | 0.92 | 0.00 |
| 880 | 206.7 | 14.105 | 0.91 | 0.00 |
| 920 | 215.2 | 14.207 | 0.90 | 0.00 |
| 960 | 231.1 | 14.250 | 0.89 | 0.00 |
| 1000 | 243.3 | 14.220 | 0.90 | 0.00 |
| 1040 | 246.4 | 14.239 | 0.88 | 0.00 |
| 1080 | 259.8 | 14.245 | 0.87 | 0.01 |
| 1120 | 277.7 | 14.276 | 0.87 | 0.00 |
| 1160 | 282.6 | 14.387 | 0.87 | 0.00 |
| 1200 | 298.2 | 14.378 | 0.86 | 0.00 |
| 1240 | 299.5 | 14.308 | 0.87 | 0.00 |
| 1280 | 316.1 | 14.308 | 0.87 | 0.00 |
| 1320 | 323.8 | 14.355 | 0.87 | 0.00 |
| 1360 | 349.8 | 14.429 | 0.84 | 0.00 |
| 1400 | 351.3 | 14.457 | 0.84 | 0.01 |
| 1440 | 362.8 | 14.428 | 0.83 | 0.00 |
| 1480 | 370.0 | 14.393 | 0.83 | 0.00 |
| 1520 | 379.2 | 14.537 | 0.82 | 0.01 |
| 1560 | 401.3 | 14.577 | 0.81 | 0.01 |
| 1600 | 398.4 | 14.486 | 0.82 | 0.00 |
| 1640 | 408.6 | 14.511 | 0.81 | 0.01 |
| 1680 | 418.7 | 14.523 | 0.80 | 0.01 |
| 1720 | 453.3 | 14.581 | 0.79 | 0.01 |
| 1760 | 456.6 | 14.627 | 0.78 | 0.01 |
| 1800 | 476.8 | 14.706 | 0.79 | 0.01 |
| 1840 | 467.6 | 14.571 | 0.80 | 0.01 |
| 1880 | 482.1 | 14.694 | 0.76 | 0.01 |
| 1920 | 516.6 | 14.746 | 0.72 | 0.02 |
| 1960 | 527.8 | 14.888 | 0.73 | 0.02 |
| 2000 | 535.0 | 14.753 | 0.72 | 0.03 |
| 2040 | 519.4 | 14.695 | 0.77 | 0.01 |
| 2080 | 548.6 | 14.787 | 0.73 | 0.02 |
| 2120 | 567.4 | 14.897 | 0.70 | 0.02 |
| 2160 | 588.8 | 15.094 | 0.66 | 0.03 |
| 2200 | 596.1 | 15.090 | 0.64 | 0.02 |
| 2240 | 606.4 | 15.006 | 0.66 | 0.03 |
| 2280 | 613.4 | 14.922 | 0.68 | 0.03 |
| 2320 | 632.2 | 15.156 | 0.62 | 0.04 |
| 2360 | 648.0 | 15.201 | 0.62 | 0.02 |
| 2400 | 670.0 | 15.147 | 0.57 | 0.07 |
| 2440 | 656.2 | 15.210 | 0.56 | 0.06 |
| 2480 | 732.6 | 15.509 | 0.49 | 0.14 |
| 2520 | 725.4 | 15.759 | 0.45 | 0.22 |
| 2560 | 755.4 | 15.981 | 0.40 | 0.21 |
| 2600 | 742.7 | 15.873 | 0.36 | 0.40 |
| 2640 | 785.6 | 16.419 | 0.25 | 0.56 |
| 2680 | 830.3 | 16.684 | 0.14 | 1.53 |
| 2720 | 864.8 | 17.370 | 0.08 | 2.00 |
| 2760 | 869.6 | 17.545 | 0.03 | 2.87 |
| 2800 | 899.6 | 17.418 | 0.02 | 2.68 |
| 2840 | 905.8 | 17.596 | 0.03 | 2.31 |
| 2880 | 912.4 | 17.713 | 0.00 | 3.21 |

Read in the same way, the runs give:

| Run | Order lost (K) | Flows (K) |
| --- | --- | --- |
| 1 | 2640 | 2680 |
| 2 | 2560 | 2600 |
| 3 | 2680 | 2680 |

Over 3 independent heating runs the order was lost at 2627 ± 35 K. That error is the runs' scatter, and leaves out the potential's own. It is the standard error of the mean, or half the step between rows if that is larger.

#### The crystal beside its own melt

A second copy of the box was melted, and cooled to 1880 K. That melt and the crystal were each followed there for 8 ps at zero pressure. The enthalpy is from the crystal at rest. Errors are from five blocks, and are doubled, since blocks so short are correlated.

|  | Enthalpy (meV/atom) | V (Å³/atom) |
| --- | --- | --- |
| Crystal | 520.2 ± 5.9 | 14.746 ± 0.056 |
| Melt | 635.9 ± 11.7 | 16.523 ± 0.239 |

So the heat of melting at that temperature is 635.9 − 520.2 = 116 ± 13 meV per atom, and the volume changes by 16.523/14.746 − 1 = 12%. A melt that is thick at that temperature may not have had time to settle, which those errors leave out.

A surface takes away the barrier to melting, so such a melt was stacked on a slab of the crystal 36.8 Å thick, cut across the b axis where that leaves the least dipole. That gave 1440 atoms, 58.6 Å long, with two interfaces of 381 Å². Copies settled for 4 ps at each temperature and then ran for 40 ps at zero pressure. Melting takes up heat and freezing gives it out, so the enthalpy shows which side grows. The table has it in meV per atom, from the mean of each run's first three values.

| Time (ps) | 1500 K | 1690 K | 1880 K | 2060 K | 2250 K | 2440 K |
| --- | --- | --- | --- | --- | --- | --- |
| 1 | 3.7 | -0.7 | 3.4 | -1.9 | -8.0 | 4.0 |
| 3 | -3.8 | -0.9 | 1.2 | 0.7 | 0.5 | -6.7 |
| 5 | 0.1 | 1.6 | -4.6 | 1.2 | 7.4 | 2.7 |
| 7 | 1.0 | 5.3 | -7.8 | -4.7 | 9.5 | 17.1 |
| 9 | -8.9 | 5.2 | -4.3 | 0.7 | 7.8 | 15.0 |
| 11 | -4.9 | -0.8 | -14.3 | 8.3 | 20.3 | 28.2 |
| 13 | -13.2 | -1.8 | -5.6 | 7.9 | 19.9 | 32.0 |
| 15 | -10.2 | 4.3 | -14.0 | 10.7 | 26.1 | 27.4 |
| 17 | -3.5 | -5.3 | -9.8 | 11.3 | 33.2 | 25.2 |
| 19 | 1.2 | -7.7 | -9.9 | 15.2 | 16.3 | 29.0 |
| 21 | -8.1 | -10.4 | -7.1 | 1.2 | 35.6 | 25.5 |
| 23 | -8.8 | 1.3 | -13.2 | 13.8 | 27.2 | 23.7 |
| 25 | -6.3 | 1.1 | -9.5 | 15.9 | 30.6 | 22.3 |
| 27 | -8.1 | 1.3 | -9.3 | 14.6 | 37.3 | 34.6 |
| 29 | -11.3 | 2.9 | -7.7 | 27.9 | 39.3 | 35.1 |
| 31 | -9.3 | -5.9 | -8.4 | 33.6 | 30.9 | 32.8 |
| 33 | -6.8 | -13.4 | -16.5 | 22.4 | 29.3 | 8.8 |
| 35 | -11.9 | -1.7 | -11.2 | 20.5 | 50.8 | 25.5 |
| 37 | -7.9 | 1.5 | -3.3 | 28.6 | 40.2 | 34.2 |
| 39 | -11.5 | -5.2 | 2.4 | 15.3 | 48.1 | 36.4 |

The mean of the last three values, over the heat of melting of 116 meV per atom, is the run's rise, which is about the share of the box that melted between those times. It misses what melted sooner, so it can be small in a hot run whose slab has gone. Its error is from the scatter between successive values, taken 1.6 times since they are correlated. The table also gives the share of each element's atoms in the slab that ended within 1.5 Å of where they began, and the share of the melt's atoms within 0.7 Å of the crystal's lattice, carried on beyond its faces, at the start and at the end. A run melts if its rise is over 6% and over twice its error. If instead no element kept 30% of its places, its slab counts as gone, by melting while it settled, provided that a colder run melted. Otherwise it has only left its places, as sliding would do too. It grows if half the melt ends on the lattice, or if the enthalpy fell by 6% and the share on the lattice rose by 10 points, since a cold melt also gives out heat by relaxing.

| T (K) | Rise (%) | O kept (%) | Si kept (%) | Sr kept (%) | Cd kept (%) | Pb kept (%) | Melt on the lattice (%) | Verdict |
| --- | --- | --- | --- | --- | --- | --- | --- | --- |
| 1500 | -9 ± 4 | 99 | 100 | 100 | 100 | 99 | 5 to 6 | steady |
| 1690 | -2 ± 5 | 95 | 99 | 94 | 94 | 95 | 4 to 6 | steady |
| 1880 | -3 ± 4 | 88 | 96 | 95 | 75 | 88 | 6 to 5 | steady |
| 2060 | 19 ± 6 | 56 | 69 | 64 | 56 | 56 | 5 to 4 | melts |
| 2250 | 40 ± 8 | 7 | 8 | 8 | 6 | 3 | 4 to 5 | melts |
| 2440 | 28 ± 8 | 3 | 4 | 0 | 3 | 1 | 5 to 3 | melts |

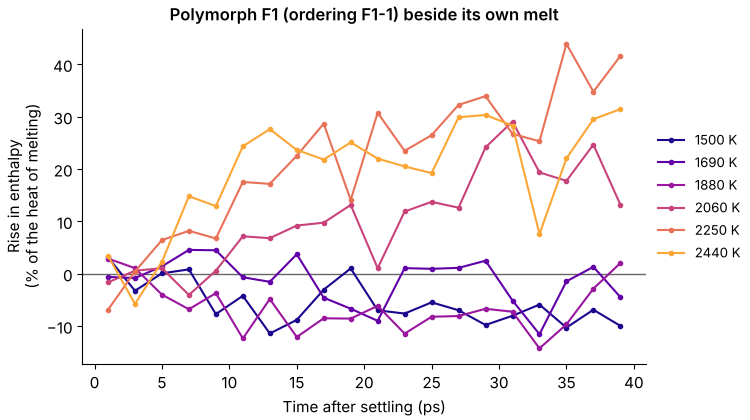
The enthalpy of a box of polymorph F1 (ordering F1-1) and its melt against time, at 6 temperatures, from each run's start and as a share of the heat of melting. A rising line is melting, and a falling one is growth or a relaxing melt. A level line is a slab that neither melts nor grows, or one that has already gone.

Beside its own melt it melted from 2060 K, and at 1880 K did not clearly melt in 40 ps. It was never seen to grow, so the melting point may be well below 2060 K, and below runs in which the slab stood. A complex crystal grows far more slowly than it melts, and a slab this thin can melt a little below the bulk. This is melting to a liquid of the same composition, and a real sample may first split into other compounds, which takes longer than any of these runs.

#### Runs at fixed temperatures

Independent runs began from the crystal at rest. Each settled for 10 ps and was measured for 20 ps at zero pressure, and then ran for 20 ps in its mean cell with a weak thermostat, so that the vibrations are undisturbed. The temperatures were chosen from the runs above. The enthalpy is measured from the crystal at rest, and errors are from five blocks.

| T set (K) | T found (K) | Enthalpy (meV/atom) | V (Å³/atom) | a (Å) | b (Å) | c (Å) | α (°) | β (°) | γ (°) |
| --- | --- | --- | --- | --- | --- | --- | --- | --- | --- |
| 300 | 300 | 78.5 ± 0.5 | 13.941 ± 0.003 | 8.460 ± 0.005 | 9.696 ± 0.005 | 10.920 ± 0.004 | 107.95 ± 0.07 | 90.17 ± 0.03 | 100.39 ± 0.02 |
| 700 | 702 | 185.6 ± 0.8 | 14.094 ± 0.006 | 8.496 ± 0.005 | 9.720 ± 0.010 | 10.935 ± 0.007 | 107.54 ± 0.15 | 90.14 ± 0.06 | 100.30 ± 0.09 |
| 1100 | 1107 | 297.0 ± 2.7 | 14.294 ± 0.015 | 8.541 ± 0.009 | 9.761 ± 0.011 | 10.978 ± 0.005 | 107.15 ± 0.17 | 90.19 ± 0.06 | 100.69 ± 0.07 |
| 1500 | 1500 | 407.7 ± 1.7 | 14.445 ± 0.015 | 8.588 ± 0.013 | 9.791 ± 0.018 | 10.998 ± 0.018 | 106.82 ± 0.06 | 90.33 ± 0.37 | 101.04 ± 0.32 |
| 1900 | 1914 | 537.6 ± 2.3 | 14.768 ± 0.033 | 8.652 ± 0.012 | 9.857 ± 0.020 | 11.122 ± 0.014 | 107.00 ± 0.30 | 90.76 ± 0.21 | 101.49 ± 0.25 |

A run that is still changing shows a drift. These are successive tenths of each measured stretch, as the enthalpy in meV per atom and V in Å³ per atom.

| Tenth | 300 K | 700 K | 1100 K | 1500 K | 1900 K |
| --- | --- | --- | --- | --- | --- |
| 1 | 76.9, 13.925 | 184.9, 14.108 | 310.3, 14.407 | 413.7, 14.463 | 534.4, 14.734 |
| 2 | 77.1, 13.948 | 187.4, 14.083 | 298.2, 14.260 | 412.9, 14.444 | 536.5, 14.784 |
| 3 | 75.9, 13.931 | 186.5, 14.103 | 297.8, 14.299 | 416.0, 14.449 | 530.8, 14.699 |
| 4 | 79.7, 13.950 | 189.7, 14.105 | 301.6, 14.336 | 401.9, 14.442 | 537.3, 14.816 |
| 5 | 78.6, 13.944 | 189.9, 14.090 | 301.4, 14.272 | 401.2, 14.432 | 540.5, 14.842 |
| 6 | 79.7, 13.959 | 181.6, 14.118 | 296.9, 14.283 | 413.7, 14.530 | 543.9, 14.915 |
| 7 | 80.8, 13.932 | 182.8, 14.074 | 288.7, 14.338 | 406.5, 14.461 | 534.0, 14.751 |
| 8 | 78.4, 13.941 | 186.2, 14.068 | 288.4, 14.246 | 401.1, 14.448 | 554.1, 14.803 |
| 9 | 78.6, 13.935 | 183.6, 14.113 | 291.3, 14.305 | 403.0, 14.365 | 542.3, 14.729 |
| 10 | 79.1, 13.941 | 183.2, 14.077 | 295.9, 14.191 | 407.4, 14.420 | 522.0, 14.611 |

Straight lines were put through the runs at 300, 700, 1100 and 1500 K. They take the two coldest runs, and further ones for as long as the framework stands, no element diffuses and the relaxed frame stays within 3 meV per atom of the coldest's (below). A line's slope is Σ (T − T̄) y / Σ (T − T̄)², where T is the temperature found and Σ (T − T̄)² = 802033 K². With y = ln V, the volume's expansion is 24.191/802033 = 30 ± 1 × 10⁻⁶/K. The same for a, b and c gives 13 ± 1, 8 ± 2 and 6 ± 1 × 10⁻⁶/K. With y the enthalpy in meV, the heat capacity is 220123/802033 = 0.2745 meV/K per atom, or 3.18 ± 0.03 k. The errors are from the blocks' errors, or from the points' scatter about the line where that is larger. These are means over that range with classical nuclei, and a classical harmonic crystal has exactly 3 k.

#### Whether it survives

The last frame of each run was relaxed at 0 K, cell and all. A crystal that only vibrated returns to its starting energy, one that gathered defects ends above it, and an end below it is a lower structure or distortion that this box can hold. The framework counts as standing if the order's mean over the atoms is over 0.2 and some element's is over 0.3.

| T (K) | O order | Si order | Sr order | Cd order | Pb order | Mean order | Relaxed energy (meV/atom) | Relaxed V (Å³/atom) | Atoms off their sites |
| --- | --- | --- | --- | --- | --- | --- | --- | --- | --- |
| 300 | 0.96 | 0.98 | 0.99 | 0.99 | 0.98 | 0.97 | 0.0 | 13.820 | 0 |
| 700 | 0.92 | 0.96 | 0.97 | 0.97 | 0.95 | 0.94 | 0.0 | 13.821 | 0 |
| 1100 | 0.87 | 0.94 | 0.95 | 0.95 | 0.92 | 0.90 | 0.0 | 13.820 | 0 |
| 1500 | 0.80 | 0.90 | 0.91 | 0.93 | 0.87 | 0.84 | 2.2 | 13.829 | 1 O, 1 Si |
| 1900 | 0.67 | 0.83 | 0.87 | 0.87 | 0.79 | 0.73 | 6.6 | 13.851 | 7 O, 5 Si |

The framework stood for 50 ps at 300, 700, 1100, 1500 and 1900 K. Relaxed at 0 K, the last frame from 300, 700 and 1100 K returned to the starting structure. That from 1900 K ended 6.6 meV per atom above the starting structure, with 12 atoms more than 0.7 Å from any starting site of their element, and 1500 K gave a higher state too. O changed place at 1900 K without travelling far, whether by hops, by groups that turn or by a part that slid.

#### Thermal motion

The atoms' paths were followed over the last 40 ps of each run.

The mean squared displacement of O, in Å²:

| Time (ps) | 300 K | 700 K | 1100 K | 1500 K | 1900 K |
| --- | --- | --- | --- | --- | --- |
| 0.05 | 0.041 | 0.093 | 0.150 | 0.206 | 0.270 |
| 0.10 | 0.054 | 0.127 | 0.214 | 0.306 | 0.435 |
| 0.15 | 0.055 | 0.132 | 0.226 | 0.332 | 0.514 |
| 0.25 | 0.055 | 0.130 | 0.224 | 0.322 | 0.543 |
| 0.45 | 0.053 | 0.126 | 0.221 | 0.323 | 0.590 |
| 0.75 | 0.050 | 0.121 | 0.212 | 0.312 | 0.597 |
| 1.35 | 0.050 | 0.118 | 0.208 | 0.308 | 0.603 |
| 2.30 | 0.047 | 0.118 | 0.210 | 0.315 | 0.658 |
| 4.00 | 0.050 | 0.118 | 0.210 | 0.315 | 0.707 |
| 6.00 | 0.050 | 0.118 | 0.214 | 0.319 | 0.743 |
| 8.00 | 0.049 | 0.124 | 0.209 | 0.324 | 0.789 |
| 10.00 | 0.051 | 0.123 | 0.204 | 0.320 | 0.813 |
| 12.00 | 0.052 | 0.121 | 0.209 | 0.318 | 0.880 |
| 14.00 | 0.051 | 0.121 | 0.205 | 0.321 | 0.863 |
| 16.00 | 0.052 | 0.114 | 0.213 | 0.327 | 0.925 |

The mean squared displacement of Si, in Å²:

| Time (ps) | 300 K | 700 K | 1100 K | 1500 K | 1900 K |
| --- | --- | --- | --- | --- | --- |
| 0.05 | 0.018 | 0.042 | 0.067 | 0.091 | 0.118 |
| 0.10 | 0.031 | 0.072 | 0.117 | 0.162 | 0.219 |
| 0.15 | 0.033 | 0.078 | 0.131 | 0.187 | 0.272 |
| 0.25 | 0.035 | 0.081 | 0.138 | 0.192 | 0.303 |
| 0.45 | 0.034 | 0.079 | 0.136 | 0.191 | 0.325 |
| 0.75 | 0.031 | 0.074 | 0.128 | 0.181 | 0.315 |
| 1.35 | 0.030 | 0.070 | 0.121 | 0.172 | 0.296 |
| 2.30 | 0.028 | 0.070 | 0.125 | 0.177 | 0.320 |
| 4.00 | 0.031 | 0.071 | 0.123 | 0.176 | 0.329 |
| 6.00 | 0.031 | 0.070 | 0.128 | 0.180 | 0.345 |
| 8.00 | 0.030 | 0.075 | 0.125 | 0.177 | 0.353 |
| 10.00 | 0.031 | 0.074 | 0.120 | 0.178 | 0.351 |
| 12.00 | 0.032 | 0.072 | 0.127 | 0.177 | 0.393 |
| 14.00 | 0.031 | 0.073 | 0.120 | 0.180 | 0.364 |
| 16.00 | 0.033 | 0.069 | 0.126 | 0.189 | 0.374 |

The mean squared displacement of Sr, in Å²:

| Time (ps) | 300 K | 700 K | 1100 K | 1500 K | 1900 K |
| --- | --- | --- | --- | --- | --- |
| 0.05 | 0.019 | 0.042 | 0.067 | 0.091 | 0.119 |
| 0.10 | 0.048 | 0.110 | 0.177 | 0.245 | 0.335 |
| 0.15 | 0.059 | 0.138 | 0.228 | 0.322 | 0.470 |
| 0.25 | 0.051 | 0.120 | 0.204 | 0.291 | 0.480 |
| 0.45 | 0.047 | 0.112 | 0.193 | 0.272 | 0.462 |
| 0.75 | 0.041 | 0.102 | 0.181 | 0.258 | 0.440 |
| 1.35 | 0.043 | 0.102 | 0.177 | 0.251 | 0.422 |
| 2.30 | 0.041 | 0.104 | 0.178 | 0.253 | 0.434 |
| 4.00 | 0.043 | 0.108 | 0.178 | 0.249 | 0.432 |
| 6.00 | 0.042 | 0.104 | 0.182 | 0.258 | 0.447 |
| 8.00 | 0.042 | 0.111 | 0.173 | 0.256 | 0.441 |
| 10.00 | 0.047 | 0.107 | 0.182 | 0.251 | 0.438 |
| 12.00 | 0.042 | 0.105 | 0.176 | 0.252 | 0.482 |
| 14.00 | 0.044 | 0.117 | 0.172 | 0.242 | 0.450 |
| 16.00 | 0.046 | 0.108 | 0.190 | 0.265 | 0.448 |

The mean squared displacement of Cd, in Å²:

| Time (ps) | 300 K | 700 K | 1100 K | 1500 K | 1900 K |
| --- | --- | --- | --- | --- | --- |
| 0.05 | 0.016 | 0.035 | 0.056 | 0.073 | 0.098 |
| 0.10 | 0.046 | 0.104 | 0.167 | 0.221 | 0.306 |
| 0.15 | 0.071 | 0.160 | 0.260 | 0.347 | 0.502 |
| 0.25 | 0.080 | 0.188 | 0.311 | 0.423 | 0.673 |
| 0.45 | 0.065 | 0.156 | 0.276 | 0.364 | 0.617 |
| 0.75 | 0.051 | 0.131 | 0.230 | 0.324 | 0.591 |
| 1.35 | 0.053 | 0.138 | 0.246 | 0.330 | 0.577 |
| 2.30 | 0.053 | 0.137 | 0.241 | 0.341 | 0.588 |
| 4.00 | 0.062 | 0.139 | 0.256 | 0.326 | 0.600 |
| 6.00 | 0.059 | 0.134 | 0.255 | 0.340 | 0.590 |
| 8.00 | 0.060 | 0.153 | 0.235 | 0.323 | 0.604 |
| 10.00 | 0.065 | 0.153 | 0.241 | 0.337 | 0.592 |
| 12.00 | 0.062 | 0.142 | 0.239 | 0.342 | 0.613 |
| 14.00 | 0.060 | 0.141 | 0.244 | 0.289 | 0.691 |
| 16.00 | 0.060 | 0.148 | 0.247 | 0.329 | 0.634 |

The mean squared displacement of Pb, in Å²:

| Time (ps) | 300 K | 700 K | 1100 K | 1500 K | 1900 K |
| --- | --- | --- | --- | --- | --- |
| 0.05 | 0.009 | 0.020 | 0.032 | 0.042 | 0.057 |
| 0.10 | 0.030 | 0.070 | 0.111 | 0.147 | 0.199 |
| 0.15 | 0.055 | 0.129 | 0.207 | 0.275 | 0.379 |
| 0.25 | 0.087 | 0.210 | 0.352 | 0.476 | 0.692 |
| 0.45 | 0.063 | 0.161 | 0.314 | 0.453 | 0.797 |
| 0.75 | 0.051 | 0.123 | 0.218 | 0.313 | 0.582 |
| 1.35 | 0.052 | 0.132 | 0.252 | 0.366 | 0.617 |
| 2.30 | 0.051 | 0.134 | 0.253 | 0.361 | 0.619 |
| 4.00 | 0.057 | 0.134 | 0.245 | 0.363 | 0.602 |
| 6.00 | 0.057 | 0.138 | 0.248 | 0.347 | 0.623 |
| 8.00 | 0.055 | 0.147 | 0.247 | 0.371 | 0.621 |
| 10.00 | 0.056 | 0.145 | 0.243 | 0.372 | 0.616 |
| 12.00 | 0.058 | 0.137 | 0.237 | 0.366 | 0.635 |
| 14.00 | 0.055 | 0.140 | 0.240 | 0.356 | 0.604 |
| 16.00 | 0.058 | 0.133 | 0.260 | 0.371 | 0.620 |

U is the variance of an atom's position along one direction, for the atoms that kept to one site, with their mean position over each picosecond within 1 Å of it, and B = 8π²U is the thermal factor that diffraction would measure. Their errors are from the scatter among copies of one site, and from how far the run was off its temperature, and are doubled, since the copies don't move independently. The counts and the furthest move compare an atom's mean position in the last picosecond with that in the first, so they leave out vibration and fast turning. D is a sixth of the slope of the mean squared displacement, between a tenth and four tenths of the run. It is resolved if it's over three times its error, from resampling the atoms, and ten atoms went beyond 2 Å, or if it's over twice its error and five went beyond 6 Å. The element then diffuses if two went beyond 6 Å, and otherwise D is an upper limit. Short of that, it changes place if any atom went beyond 2 Å, and strays if over a quarter of its atoms didn't keep to one site. Otherwise it vibrates, off its site if half its atoms ended over 0.5 Å from any.

| T (K) | Element | Atoms | Kept one site | Median from a site (Å) | U (Å²) | B (Å²) | Over 2 Å | Over 6 Å | Furthest (Å) | D (cm²/s) | Verdict |
| --- | --- | --- | --- | --- | --- | --- | --- | --- | --- | --- | --- |
| 300 | O | 288 | 288 | 0.02 | 0.0084 ± 0.0001 | 0.66 ± 0.01 | 0 | 0 | 0.1 | not resolved | vibrates |
| 300 | Si | 96 | 96 | 0.02 | 0.0051 ± 0.0001 | 0.41 ± 0.01 | 0 | 0 | 0.1 | not resolved | vibrates |
| 300 | Sr | 32 | 32 | 0.02 | 0.0074 ± 0.0001 | 0.59 ± 0.01 | 0 | 0 | 0.1 | not resolved | vibrates |
| 300 | Cd | 16 | 16 | 0.03 | 0.0098 ± 0.0003 | 0.78 ± 0.02 | 0 | 0 | 0.1 | not resolved | vibrates |
| 300 | Pb | 48 | 48 | 0.02 | 0.0093 ± 0.0002 | 0.74 ± 0.02 | 0 | 0 | 0.1 | not resolved | vibrates |
| 700 | O | 288 | 288 | 0.04 | 0.0200 ± 0.0001 | 1.58 ± 0.01 | 0 | 0 | 0.1 | not resolved | vibrates |
| 700 | Si | 96 | 96 | 0.03 | 0.0121 ± 0.0001 | 0.95 ± 0.01 | 0 | 0 | 0.1 | not resolved | vibrates |
| 700 | Sr | 32 | 32 | 0.04 | 0.0175 ± 0.0003 | 1.38 ± 0.02 | 0 | 0 | 0.1 | not resolved | vibrates |
| 700 | Cd | 16 | 16 | 0.06 | 0.0235 ± 0.0008 | 1.86 ± 0.07 | 0 | 0 | 0.1 | not resolved | vibrates |
| 700 | Pb | 48 | 48 | 0.06 | 0.0231 ± 0.0007 | 1.82 ± 0.05 | 0 | 0 | 0.2 | not resolved | vibrates |
| 1100 | O | 288 | 288 | 0.07 | 0.0350 ± 0.0005 | 2.77 ± 0.04 | 0 | 0 | 0.3 | not resolved | vibrates |
| 1100 | Si | 96 | 96 | 0.06 | 0.0208 ± 0.0003 | 1.64 ± 0.03 | 0 | 0 | 0.2 | not resolved | vibrates |
| 1100 | Sr | 32 | 32 | 0.07 | 0.0300 ± 0.0007 | 2.37 ± 0.06 | 0 | 0 | 0.1 | not resolved | vibrates |
| 1100 | Cd | 16 | 16 | 0.10 | 0.0408 ± 0.0013 | 3.22 ± 0.10 | 0 | 0 | 0.3 | not resolved | vibrates |
| 1100 | Pb | 48 | 48 | 0.09 | 0.0418 ± 0.0012 | 3.30 ± 0.10 | 0 | 0 | 0.4 | not resolved | vibrates |
| 1500 | O | 288 | 284 | 0.12 | 0.0513 ± 0.0003 | 4.05 ± 0.02 | 2 | 0 | 2.4 | not resolved | changes place |
| 1500 | Si | 96 | 96 | 0.09 | 0.0298 ± 0.0004 | 2.35 ± 0.03 | 0 | 0 | 0.7 | not resolved | vibrates |
| 1500 | Sr | 32 | 32 | 0.12 | 0.0429 ± 0.0009 | 3.38 ± 0.07 | 0 | 0 | 0.2 | not resolved | vibrates |
| 1500 | Cd | 16 | 16 | 0.14 | 0.0561 ± 0.0016 | 4.43 ± 0.13 | 0 | 0 | 0.3 | not resolved | vibrates |
| 1500 | Pb | 48 | 48 | 0.17 | 0.0597 ± 0.0015 | 4.72 ± 0.12 | 0 | 0 | 0.5 | not resolved | vibrates |
| 1900 | O | 288 | 227 | 0.18 | 0.0861 ± 0.0016 | 6.80 ± 0.13 | 10 | 0 | 2.6 | at most 2.93e-7 ± 5.13e-8 | changes place |
| 1900 | Si | 96 | 91 | 0.13 | 0.0566 ± 0.0031 | 4.47 ± 0.24 | 0 | 0 | 1.0 | not resolved | vibrates |
| 1900 | Sr | 32 | 32 | 0.15 | 0.0720 ± 0.0021 | 5.69 ± 0.16 | 0 | 0 | 0.4 | not resolved | vibrates |
| 1900 | Cd | 16 | 15 | 0.19 | 0.0979 ± 0.0053 | 7.73 ± 0.42 | 0 | 0 | 0.9 | not resolved | vibrates |
| 1900 | Pb | 48 | 48 | 0.27 | 0.1033 ± 0.0034 | 8.15 ± 0.27 | 0 | 0 | 0.7 | not resolved | vibrates |

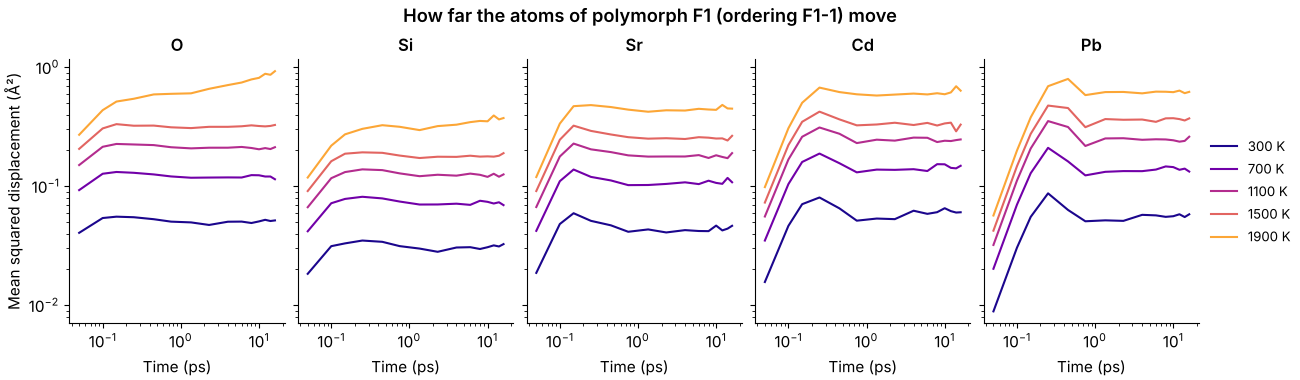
Each element's mean squared displacement against time in polymorph F1 (ordering F1-1), with no defects put in. A level line is bounded motion, such as vibration or a group's turning, and one that keeps rising is hopping, diffusion or the sliding of layers or chains.

#### Radial distributions

g(r) is the density of one element's atoms at a distance r from another's, over their mean density. It was gathered in the mean cell in steps of 0.05 Å, and is printed in steps of 0.1 Å from the first that isn't empty.

At 300 K:

| r (Å) | O–O | O–Si | O–Sr | O–Cd | O–Pb | Si–Si | Si–Sr | Si–Cd | Si–Pb | Sr–Sr | Sr–Cd | Sr–Pb | Cd–Cd | Cd–Pb | Pb–Pb |
| --- | --- | --- | --- | --- | --- | --- | --- | --- | --- | --- | --- | --- | --- | --- | --- |
| 1.55 | 0 | 5.98 | 0 | 0 | 0 | 0 | 0 | 0 | 0 | 0 | 0 | 0 | 0 | 0 | 0 |
| 1.65 | 0 | 19.85 | 0 | 0 | 0 | 0 | 0 | 0 | 0 | 0 | 0 | 0 | 0 | 0 | 0 |
| 1.75 | 0 | 1.83 | 0 | 0 | 0 | 0 | 0 | 0 | 0 | 0 | 0 | 0 | 0 | 0 | 0 |
| 1.85 | 0 | 0 | 0 | 0 | 0 | 0 | 0 | 0 | 0 | 0 | 0 | 0 | 0 | 0 | 0 |
| 1.95 | 0 | 0 | 0 | 0 | 0 | 0 | 0 | 0 | 0 | 0 | 0 | 0 | 0 | 0 | 0 |
| 2.05 | 0 | 0 | 0 | 0.17 | 0 | 0 | 0 | 0 | 0 | 0 | 0 | 0 | 0 | 0 | 0 |
| 2.15 | 0 | 0 | 0 | 3.36 | 0.31 | 0 | 0 | 0 | 0 | 0 | 0 | 0 | 0 | 0 | 0 |
| 2.25 | 0 | 0 | 0.06 | 7.08 | 1.53 | 0 | 0 | 0 | 0 | 0 | 0 | 0 | 0 | 0 | 0 |
| 2.35 | 0 | 0 | 1.38 | 4.38 | 2.83 | 0 | 0 | 0 | 0 | 0 | 0 | 0 | 0 | 0 | 0 |
| 2.45 | 0.12 | 0 | 5.61 | 2.28 | 3.03 | 0 | 0 | 0 | 0 | 0 | 0 | 0 | 0 | 0 | 0 |
| 2.55 | 1.98 | 0 | 6.24 | 1.37 | 2.43 | 0 | 0 | 0 | 0 | 0 | 0 | 0 | 0 | 0 | 0 |
| 2.65 | 4.94 | 0 | 3.36 | 0.89 | 1.85 | 0 | 0 | 0 | 0 | 0 | 0 | 0 | 0 | 0 | 0 |
| 2.75 | 3.12 | 0 | 1.60 | 0.46 | 1.71 | 0.40 | 0 | 0 | 0 | 0 | 0 | 0 | 0 | 0 | 0 |
| 2.85 | 0.57 | 0 | 0.77 | 0.18 | 1.55 | 3.91 | 0 | 0 | 0.01 | 0 | 0 | 0 | 0 | 0 | 0 |
| 2.95 | 0.58 | 0.01 | 0.40 | 0.09 | 1.34 | 7.31 | 0 | 0 | 0.24 | 0 | 0 | 0 | 0 | 0 | 0 |
| 3.05 | 1.04 | 0.20 | 0.20 | 0.07 | 1.23 | 1.32 | 0 | 0.01 | 1.83 | 0 | 0 | 0 | 0 | 0 | 0 |
| 3.15 | 1.36 | 0.91 | 0.20 | 0.22 | 1.02 | 0.02 | 0.12 | 0.26 | 3.28 | 0 | 0 | 0 | 0 | 0 | 0 |
| 3.25 | 1.42 | 1.40 | 0.33 | 0.45 | 0.80 | 0 | 1.07 | 2.16 | 2.39 | 0 | 0 | 0 | 0 | 0 | 0 |
| 3.35 | 1.47 | 1.12 | 0.50 | 0.62 | 0.61 | 0 | 2.75 | 4.98 | 3.44 | 0 | 0.13 | 0 | 0 | 0.09 | 0 |
| 3.45 | 1.38 | 1.19 | 0.58 | 0.43 | 0.40 | 0 | 4.18 | 4.70 | 4.33 | 0 | 0.99 | 0.02 | 0 | 0.69 | 0 |
| 3.55 | 1.13 | 1.25 | 0.59 | 0.53 | 0.36 | 0 | 6.41 | 5.06 | 3.49 | 0.03 | 4.45 | 0.34 | 0 | 3.14 | 0.03 |
| 3.65 | 0.89 | 0.85 | 0.59 | 0.81 | 0.38 | 0.03 | 6.41 | 4.16 | 2.09 | 0.68 | 6.57 | 2.29 | 0 | 6.20 | 0.21 |
| 3.75 | 0.70 | 0.63 | 0.74 | 1.11 | 0.46 | 0.32 | 3.54 | 2.88 | 1.04 | 2.61 | 6.77 | 5.02 | 0 | 4.42 | 0.97 |
| 3.85 | 0.64 | 0.89 | 0.65 | 1.11 | 0.59 | 1.10 | 1.27 | 1.51 | 0.40 | 4.30 | 4.09 | 5.72 | 0 | 1.54 | 2.80 |
| 3.95 | 0.60 | 1.22 | 0.46 | 0.89 | 0.81 | 1.63 | 0.48 | 0.64 | 0.39 | 2.87 | 1.12 | 4.25 | 0 | 0.43 | 4.16 |
| 4.05 | 0.51 | 1.31 | 0.40 | 0.58 | 1.16 | 1.45 | 0.64 | 0.17 | 0.79 | 0.65 | 0.14 | 2.37 | 0 | 0.73 | 3.85 |
| 4.15 | 0.43 | 1.52 | 0.52 | 0.63 | 1.28 | 1.20 | 0.78 | 0.03 | 1.23 | 0.06 | 0.01 | 1.24 | 0 | 1.43 | 1.62 |
| 4.25 | 0.37 | 2.10 | 0.87 | 0.98 | 1.13 | 1.03 | 0.71 | 0 | 1.12 | 0 | 0 | 0.73 | 0 | 2.49 | 0.38 |
| 4.35 | 0.43 | 1.75 | 1.27 | 1.70 | 1.03 | 0.62 | 0.51 | 0 | 1.15 | 0 | 0 | 0.76 | 0 | 3.36 | 0.04 |
| 4.45 | 0.64 | 1.19 | 1.64 | 2.32 | 1.39 | 0.29 | 0.24 | 0.04 | 1.52 | 0 | 0 | 1.49 | 0 | 2.98 | 0 |
| 4.55 | 0.93 | 0.93 | 2.12 | 2.09 | 1.94 | 0.08 | 0.08 | 0.29 | 1.47 | 0 | 0 | 2.46 | 0 | 2.42 | 0 |
| 4.65 | 0.96 | 0.81 | 2.56 | 1.78 | 1.94 | 0.04 | 0.08 | 0.96 | 1.37 | 0 | 0 | 2.48 | 0 | 1.92 | 0 |
| 4.75 | 0.81 | 0.79 | 2.21 | 1.41 | 1.43 | 0.15 | 0.47 | 0.94 | 1.08 | 0 | 0 | 1.86 | 0 | 2.00 | 0 |
| 4.85 | 1.03 | 0.69 | 1.40 | 1.05 | 1.01 | 0.31 | 1.17 | 0.28 | 0.72 | 0 | 0 | 0.98 | 0 | 1.86 | 0 |
| 4.95 | 1.40 | 0.56 | 0.82 | 0.74 | 0.85 | 0.34 | 1.22 | 0.07 | 0.25 | 0 | 0 | 0.38 | 0 | 1.26 | 0 |
| 5.05 | 1.48 | 0.50 | 0.52 | 0.55 | 0.70 | 0.51 | 0.53 | 0.20 | 0.05 | 0 | 0 | 0.07 | 0.03 | 0.77 | 0.01 |
| 5.15 | 1.38 | 0.47 | 0.44 | 0.44 | 0.57 | 0.86 | 0.44 | 0.53 | 0.01 | 0.08 | 0 | 0.01 | 0.03 | 0.20 | 0.03 |
| 5.25 | 1.27 | 0.44 | 0.63 | 0.31 | 0.57 | 1.22 | 0.89 | 1.09 | 0.03 | 0.46 | 0 | 0 | 0.39 | 0.06 | 0.19 |
| 5.35 | 1.23 | 0.49 | 0.79 | 0.28 | 0.71 | 1.38 | 1.46 | 1.50 | 0.26 | 1.24 | 0 | 0 | 0.93 | 0.01 | 0.47 |
| 5.45 | 1.22 | 0.64 | 0.79 | 0.36 | 0.88 | 1.37 | 1.48 | 1.45 | 0.83 | 1.90 | 0 | 0 | 2.07 | 0 | 0.85 |
| 5.55 | 1.21 | 0.91 | 0.96 | 0.65 | 1.06 | 1.32 | 1.06 | 1.38 | 1.17 | 1.85 | 0.03 | 0.01 | 2.38 | 0 | 1.09 |
| 5.65 | 1.19 | 1.15 | 1.23 | 1.07 | 1.22 | 1.04 | 0.60 | 0.93 | 1.04 | 1.40 | 0.25 | 0.15 | 2.48 | 0.02 | 1.42 |
| 5.75 | 1.24 | 1.27 | 1.34 | 1.54 | 1.30 | 0.87 | 0.43 | 0.97 | 1.00 | 1.43 | 0.71 | 0.53 | 1.31 | 0.15 | 1.62 |
| 5.85 | 1.14 | 1.21 | 1.15 | 1.47 | 1.13 | 0.91 | 0.46 | 1.09 | 1.21 | 1.60 | 1.35 | 1.13 | 0.76 | 0.37 | 1.38 |
| 5.95 | 1.01 | 1.26 | 0.92 | 1.20 | 0.92 | 1.02 | 0.89 | 1.43 | 0.96 | 1.70 | 1.46 | 1.55 | 0.24 | 0.76 | 1.06 |

At 700 K:

| r (Å) | O–O | O–Si | O–Sr | O–Cd | O–Pb | Si–Si | Si–Sr | Si–Cd | Si–Pb | Sr–Sr | Sr–Cd | Sr–Pb | Cd–Cd | Cd–Pb | Pb–Pb |
| --- | --- | --- | --- | --- | --- | --- | --- | --- | --- | --- | --- | --- | --- | --- | --- |
| 1.45 | 0 | 0.04 | 0 | 0 | 0 | 0 | 0 | 0 | 0 | 0 | 0 | 0 | 0 | 0 | 0 |
| 1.55 | 0 | 7.32 | 0 | 0 | 0 | 0 | 0 | 0 | 0 | 0 | 0 | 0 | 0 | 0 | 0 |
| 1.65 | 0 | 16.66 | 0 | 0 | 0 | 0 | 0 | 0 | 0 | 0 | 0 | 0 | 0 | 0 | 0 |
| 1.75 | 0 | 3.65 | 0 | 0 | 0 | 0 | 0 | 0 | 0 | 0 | 0 | 0 | 0 | 0 | 0 |
| 1.85 | 0 | 0.17 | 0 | 0 | 0 | 0 | 0 | 0 | 0 | 0 | 0 | 0 | 0 | 0 | 0 |
| 1.95 | 0 | 0 | 0 | 0.01 | 0 | 0 | 0 | 0 | 0 | 0 | 0 | 0 | 0 | 0 | 0 |
| 2.05 | 0 | 0 | 0 | 0.83 | 0.03 | 0 | 0 | 0 | 0 | 0 | 0 | 0 | 0 | 0 | 0 |
| 2.15 | 0 | 0 | 0.02 | 3.71 | 0.49 | 0 | 0 | 0 | 0 | 0 | 0 | 0 | 0 | 0 | 0 |
| 2.25 | 0 | 0 | 0.42 | 5.44 | 1.65 | 0 | 0 | 0 | 0 | 0 | 0 | 0 | 0 | 0 | 0 |
| 2.35 | 0.03 | 0 | 2.24 | 4.18 | 2.62 | 0 | 0 | 0 | 0 | 0 | 0 | 0 | 0 | 0 | 0 |
| 2.45 | 0.41 | 0 | 4.57 | 2.38 | 2.60 | 0 | 0 | 0 | 0 | 0 | 0 | 0 | 0 | 0 | 0 |
| 2.55 | 2.22 | 0 | 4.93 | 1.50 | 2.25 | 0 | 0 | 0 | 0 | 0 | 0 | 0 | 0 | 0 | 0 |
| 2.65 | 3.99 | 0 | 3.36 | 0.93 | 2.06 | 0.03 | 0 | 0 | 0 | 0 | 0 | 0 | 0 | 0 | 0 |
| 2.75 | 3.06 | 0 | 1.97 | 0.53 | 1.73 | 0.78 | 0 | 0 | 0 | 0 | 0 | 0 | 0 | 0 | 0 |
| 2.85 | 1.18 | 0.02 | 1.10 | 0.33 | 1.54 | 3.67 | 0 | 0 | 0.10 | 0 | 0 | 0 | 0 | 0 | 0 |
| 2.95 | 0.70 | 0.07 | 0.64 | 0.26 | 1.40 | 5.51 | 0 | 0.02 | 0.64 | 0 | 0 | 0 | 0 | 0 | 0 |
| 3.05 | 0.95 | 0.34 | 0.43 | 0.28 | 1.23 | 2.69 | 0.06 | 0.10 | 1.77 | 0 | 0 | 0 | 0 | 0 | 0 |
| 3.15 | 1.23 | 0.82 | 0.36 | 0.30 | 1.04 | 0.32 | 0.45 | 0.66 | 2.43 | 0 | 0.02 | 0 | 0 | 0 | 0 |
| 3.25 | 1.36 | 1.18 | 0.32 | 0.35 | 0.82 | 0.01 | 1.33 | 2.35 | 2.74 | 0 | 0.20 | 0.01 | 0 | 0.07 | 0 |
| 3.35 | 1.37 | 1.16 | 0.42 | 0.45 | 0.65 | 0 | 2.84 | 4.02 | 3.36 | 0 | 0.75 | 0.04 | 0 | 0.41 | 0 |
| 3.45 | 1.25 | 1.10 | 0.47 | 0.59 | 0.47 | 0 | 4.10 | 4.84 | 3.63 | 0.02 | 1.89 | 0.25 | 0 | 1.20 | 0.03 |
| 3.55 | 1.13 | 1.09 | 0.55 | 0.62 | 0.43 | 0.01 | 5.12 | 4.67 | 3.24 | 0.33 | 4.00 | 0.77 | 0 | 3.04 | 0.26 |
| 3.65 | 0.95 | 1.00 | 0.61 | 0.82 | 0.44 | 0.12 | 5.55 | 3.81 | 2.39 | 0.99 | 5.25 | 2.31 | 0 | 4.23 | 0.50 |
| 3.75 | 0.80 | 0.90 | 0.59 | 0.89 | 0.53 | 0.41 | 3.61 | 2.61 | 1.50 | 2.42 | 5.19 | 3.82 | 0 | 3.46 | 1.37 |
| 3.85 | 0.69 | 0.89 | 0.61 | 0.95 | 0.64 | 0.94 | 2.14 | 1.68 | 0.91 | 2.88 | 3.98 | 4.65 | 0 | 2.45 | 2.25 |
| 3.95 | 0.59 | 1.08 | 0.56 | 0.83 | 0.81 | 1.40 | 1.04 | 0.95 | 0.67 | 2.29 | 2.05 | 3.97 | 0 | 1.52 | 3.26 |
| 4.05 | 0.54 | 1.24 | 0.53 | 0.76 | 1.08 | 1.40 | 0.74 | 0.46 | 0.78 | 1.59 | 0.82 | 2.75 | 0 | 0.97 | 2.94 |
| 4.15 | 0.48 | 1.59 | 0.68 | 0.78 | 1.13 | 1.29 | 0.71 | 0.28 | 1.00 | 0.55 | 0.26 | 1.82 | 0 | 1.30 | 1.94 |
| 4.25 | 0.45 | 1.91 | 0.90 | 1.14 | 1.17 | 0.91 | 0.67 | 0.10 | 1.17 | 0.13 | 0.06 | 1.34 | 0 | 1.98 | 0.96 |
| 4.35 | 0.50 | 1.66 | 1.25 | 1.51 | 1.23 | 0.68 | 0.52 | 0.08 | 1.26 | 0.01 | 0 | 1.31 | 0 | 2.92 | 0.41 |
| 4.45 | 0.65 | 1.25 | 1.65 | 2.05 | 1.41 | 0.41 | 0.28 | 0.15 | 1.28 | 0 | 0 | 1.71 | 0 | 2.74 | 0.17 |
| 4.55 | 0.82 | 1.01 | 1.95 | 2.05 | 1.66 | 0.18 | 0.19 | 0.41 | 1.24 | 0 | 0 | 2.17 | 0 | 2.83 | 0.01 |
| 4.65 | 0.87 | 0.88 | 2.21 | 1.79 | 1.62 | 0.11 | 0.26 | 0.63 | 1.26 | 0 | 0 | 2.01 | 0 | 2.48 | 0.01 |
| 4.75 | 0.94 | 0.76 | 1.96 | 1.39 | 1.46 | 0.18 | 0.53 | 0.70 | 1.04 | 0 | 0 | 1.62 | 0 | 1.98 | 0 |
| 4.85 | 1.06 | 0.69 | 1.54 | 1.04 | 1.14 | 0.28 | 0.88 | 0.50 | 0.76 | 0.02 | 0 | 1.07 | 0 | 1.82 | 0 |
| 4.95 | 1.24 | 0.63 | 1.07 | 0.78 | 0.93 | 0.40 | 0.95 | 0.27 | 0.43 | 0.03 | 0 | 0.53 | 0.03 | 1.22 | 0.04 |
| 5.05 | 1.36 | 0.53 | 0.73 | 0.61 | 0.75 | 0.53 | 0.76 | 0.33 | 0.18 | 0.11 | 0 | 0.28 | 0.07 | 0.85 | 0.08 |
| 5.15 | 1.36 | 0.49 | 0.64 | 0.48 | 0.67 | 0.81 | 0.76 | 0.61 | 0.09 | 0.31 | 0 | 0.09 | 0.29 | 0.33 | 0.17 |
| 5.25 | 1.31 | 0.49 | 0.64 | 0.46 | 0.65 | 1.05 | 0.88 | 0.93 | 0.14 | 0.65 | 0 | 0.02 | 0.40 | 0.19 | 0.30 |
| 5.35 | 1.29 | 0.54 | 0.71 | 0.46 | 0.75 | 1.14 | 1.09 | 1.19 | 0.33 | 1.15 | 0.04 | 0 | 1.09 | 0.03 | 0.54 |
| 5.45 | 1.23 | 0.66 | 0.82 | 0.60 | 0.86 | 1.26 | 1.19 | 1.38 | 0.69 | 1.27 | 0.04 | 0.03 | 1.16 | 0.02 | 0.92 |
| 5.55 | 1.18 | 0.87 | 0.93 | 0.71 | 1.01 | 1.37 | 1.12 | 1.26 | 0.92 | 1.54 | 0.19 | 0.12 | 1.45 | 0.04 | 1.14 |
| 5.65 | 1.18 | 1.06 | 1.05 | 1.01 | 1.12 | 1.21 | 0.73 | 1.19 | 1.04 | 1.51 | 0.46 | 0.27 | 1.68 | 0.13 | 1.17 |
| 5.75 | 1.16 | 1.18 | 1.15 | 1.15 | 1.15 | 1.01 | 0.60 | 1.12 | 1.01 | 1.39 | 0.70 | 0.52 | 1.63 | 0.25 | 1.22 |
| 5.85 | 1.14 | 1.21 | 1.09 | 1.19 | 1.09 | 1.00 | 0.63 | 1.15 | 1.02 | 1.54 | 0.89 | 0.91 | 1.16 | 0.46 | 1.25 |
| 5.95 | 1.04 | 1.23 | 0.97 | 1.16 | 1.00 | 0.99 | 0.89 | 1.40 | 0.94 | 1.37 | 1.15 | 1.25 | 0.74 | 0.48 | 1.08 |

At 1100 K:

| r (Å) | O–O | O–Si | O–Sr | O–Cd | O–Pb | Si–Si | Si–Sr | Si–Cd | Si–Pb | Sr–Sr | Sr–Cd | Sr–Pb | Cd–Cd | Cd–Pb | Pb–Pb |
| --- | --- | --- | --- | --- | --- | --- | --- | --- | --- | --- | --- | --- | --- | --- | --- |
| 1.45 | 0 | 0.19 | 0 | 0 | 0 | 0 | 0 | 0 | 0 | 0 | 0 | 0 | 0 | 0 | 0 |
| 1.55 | 0 | 7.72 | 0 | 0 | 0 | 0 | 0 | 0 | 0 | 0 | 0 | 0 | 0 | 0 | 0 |
| 1.65 | 0 | 14.84 | 0 | 0 | 0 | 0 | 0 | 0 | 0 | 0 | 0 | 0 | 0 | 0 | 0 |
| 1.75 | 0 | 4.78 | 0 | 0 | 0 | 0 | 0 | 0 | 0 | 0 | 0 | 0 | 0 | 0 | 0 |
| 1.85 | 0 | 0.50 | 0 | 0.01 | 0 | 0 | 0 | 0 | 0 | 0 | 0 | 0 | 0 | 0 | 0 |
| 1.95 | 0 | 0.04 | 0 | 0.15 | 0 | 0 | 0 | 0 | 0 | 0 | 0 | 0 | 0 | 0 | 0 |
| 2.05 | 0 | 0 | 0.01 | 1.33 | 0.12 | 0 | 0 | 0 | 0 | 0 | 0 | 0 | 0 | 0 | 0 |
| 2.15 | 0 | 0 | 0.12 | 3.52 | 0.66 | 0 | 0 | 0 | 0 | 0 | 0 | 0 | 0 | 0 | 0 |
| 2.25 | 0 | 0 | 0.81 | 4.51 | 1.62 | 0 | 0 | 0 | 0 | 0 | 0 | 0 | 0 | 0 | 0 |
| 2.35 | 0.10 | 0 | 2.51 | 3.88 | 2.34 | 0 | 0 | 0 | 0 | 0 | 0 | 0 | 0 | 0 | 0 |
| 2.45 | 0.70 | 0 | 3.84 | 2.46 | 2.48 | 0 | 0 | 0 | 0 | 0 | 0 | 0 | 0 | 0 | 0 |
| 2.55 | 2.20 | 0 | 3.99 | 1.62 | 2.21 | 0 | 0 | 0 | 0 | 0 | 0 | 0 | 0 | 0 | 0 |
| 2.65 | 3.47 | 0 | 3.12 | 0.94 | 1.96 | 0.10 | 0 | 0 | 0 | 0 | 0 | 0 | 0 | 0 | 0 |
| 2.75 | 2.93 | 0.01 | 2.25 | 0.66 | 1.80 | 0.86 | 0 | 0 | 0.02 | 0 | 0 | 0 | 0 | 0 | 0 |
| 2.85 | 1.54 | 0.04 | 1.37 | 0.46 | 1.51 | 3.38 | 0 | 0.02 | 0.23 | 0 | 0 | 0 | 0 | 0 | 0 |
| 2.95 | 0.92 | 0.16 | 0.89 | 0.35 | 1.38 | 4.87 | 0.02 | 0.04 | 0.72 | 0 | 0 | 0 | 0 | 0.02 | 0 |
| 3.05 | 0.90 | 0.42 | 0.64 | 0.34 | 1.24 | 2.94 | 0.11 | 0.36 | 1.60 | 0 | 0.02 | 0 | 0 | 0.02 | 0 |
| 3.15 | 1.13 | 0.77 | 0.46 | 0.40 | 1.03 | 0.83 | 0.66 | 0.93 | 2.24 | 0 | 0.11 | 0 | 0 | 0.01 | 0 |
| 3.25 | 1.20 | 1.03 | 0.46 | 0.42 | 0.86 | 0.09 | 1.53 | 2.26 | 2.73 | 0 | 0.36 | 0.03 | 0 | 0.28 | 0 |
| 3.35 | 1.29 | 1.09 | 0.43 | 0.46 | 0.70 | 0.02 | 2.67 | 3.62 | 3.15 | 0.06 | 1.12 | 0.10 | 0 | 0.64 | 0.02 |
| 3.45 | 1.22 | 1.07 | 0.50 | 0.56 | 0.61 | 0.02 | 3.81 | 4.49 | 3.32 | 0.13 | 2.22 | 0.33 | 0 | 1.39 | 0.13 |
| 3.55 | 1.08 | 1.06 | 0.48 | 0.61 | 0.54 | 0.05 | 4.79 | 4.39 | 3.10 | 0.62 | 3.50 | 1.01 | 0 | 2.33 | 0.47 |
| 3.65 | 0.94 | 1.03 | 0.53 | 0.75 | 0.53 | 0.16 | 4.57 | 3.48 | 2.35 | 0.98 | 4.60 | 2.09 | 0 | 2.51 | 0.92 |
| 3.75 | 0.81 | 0.97 | 0.56 | 0.79 | 0.57 | 0.48 | 3.74 | 2.65 | 1.91 | 1.65 | 4.42 | 3.43 | 0 | 3.34 | 1.38 |
| 3.85 | 0.75 | 0.97 | 0.57 | 0.85 | 0.68 | 0.84 | 2.48 | 1.83 | 1.18 | 2.33 | 3.31 | 3.70 | 0 | 2.56 | 2.03 |
| 3.95 | 0.65 | 1.03 | 0.56 | 0.83 | 0.81 | 1.17 | 1.54 | 1.13 | 1.02 | 2.19 | 2.45 | 3.51 | 0 | 1.76 | 2.52 |
| 4.05 | 0.56 | 1.21 | 0.63 | 0.78 | 0.98 | 1.28 | 0.98 | 0.72 | 0.87 | 1.48 | 1.53 | 3.04 | 0 | 1.75 | 2.52 |
| 4.15 | 0.54 | 1.52 | 0.74 | 0.91 | 1.03 | 1.22 | 0.75 | 0.36 | 1.01 | 0.93 | 0.58 | 2.29 | 0 | 1.75 | 1.99 |
| 4.25 | 0.54 | 1.77 | 0.93 | 1.21 | 1.14 | 0.99 | 0.62 | 0.17 | 1.05 | 0.58 | 0.25 | 1.74 | 0 | 2.08 | 1.10 |
| 4.35 | 0.57 | 1.59 | 1.28 | 1.55 | 1.25 | 0.70 | 0.48 | 0.21 | 1.17 | 0.17 | 0.07 | 1.75 | 0 | 2.41 | 0.74 |
| 4.45 | 0.66 | 1.31 | 1.57 | 1.77 | 1.42 | 0.51 | 0.40 | 0.25 | 1.11 | 0.06 | 0.05 | 1.79 | 0 | 2.71 | 0.27 |
| 4.55 | 0.78 | 1.06 | 1.87 | 1.85 | 1.52 | 0.34 | 0.30 | 0.38 | 1.10 | 0.01 | 0.01 | 1.95 | 0 | 2.71 | 0.15 |
| 4.65 | 0.87 | 0.94 | 1.91 | 1.76 | 1.53 | 0.23 | 0.37 | 0.56 | 1.12 | 0.02 | 0.01 | 1.82 | 0 | 2.71 | 0.01 |
| 4.75 | 0.95 | 0.80 | 1.83 | 1.45 | 1.38 | 0.25 | 0.61 | 0.64 | 1.01 | 0.03 | 0 | 1.56 | 0.04 | 2.24 | 0.03 |
| 4.85 | 1.04 | 0.72 | 1.56 | 1.19 | 1.17 | 0.31 | 0.72 | 0.60 | 0.81 | 0 | 0 | 1.11 | 0 | 1.67 | 0.02 |
| 4.95 | 1.16 | 0.63 | 1.24 | 0.85 | 0.97 | 0.38 | 0.88 | 0.46 | 0.55 | 0.10 | 0 | 0.65 | 0.14 | 1.17 | 0.08 |
| 5.05 | 1.29 | 0.56 | 0.90 | 0.66 | 0.82 | 0.50 | 0.91 | 0.42 | 0.36 | 0.26 | 0 | 0.44 | 0.37 | 0.83 | 0.11 |
| 5.15 | 1.30 | 0.53 | 0.74 | 0.58 | 0.75 | 0.64 | 0.81 | 0.73 | 0.23 | 0.36 | 0 | 0.14 | 0.16 | 0.59 | 0.31 |
| 5.25 | 1.30 | 0.53 | 0.71 | 0.55 | 0.76 | 0.83 | 0.85 | 0.88 | 0.23 | 0.66 | 0.01 | 0.11 | 0.46 | 0.28 | 0.39 |
| 5.35 | 1.29 | 0.58 | 0.73 | 0.54 | 0.79 | 1.04 | 0.99 | 1.15 | 0.37 | 0.95 | 0.04 | 0.04 | 0.80 | 0.16 | 0.54 |
| 5.45 | 1.23 | 0.68 | 0.80 | 0.70 | 0.88 | 1.18 | 0.99 | 1.16 | 0.61 | 1.15 | 0.13 | 0.09 | 1.24 | 0.06 | 0.83 |
| 5.55 | 1.17 | 0.85 | 0.88 | 0.77 | 0.96 | 1.32 | 0.94 | 1.13 | 0.79 | 1.42 | 0.20 | 0.17 | 0.86 | 0.11 | 0.93 |
| 5.65 | 1.17 | 0.98 | 1.00 | 0.95 | 1.00 | 1.31 | 0.83 | 1.07 | 0.94 | 1.37 | 0.35 | 0.31 | 1.63 | 0.15 | 1.06 |
| 5.75 | 1.15 | 1.09 | 1.00 | 1.03 | 1.10 | 1.17 | 0.69 | 1.08 | 0.98 | 1.48 | 0.57 | 0.54 | 1.29 | 0.25 | 1.14 |
| 5.85 | 1.09 | 1.19 | 1.00 | 1.05 | 1.08 | 1.08 | 0.73 | 1.18 | 0.94 | 1.32 | 0.85 | 0.70 | 1.32 | 0.30 | 1.12 |
| 5.95 | 1.06 | 1.22 | 0.95 | 1.07 | 1.00 | 1.02 | 0.89 | 1.35 | 1.03 | 1.17 | 1.07 | 0.95 | 0.77 | 0.51 | 1.06 |

At 1500 K:

| r (Å) | O–O | O–Si | O–Sr | O–Cd | O–Pb | Si–Si | Si–Sr | Si–Cd | Si–Pb | Sr–Sr | Sr–Cd | Sr–Pb | Cd–Cd | Cd–Pb | Pb–Pb |
| --- | --- | --- | --- | --- | --- | --- | --- | --- | --- | --- | --- | --- | --- | --- | --- |
| 1.45 | 0 | 0.48 | 0 | 0 | 0 | 0 | 0 | 0 | 0 | 0 | 0 | 0 | 0 | 0 | 0 |
| 1.55 | 0 | 7.96 | 0 | 0 | 0 | 0 | 0 | 0 | 0 | 0 | 0 | 0 | 0 | 0 | 0 |
| 1.65 | 0 | 13.30 | 0 | 0 | 0 | 0 | 0 | 0 | 0 | 0 | 0 | 0 | 0 | 0 | 0 |
| 1.75 | 0 | 5.38 | 0 | 0 | 0 | 0 | 0 | 0 | 0 | 0 | 0 | 0 | 0 | 0 | 0 |
| 1.85 | 0 | 1.00 | 0 | 0.01 | 0 | 0 | 0 | 0 | 0 | 0 | 0 | 0 | 0 | 0 | 0 |
| 1.95 | 0 | 0.11 | 0 | 0.35 | 0.01 | 0 | 0 | 0 | 0 | 0 | 0 | 0 | 0 | 0 | 0 |
| 2.05 | 0 | 0.01 | 0.02 | 1.72 | 0.19 | 0 | 0 | 0 | 0 | 0 | 0 | 0 | 0 | 0 | 0 |
| 2.15 | 0 | 0 | 0.23 | 3.45 | 0.84 | 0 | 0 | 0 | 0 | 0 | 0 | 0 | 0 | 0 | 0 |
| 2.25 | 0.03 | 0 | 1.03 | 3.92 | 1.61 | 0 | 0 | 0 | 0 | 0 | 0 | 0 | 0 | 0 | 0 |
| 2.35 | 0.20 | 0 | 2.60 | 3.36 | 2.06 | 0 | 0 | 0 | 0 | 0 | 0 | 0 | 0 | 0 | 0 |
| 2.45 | 0.92 | 0 | 3.47 | 2.32 | 2.30 | 0 | 0 | 0 | 0 | 0 | 0 | 0 | 0 | 0 | 0 |
| 2.55 | 2.19 | 0 | 3.41 | 1.64 | 2.18 | 0.03 | 0 | 0 | 0 | 0 | 0 | 0 | 0 | 0 | 0 |
| 2.65 | 3.04 | 0.01 | 3.01 | 1.10 | 1.99 | 0.15 | 0 | 0 | 0.01 | 0 | 0 | 0 | 0 | 0 | 0 |
| 2.75 | 2.75 | 0.03 | 2.11 | 0.76 | 1.80 | 1.09 | 0 | 0 | 0.06 | 0 | 0 | 0 | 0 | 0 | 0 |
| 2.85 | 1.78 | 0.06 | 1.56 | 0.60 | 1.50 | 2.98 | 0.01 | 0.03 | 0.26 | 0 | 0 | 0 | 0 | 0 | 0 |
| 2.95 | 1.11 | 0.21 | 1.15 | 0.47 | 1.37 | 4.02 | 0.03 | 0.20 | 0.84 | 0 | 0 | 0 | 0 | 0 | 0 |
| 3.05 | 0.93 | 0.42 | 0.76 | 0.46 | 1.17 | 3.27 | 0.30 | 0.52 | 1.51 | 0 | 0.14 | 0 | 0 | 0.03 | 0 |
| 3.15 | 1.03 | 0.72 | 0.59 | 0.45 | 1.02 | 1.28 | 0.82 | 1.26 | 2.19 | 0 | 0.24 | 0.01 | 0 | 0.04 | 0.01 |
| 3.25 | 1.12 | 0.93 | 0.51 | 0.40 | 0.93 | 0.25 | 1.70 | 2.19 | 2.53 | 0.02 | 0.77 | 0.07 | 0 | 0.26 | 0.03 |
| 3.35 | 1.16 | 1.05 | 0.48 | 0.52 | 0.78 | 0.05 | 2.71 | 3.48 | 2.95 | 0.06 | 1.13 | 0.21 | 0 | 0.72 | 0.06 |
| 3.45 | 1.16 | 1.03 | 0.49 | 0.60 | 0.73 | 0.03 | 3.69 | 3.96 | 3.10 | 0.27 | 2.03 | 0.54 | 0 | 1.46 | 0.26 |
| 3.55 | 1.06 | 1.01 | 0.50 | 0.61 | 0.63 | 0.06 | 4.28 | 3.98 | 2.84 | 0.49 | 3.28 | 1.08 | 0 | 1.77 | 0.46 |
| 3.65 | 0.94 | 1.02 | 0.53 | 0.68 | 0.61 | 0.24 | 4.11 | 3.51 | 2.54 | 1.04 | 3.45 | 2.05 | 0 | 2.42 | 1.07 |
| 3.75 | 0.85 | 1.04 | 0.56 | 0.78 | 0.65 | 0.42 | 3.45 | 2.60 | 2.02 | 1.67 | 3.97 | 2.77 | 0 | 2.70 | 1.48 |
| 3.85 | 0.73 | 1.02 | 0.52 | 0.80 | 0.71 | 0.75 | 2.60 | 1.66 | 1.53 | 1.92 | 3.32 | 3.20 | 0 | 2.47 | 1.98 |
| 3.95 | 0.68 | 1.05 | 0.59 | 0.79 | 0.82 | 1.00 | 1.76 | 1.16 | 1.25 | 1.81 | 2.52 | 3.22 | 0 | 2.38 | 2.25 |
| 4.05 | 0.64 | 1.22 | 0.66 | 0.92 | 0.91 | 1.21 | 1.24 | 0.90 | 1.15 | 1.83 | 1.75 | 2.93 | 0 | 1.79 | 2.12 |
| 4.15 | 0.60 | 1.47 | 0.78 | 0.89 | 1.00 | 1.15 | 0.84 | 0.53 | 1.05 | 0.90 | 1.08 | 2.46 | 0 | 2.15 | 1.64 |
| 4.25 | 0.59 | 1.65 | 0.99 | 1.24 | 1.13 | 1.01 | 0.66 | 0.44 | 1.04 | 0.62 | 0.50 | 2.15 | 0 | 2.25 | 1.25 |
| 4.35 | 0.64 | 1.55 | 1.25 | 1.47 | 1.22 | 0.76 | 0.51 | 0.31 | 1.03 | 0.35 | 0.22 | 2.13 | 0 | 2.24 | 0.86 |
| 4.45 | 0.69 | 1.32 | 1.45 | 1.62 | 1.33 | 0.61 | 0.47 | 0.33 | 1.02 | 0.10 | 0.09 | 1.81 | 0 | 2.49 | 0.44 |
| 4.55 | 0.78 | 1.13 | 1.77 | 1.77 | 1.40 | 0.44 | 0.42 | 0.41 | 0.98 | 0.13 | 0.05 | 1.90 | 0 | 2.47 | 0.28 |
| 4.65 | 0.88 | 0.97 | 1.79 | 1.69 | 1.41 | 0.32 | 0.44 | 0.56 | 1.00 | 0.01 | 0.06 | 1.62 | 0.04 | 2.37 | 0.14 |
| 4.75 | 0.92 | 0.85 | 1.71 | 1.43 | 1.32 | 0.32 | 0.60 | 0.63 | 0.90 | 0.03 | 0.01 | 1.45 | 0 | 2.20 | 0.08 |
| 4.85 | 1.04 | 0.74 | 1.57 | 1.16 | 1.20 | 0.36 | 0.78 | 0.56 | 0.77 | 0.06 | 0 | 1.17 | 0.18 | 1.73 | 0.09 |
| 4.95 | 1.13 | 0.65 | 1.32 | 0.99 | 1.04 | 0.40 | 0.84 | 0.58 | 0.62 | 0.18 | 0 | 0.82 | 0.25 | 1.38 | 0.17 |
| 5.05 | 1.22 | 0.58 | 1.02 | 0.76 | 0.89 | 0.55 | 0.90 | 0.64 | 0.46 | 0.33 | 0 | 0.52 | 0.27 | 0.93 | 0.20 |
| 5.15 | 1.28 | 0.54 | 0.84 | 0.65 | 0.83 | 0.59 | 0.85 | 0.79 | 0.35 | 0.42 | 0.02 | 0.27 | 0.42 | 0.74 | 0.33 |
| 5.25 | 1.28 | 0.55 | 0.77 | 0.65 | 0.81 | 0.76 | 0.87 | 0.82 | 0.36 | 0.77 | 0.04 | 0.16 | 0.47 | 0.47 | 0.48 |
| 5.35 | 1.27 | 0.60 | 0.76 | 0.71 | 0.81 | 0.91 | 0.88 | 0.95 | 0.40 | 0.97 | 0.09 | 0.13 | 0.42 | 0.27 | 0.62 |
| 5.45 | 1.21 | 0.69 | 0.82 | 0.75 | 0.90 | 1.04 | 0.84 | 1.10 | 0.57 | 0.96 | 0.12 | 0.15 | 0.95 | 0.18 | 0.74 |
| 5.55 | 1.19 | 0.81 | 0.83 | 0.79 | 0.93 | 1.20 | 0.82 | 1.08 | 0.73 | 1.34 | 0.22 | 0.22 | 1.21 | 0.17 | 0.85 |
| 5.65 | 1.14 | 0.93 | 0.91 | 0.85 | 0.98 | 1.31 | 0.84 | 1.07 | 0.85 | 1.28 | 0.42 | 0.29 | 1.13 | 0.22 | 1.07 |
| 5.75 | 1.12 | 1.05 | 0.93 | 0.89 | 1.02 | 1.19 | 0.78 | 1.08 | 0.89 | 1.23 | 0.65 | 0.50 | 1.25 | 0.25 | 0.97 |
| 5.85 | 1.07 | 1.13 | 0.96 | 0.98 | 1.08 | 1.14 | 0.80 | 1.08 | 1.00 | 1.26 | 0.78 | 0.69 | 1.36 | 0.40 | 0.94 |
| 5.95 | 1.05 | 1.19 | 0.93 | 1.00 | 1.01 | 1.07 | 0.89 | 1.27 | 0.96 | 1.22 | 1.15 | 0.81 | 0.76 | 0.44 | 0.99 |

At 1900 K:

| r (Å) | O–O | O–Si | O–Sr | O–Cd | O–Pb | Si–Si | Si–Sr | Si–Cd | Si–Pb | Sr–Sr | Sr–Cd | Sr–Pb | Cd–Cd | Cd–Pb | Pb–Pb |
| --- | --- | --- | --- | --- | --- | --- | --- | --- | --- | --- | --- | --- | --- | --- | --- |
| 1.45 | 0 | 0.79 | 0 | 0 | 0 | 0 | 0 | 0 | 0 | 0 | 0 | 0 | 0 | 0 | 0 |
| 1.55 | 0 | 8.16 | 0 | 0 | 0 | 0 | 0 | 0 | 0 | 0 | 0 | 0 | 0 | 0 | 0 |
| 1.65 | 0 | 12.50 | 0 | 0 | 0 | 0 | 0 | 0 | 0 | 0 | 0 | 0 | 0 | 0 | 0 |
| 1.75 | 0 | 5.61 | 0 | 0 | 0 | 0 | 0 | 0 | 0 | 0 | 0 | 0 | 0 | 0 | 0 |
| 1.85 | 0 | 1.37 | 0 | 0.10 | 0 | 0 | 0 | 0 | 0 | 0 | 0 | 0 | 0 | 0 | 0 |
| 1.95 | 0 | 0.26 | 0 | 0.65 | 0.03 | 0 | 0 | 0 | 0 | 0 | 0 | 0 | 0 | 0 | 0 |
| 2.05 | 0 | 0.04 | 0.05 | 1.69 | 0.34 | 0 | 0 | 0 | 0 | 0 | 0 | 0 | 0 | 0 | 0 |
| 2.15 | 0.01 | 0.01 | 0.47 | 3.11 | 0.98 | 0 | 0 | 0 | 0 | 0 | 0 | 0 | 0 | 0 | 0 |
| 2.25 | 0.07 | 0 | 1.23 | 3.74 | 1.74 | 0 | 0 | 0 | 0 | 0 | 0 | 0 | 0 | 0 | 0 |
| 2.35 | 0.36 | 0 | 2.40 | 2.81 | 2.00 | 0 | 0 | 0 | 0 | 0 | 0 | 0 | 0 | 0 | 0 |
| 2.45 | 1.06 | 0 | 3.08 | 2.16 | 2.18 | 0 | 0 | 0 | 0 | 0 | 0 | 0 | 0 | 0 | 0 |
| 2.55 | 2.14 | 0.01 | 3.00 | 1.57 | 1.91 | 0.03 | 0 | 0 | 0 | 0 | 0 | 0 | 0 | 0 | 0 |
| 2.65 | 2.86 | 0.03 | 2.68 | 1.06 | 1.78 | 0.27 | 0 | 0.04 | 0.01 | 0 | 0 | 0 | 0 | 0 | 0 |
| 2.75 | 2.68 | 0.07 | 2.08 | 0.88 | 1.59 | 1.27 | 0.01 | 0.08 | 0.08 | 0 | 0 | 0 | 0 | 0 | 0 |
| 2.85 | 1.92 | 0.13 | 1.56 | 0.70 | 1.42 | 2.65 | 0.04 | 0.13 | 0.33 | 0 | 0 | 0 | 0 | 0 | 0 |
| 2.95 | 1.22 | 0.27 | 1.27 | 0.58 | 1.30 | 3.64 | 0.14 | 0.38 | 0.72 | 0 | 0.05 | 0.01 | 0 | 0 | 0 |
| 3.05 | 0.95 | 0.45 | 0.99 | 0.49 | 1.21 | 3.11 | 0.48 | 0.77 | 1.22 | 0 | 0.02 | 0.03 | 0 | 0.05 | 0.03 |
| 3.15 | 0.99 | 0.66 | 0.80 | 0.52 | 1.08 | 1.63 | 1.08 | 1.55 | 1.88 | 0.02 | 0.31 | 0.07 | 0 | 0.19 | 0.04 |
| 3.25 | 0.99 | 0.85 | 0.64 | 0.54 | 0.96 | 0.56 | 1.85 | 2.33 | 2.45 | 0.04 | 0.62 | 0.20 | 0 | 0.47 | 0.13 |
| 3.35 | 1.02 | 0.95 | 0.57 | 0.63 | 0.90 | 0.15 | 2.50 | 2.87 | 2.61 | 0.08 | 1.04 | 0.37 | 0 | 0.64 | 0.19 |
| 3.45 | 1.02 | 0.94 | 0.57 | 0.61 | 0.80 | 0.06 | 3.27 | 3.42 | 2.93 | 0.33 | 2.26 | 0.70 | 0 | 1.37 | 0.43 |
| 3.55 | 0.97 | 0.95 | 0.57 | 0.63 | 0.80 | 0.14 | 3.73 | 3.46 | 2.83 | 0.64 | 2.76 | 1.22 | 0 | 1.88 | 0.84 |
| 3.65 | 0.90 | 0.97 | 0.53 | 0.68 | 0.76 | 0.21 | 3.61 | 3.05 | 2.64 | 0.92 | 3.45 | 1.69 | 0 | 1.87 | 1.00 |
| 3.75 | 0.82 | 1.00 | 0.54 | 0.77 | 0.70 | 0.49 | 3.36 | 2.34 | 2.25 | 1.05 | 3.36 | 2.29 | 0 | 2.19 | 1.46 |
| 3.85 | 0.77 | 1.06 | 0.58 | 0.82 | 0.72 | 0.64 | 2.65 | 1.76 | 1.90 | 1.67 | 3.01 | 2.81 | 0 | 2.39 | 1.64 |
| 3.95 | 0.72 | 1.14 | 0.64 | 0.92 | 0.80 | 0.87 | 2.01 | 1.40 | 1.51 | 1.48 | 2.25 | 3.10 | 0 | 2.37 | 1.96 |
| 4.05 | 0.71 | 1.28 | 0.66 | 0.92 | 0.88 | 0.96 | 1.45 | 1.01 | 1.35 | 1.32 | 1.96 | 2.71 | 0 | 1.99 | 1.86 |
| 4.15 | 0.67 | 1.46 | 0.87 | 1.03 | 0.97 | 1.02 | 1.03 | 0.73 | 1.18 | 1.00 | 1.46 | 2.56 | 0 | 2.40 | 1.38 |
| 4.25 | 0.70 | 1.57 | 0.98 | 1.21 | 1.05 | 0.95 | 0.74 | 0.61 | 1.08 | 0.95 | 0.95 | 2.46 | 0 | 2.29 | 1.11 |
| 4.35 | 0.72 | 1.48 | 1.16 | 1.36 | 1.18 | 0.83 | 0.63 | 0.56 | 0.92 | 0.57 | 0.41 | 2.14 | 0.09 | 2.54 | 1.00 |
| 4.45 | 0.74 | 1.30 | 1.40 | 1.49 | 1.29 | 0.72 | 0.58 | 0.52 | 0.90 | 0.52 | 0.27 | 1.96 | 0 | 2.26 | 0.59 |
| 4.55 | 0.80 | 1.11 | 1.55 | 1.51 | 1.32 | 0.55 | 0.55 | 0.49 | 0.85 | 0.19 | 0.18 | 1.70 | 0 | 2.31 | 0.47 |
| 4.65 | 0.87 | 0.97 | 1.66 | 1.56 | 1.30 | 0.46 | 0.63 | 0.57 | 0.88 | 0.21 | 0.12 | 1.70 | 0.04 | 2.05 | 0.35 |
| 4.75 | 0.95 | 0.86 | 1.65 | 1.41 | 1.31 | 0.42 | 0.67 | 0.62 | 0.74 | 0.13 | 0.04 | 1.35 | 0.12 | 1.78 | 0.24 |
| 4.85 | 1.02 | 0.79 | 1.50 | 1.20 | 1.17 | 0.37 | 0.74 | 0.76 | 0.73 | 0.11 | 0.02 | 1.01 | 0.22 | 1.75 | 0.20 |
| 4.95 | 1.11 | 0.68 | 1.31 | 1.04 | 1.12 | 0.41 | 0.82 | 0.69 | 0.69 | 0.18 | 0.03 | 0.85 | 0.36 | 1.50 | 0.26 |
| 5.05 | 1.16 | 0.63 | 1.15 | 0.94 | 1.02 | 0.48 | 0.85 | 0.68 | 0.59 | 0.28 | 0.04 | 0.65 | 0.45 | 1.11 | 0.24 |
| 5.15 | 1.23 | 0.60 | 0.95 | 0.80 | 0.92 | 0.59 | 0.84 | 0.72 | 0.53 | 0.43 | 0.07 | 0.47 | 0.53 | 0.86 | 0.39 |
| 5.25 | 1.23 | 0.59 | 0.87 | 0.76 | 0.89 | 0.70 | 0.84 | 0.81 | 0.48 | 0.66 | 0.06 | 0.36 | 0.39 | 0.73 | 0.47 |
| 5.35 | 1.24 | 0.63 | 0.80 | 0.76 | 0.88 | 0.84 | 0.81 | 0.90 | 0.59 | 0.83 | 0.12 | 0.27 | 0.71 | 0.48 | 0.56 |
| 5.45 | 1.20 | 0.70 | 0.84 | 0.72 | 0.89 | 0.97 | 0.80 | 0.90 | 0.60 | 1.01 | 0.18 | 0.26 | 0.92 | 0.49 | 0.66 |
| 5.55 | 1.17 | 0.79 | 0.83 | 0.79 | 0.91 | 1.13 | 0.81 | 0.94 | 0.70 | 1.25 | 0.35 | 0.30 | 0.83 | 0.25 | 0.71 |
| 5.65 | 1.12 | 0.88 | 0.89 | 0.86 | 0.95 | 1.18 | 0.80 | 0.96 | 0.79 | 1.37 | 0.49 | 0.38 | 0.86 | 0.34 | 0.71 |
| 5.75 | 1.12 | 0.99 | 0.91 | 0.88 | 0.99 | 1.24 | 0.79 | 1.09 | 0.90 | 1.23 | 0.46 | 0.46 | 0.64 | 0.32 | 0.88 |
| 5.85 | 1.06 | 1.10 | 0.92 | 0.94 | 1.02 | 1.19 | 0.80 | 1.21 | 0.95 | 1.08 | 0.75 | 0.63 | 1.13 | 0.33 | 0.94 |
| 5.95 | 1.03 | 1.14 | 0.90 | 0.93 | 1.01 | 1.14 | 0.95 | 1.39 | 1.04 | 1.12 | 0.87 | 0.68 | 0.82 | 0.31 | 0.86 |

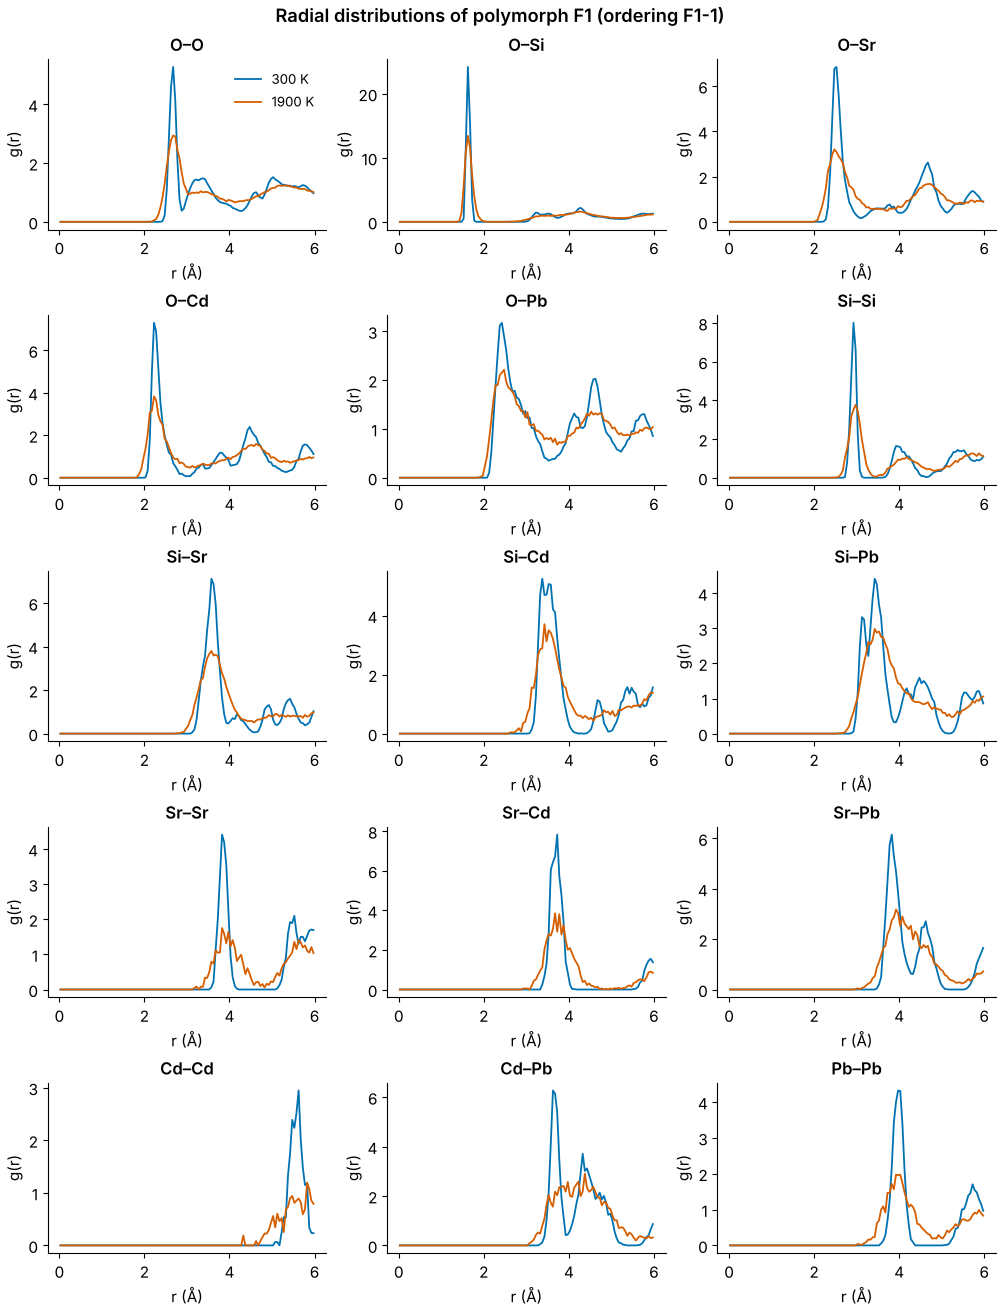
The radial distribution of each pair of elements in polymorph F1 (ordering F1-1), at 300 and 1900 K.

The number of neighbours is the integral of 4πr²ρ g(r) out to the minimum after the first peak, on the finer steps. A peak under 0.8 doesn't count, and a pair is left out unless g(r), smoothed, then falls to under 1 and under 0.6 of the peak within the range gathered.

| T (K) | Pair | Peak (Å) | Height | Minimum (Å) | Of the second round the first | Of the first round the second |
| --- | --- | --- | --- | --- | --- | --- |
| 300 | O–O | 2.68 | 5.3 | 2.95 | 4.24 | 4.24 |
| 700 | O–O | 2.68 | 4.2 | 3.00 | 4.49 | 4.49 |
| 1100 | O–O | 2.68 | 3.6 | 3.05 | 4.76 | 4.76 |
| 1500 | O–O | 2.68 | 3.2 | 4.25 | 12.02 | 12.02 |
| 1900 | O–O | 2.68 | 2.9 | 4.20 | 11.41 | 11.41 |
| 300 | O–Si | 1.62 | 24.2 | 2.00 | 1.33 | 4.00 |
| 700 | O–Si | 1.62 | 19.0 | 2.05 | 1.33 | 4.00 |
| 1100 | O–Si | 1.62 | 16.5 | 2.20 | 1.33 | 4.00 |
| 1500 | O–Si | 1.62 | 14.8 | 2.40 | 1.33 | 4.00 |
| 1900 | O–Si | 1.62 | 13.4 | 2.35 | 1.33 | 4.00 |
| 300 | O–Sr | 2.53 | 6.8 | 3.15 | 0.78 | 7.05 |
| 700 | O–Sr | 2.53 | 5.1 | 3.20 | 0.80 | 7.21 |
| 1100 | O–Sr | 2.53 | 4.1 | 3.35 | 0.84 | 7.56 |
| 1500 | O–Sr | 2.48 | 3.7 | 3.35 | 0.84 | 7.54 |
| 1900 | O–Sr | 2.48 | 3.2 | 3.70 | 0.96 | 8.65 |
| 300 | O–Cd | 2.23 | 7.3 | 3.05 | 0.33 | 6.02 |
| 700 | O–Cd | 2.23 | 5.6 | 3.05 | 0.33 | 5.99 |
| 1100 | O–Cd | 2.27 | 4.7 | 3.05 | 0.33 | 5.92 |
| 1500 | O–Cd | 2.27 | 4.0 | 3.15 | 0.34 | 6.06 |
| 1900 | O–Cd | 2.23 | 3.8 | 3.10 | 0.32 | 5.68 |
| 300 | O–Pb | 2.43 | 3.2 | 3.60 | 1.40 | 8.39 |
| 700 | O–Pb | 2.38 | 2.7 | 3.60 | 1.40 | 8.38 |
| 1100 | O–Pb | 2.43 | 2.6 | 3.60 | 1.39 | 8.35 |
| 1500 | O–Pb | 2.48 | 2.3 | 3.65 | 1.43 | 8.57 |
| 1900 | O–Pb | 2.48 | 2.2 | 3.85 | 1.58 | 9.50 |
| 300 | Si–Si | 2.93 | 8.0 | 3.30 | 2.00 | 2.00 |
| 700 | Si–Si | 2.93 | 5.9 | 3.40 | 2.00 | 2.00 |
| 1100 | Si–Si | 2.93 | 4.9 | 3.40 | 2.00 | 2.00 |
| 1500 | Si–Si | 2.93 | 4.1 | 3.45 | 2.00 | 2.00 |
| 1900 | Si–Si | 2.98 | 3.8 | 3.50 | 2.01 | 2.01 |
| 300 | Si–Sr | 3.58 | 7.1 | 4.60 | 2.33 | 7.00 |
| 700 | Si–Sr | 3.62 | 5.8 | 4.60 | 2.33 | 7.00 |
| 1100 | Si–Sr | 3.53 | 4.8 | 4.60 | 2.33 | 6.98 |
| 1500 | Si–Sr | 3.58 | 4.4 | 4.60 | 2.32 | 6.97 |
| 1900 | Si–Sr | 3.58 | 3.8 | 4.55 | 2.27 | 6.81 |
| 300 | Si–Cd | 3.38 | 5.2 | 4.35 | 1.00 | 6.00 |
| 700 | Si–Cd | 3.48 | 4.8 | 4.35 | 1.00 | 5.99 |
| 1100 | Si–Cd | 3.48 | 4.8 | 4.35 | 0.99 | 5.94 |
| 1500 | Si–Cd | 3.53 | 4.3 | 4.40 | 0.99 | 5.96 |
| 1900 | Si–Cd | 3.43 | 3.7 | 4.60 | 1.02 | 6.15 |
| 300 | Si–Pb | 3.43 | 4.4 | 3.95 | 2.36 | 4.72 |
| 700 | Si–Pb | 3.48 | 3.7 | 4.00 | 2.45 | 4.89 |
| 1100 | Si–Pb | 3.48 | 3.4 | 5.20 | 4.33 | 8.66 |
| 1500 | Si–Pb | 3.48 | 3.2 | 5.25 | 4.34 | 8.69 |
| 1900 | Si–Pb | 3.43 | 3.0 | 5.25 | 4.29 | 8.57 |
| 300 | Sr–Sr | 3.83 | 4.4 | 4.35 | 1.00 | 1.00 |
| 700 | Sr–Sr | 3.88 | 3.1 | 4.55 | 1.00 | 1.00 |
| 1100 | Sr–Sr | 3.88 | 2.4 | 4.80 | 1.01 | 1.01 |
| 1500 | Sr–Sr | 3.88 | 2.0 | 4.75 | 1.00 | 1.00 |
| 1900 | Sr–Sr | 3.83 | 1.7 | 4.85 | 1.01 | 1.01 |
| 300 | Sr–Cd | 3.73 | 7.8 | 4.30 | 1.00 | 2.00 |
| 700 | Sr–Cd | 3.68 | 5.9 | 4.45 | 1.00 | 2.00 |
| 1100 | Sr–Cd | 3.68 | 5.2 | 4.80 | 1.00 | 2.00 |
| 1500 | Sr–Cd | 3.73 | 4.0 | 4.95 | 1.00 | 2.00 |
| 1900 | Sr–Cd | 3.68 | 3.9 | 4.95 | 1.00 | 2.00 |
| 300 | Sr–Pb | 3.83 | 6.2 | 4.30 | 2.98 | 1.98 |
| 1100 | Sr–Pb | 3.83 | 3.8 | 5.40 | 5.01 | 3.34 |
| 1500 | Sr–Pb | 3.83 | 3.3 | 5.40 | 5.01 | 3.34 |
| 1900 | Sr–Pb | 3.93 | 3.2 | 5.50 | 5.02 | 3.35 |
| 300 | Cd–Pb | 3.62 | 6.3 | 4.00 | 2.01 | 0.67 |
| 1900 | Cd–Pb | 3.98 | 2.6 | 5.60 | 6.02 | 2.01 |
| 300 | Pb–Pb | 3.98 | 4.3 | 4.50 | 2.00 | 2.00 |
| 700 | Pb–Pb | 3.98 | 3.5 | 4.85 | 2.00 | 2.00 |
| 1100 | Pb–Pb | 4.03 | 2.8 | 4.80 | 2.00 | 2.00 |
| 1500 | Pb–Pb | 3.98 | 2.3 | 4.80 | 2.00 | 2.00 |
| 1900 | Pb–Pb | 4.03 | 2.0 | 4.85 | 2.03 | 2.03 |

#### Vibrational spectra

Each element's spectrum is the power of the Fourier transform of its velocities, in overlapping windows of 4 ps, with the frequencies corrected for the time step. For comparison the 1440 harmonic modes of the same box were found at 0 K by finite displacements, up to 31.7 THz, and none is imaginary beyond 0.3i THz. The difference between the two is from expansion and anharmonic motion.

The spectrum of O in 1/THz, smoothed by a Gaussian of σ = 0.30 THz, up to 36.2 THz and without the empty rows:

| THz | Harmonic | 300 K | 700 K | 1100 K | 1500 K | 1900 K |
| --- | --- | --- | --- | --- | --- | --- |
| 0.25 | 0.001 | 0.000 | 0.000 | 0.000 | 0.001 | 0.002 |
| 0.75 | 0.002 | 0.003 | 0.002 | 0.003 | 0.003 | 0.007 |
| 1.25 | 0.006 | 0.006 | 0.007 | 0.007 | 0.008 | 0.013 |
| 1.75 | 0.011 | 0.011 | 0.012 | 0.013 | 0.014 | 0.020 |
| 2.25 | 0.012 | 0.014 | 0.015 | 0.018 | 0.021 | 0.028 |
| 2.75 | 0.014 | 0.018 | 0.020 | 0.024 | 0.030 | 0.037 |
| 3.25 | 0.024 | 0.029 | 0.031 | 0.034 | 0.040 | 0.045 |
| 3.75 | 0.040 | 0.040 | 0.042 | 0.043 | 0.048 | 0.052 |
| 4.25 | 0.044 | 0.045 | 0.047 | 0.052 | 0.053 | 0.056 |
| 4.75 | 0.050 | 0.055 | 0.054 | 0.057 | 0.057 | 0.056 |
| 5.25 | 0.058 | 0.056 | 0.055 | 0.056 | 0.056 | 0.052 |
| 5.75 | 0.047 | 0.050 | 0.052 | 0.054 | 0.053 | 0.049 |
| 6.25 | 0.050 | 0.054 | 0.054 | 0.052 | 0.048 | 0.045 |
| 6.75 | 0.060 | 0.053 | 0.051 | 0.048 | 0.044 | 0.041 |
| 7.25 | 0.049 | 0.046 | 0.044 | 0.043 | 0.043 | 0.044 |
| 7.75 | 0.039 | 0.043 | 0.043 | 0.049 | 0.052 | 0.054 |
| 8.25 | 0.048 | 0.060 | 0.060 | 0.069 | 0.065 | 0.063 |
| 8.75 | 0.084 | 0.084 | 0.077 | 0.078 | 0.071 | 0.063 |
| 9.25 | 0.091 | 0.083 | 0.074 | 0.070 | 0.062 | 0.059 |
| 9.75 | 0.072 | 0.063 | 0.056 | 0.055 | 0.052 | 0.054 |
| 10.25 | 0.042 | 0.043 | 0.045 | 0.049 | 0.049 | 0.051 |
| 10.75 | 0.041 | 0.048 | 0.048 | 0.048 | 0.049 | 0.047 |
| 11.25 | 0.052 | 0.052 | 0.046 | 0.044 | 0.043 | 0.041 |
| 11.75 | 0.040 | 0.041 | 0.039 | 0.037 | 0.035 | 0.036 |
| 12.25 | 0.035 | 0.031 | 0.030 | 0.031 | 0.033 | 0.038 |
| 12.75 | 0.024 | 0.027 | 0.031 | 0.039 | 0.043 | 0.047 |
| 13.25 | 0.039 | 0.046 | 0.050 | 0.056 | 0.058 | 0.054 |
| 13.75 | 0.069 | 0.066 | 0.064 | 0.062 | 0.060 | 0.055 |
| 14.25 | 0.066 | 0.066 | 0.065 | 0.062 | 0.060 | 0.052 |
| 14.75 | 0.072 | 0.065 | 0.067 | 0.060 | 0.053 | 0.042 |
| 15.25 | 0.059 | 0.047 | 0.046 | 0.036 | 0.033 | 0.029 |
| 15.75 | 0.025 | 0.022 | 0.020 | 0.017 | 0.018 | 0.021 |
| 16.25 | 0.002 | 0.006 | 0.009 | 0.013 | 0.016 | 0.022 |
| 16.75 | 0.006 | 0.012 | 0.016 | 0.021 | 0.022 | 0.025 |
| 17.25 | 0.029 | 0.028 | 0.023 | 0.022 | 0.021 | 0.020 |
| 17.75 | 0.015 | 0.014 | 0.012 | 0.012 | 0.014 | 0.016 |
| 18.25 | 0.001 | 0.003 | 0.006 | 0.009 | 0.014 | 0.017 |
| 18.75 | 0.000 | 0.003 | 0.009 | 0.015 | 0.019 | 0.018 |
| 19.25 | 0.005 | 0.016 | 0.022 | 0.021 | 0.018 | 0.016 |
| 19.75 | 0.035 | 0.029 | 0.021 | 0.016 | 0.015 | 0.014 |
| 20.25 | 0.019 | 0.013 | 0.011 | 0.012 | 0.013 | 0.015 |
| 20.75 | 0.005 | 0.007 | 0.010 | 0.013 | 0.015 | 0.015 |
| 21.25 | 0.007 | 0.010 | 0.015 | 0.017 | 0.016 | 0.014 |
| 21.75 | 0.015 | 0.017 | 0.020 | 0.017 | 0.014 | 0.012 |
| 22.25 | 0.024 | 0.021 | 0.018 | 0.011 | 0.010 | 0.011 |
| 22.75 | 0.022 | 0.013 | 0.008 | 0.007 | 0.009 | 0.011 |
| 23.25 | 0.005 | 0.004 | 0.004 | 0.006 | 0.009 | 0.012 |
| 23.75 | 0.000 | 0.002 | 0.004 | 0.007 | 0.011 | 0.015 |
| 24.25 | 0.000 | 0.001 | 0.004 | 0.009 | 0.015 | 0.019 |
| 24.75 | 0.000 | 0.002 | 0.009 | 0.015 | 0.019 | 0.023 |
| 25.25 | 0.000 | 0.005 | 0.020 | 0.021 | 0.023 | 0.028 |
| 25.75 | 0.004 | 0.022 | 0.025 | 0.025 | 0.029 | 0.032 |
| 26.25 | 0.033 | 0.028 | 0.026 | 0.033 | 0.036 | 0.035 |
| 26.75 | 0.027 | 0.028 | 0.040 | 0.041 | 0.041 | 0.037 |
| 27.25 | 0.045 | 0.047 | 0.050 | 0.046 | 0.043 | 0.036 |
| 27.75 | 0.048 | 0.048 | 0.055 | 0.050 | 0.040 | 0.033 |
| 28.25 | 0.049 | 0.061 | 0.056 | 0.043 | 0.034 | 0.029 |
| 28.75 | 0.072 | 0.063 | 0.044 | 0.034 | 0.029 | 0.025 |
| 29.25 | 0.058 | 0.043 | 0.034 | 0.027 | 0.023 | 0.020 |
| 29.75 | 0.038 | 0.031 | 0.026 | 0.021 | 0.018 | 0.015 |
| 30.25 | 0.027 | 0.022 | 0.019 | 0.015 | 0.013 | 0.011 |
| 30.75 | 0.021 | 0.016 | 0.012 | 0.009 | 0.009 | 0.009 |
| 31.25 | 0.014 | 0.009 | 0.007 | 0.006 | 0.006 | 0.006 |
| 31.75 | 0.006 | 0.003 | 0.004 | 0.003 | 0.004 | 0.005 |
| 32.25 | 0.001 | 0.001 | 0.002 | 0.002 | 0.003 | 0.003 |
| 32.75 | 0.000 | 0.001 | 0.001 | 0.002 | 0.002 | 0.003 |
| 33.25 | 0.000 | 0.000 | 0.001 | 0.001 | 0.002 | 0.002 |
| 33.75 | 0.000 | 0.000 | 0.001 | 0.001 | 0.002 | 0.002 |
| 34.25 | 0.000 | 0.000 | 0.001 | 0.001 | 0.001 | 0.002 |
| 34.75 | 0.000 | 0.000 | 0.001 | 0.001 | 0.001 | 0.001 |
| 35.25 | 0.000 | 0.000 | 0.000 | 0.001 | 0.001 | 0.001 |
| 35.75 | 0.000 | 0.000 | 0.000 | 0.001 | 0.001 | 0.001 |
| 36.25 | 0.000 | 0.000 | 0.000 | 0.001 | 0.001 | 0.001 |

The spectrum of Si in 1/THz, smoothed by a Gaussian of σ = 0.30 THz, up to 36.2 THz and without the empty rows:

| THz | Harmonic | 300 K | 700 K | 1100 K | 1500 K | 1900 K |
| --- | --- | --- | --- | --- | --- | --- |
| 0.25 | 0.001 | 0.001 | 0.000 | 0.001 | 0.001 | 0.002 |
| 0.75 | 0.003 | 0.004 | 0.003 | 0.004 | 0.005 | 0.008 |
| 1.25 | 0.009 | 0.009 | 0.010 | 0.010 | 0.011 | 0.015 |
| 1.75 | 0.015 | 0.016 | 0.017 | 0.019 | 0.018 | 0.023 |
| 2.25 | 0.016 | 0.019 | 0.019 | 0.022 | 0.024 | 0.030 |
| 2.75 | 0.018 | 0.023 | 0.024 | 0.028 | 0.032 | 0.036 |
| 3.25 | 0.030 | 0.035 | 0.034 | 0.037 | 0.040 | 0.041 |
| 3.75 | 0.043 | 0.043 | 0.042 | 0.043 | 0.045 | 0.046 |
| 4.25 | 0.044 | 0.045 | 0.045 | 0.048 | 0.048 | 0.046 |
| 4.75 | 0.052 | 0.055 | 0.050 | 0.051 | 0.048 | 0.044 |
| 5.25 | 0.058 | 0.055 | 0.048 | 0.048 | 0.045 | 0.039 |
| 5.75 | 0.046 | 0.045 | 0.042 | 0.042 | 0.039 | 0.034 |
| 6.25 | 0.041 | 0.043 | 0.039 | 0.035 | 0.031 | 0.027 |
| 6.75 | 0.041 | 0.036 | 0.032 | 0.027 | 0.025 | 0.023 |
| 7.25 | 0.030 | 0.026 | 0.023 | 0.022 | 0.022 | 0.022 |
| 7.75 | 0.019 | 0.019 | 0.019 | 0.021 | 0.022 | 0.025 |
| 8.25 | 0.018 | 0.022 | 0.023 | 0.026 | 0.026 | 0.028 |
| 8.75 | 0.027 | 0.028 | 0.027 | 0.028 | 0.027 | 0.027 |
| 9.25 | 0.032 | 0.029 | 0.026 | 0.025 | 0.025 | 0.027 |
| 9.75 | 0.022 | 0.020 | 0.020 | 0.022 | 0.024 | 0.027 |
| 10.25 | 0.009 | 0.014 | 0.020 | 0.024 | 0.027 | 0.029 |
| 10.75 | 0.019 | 0.026 | 0.028 | 0.031 | 0.033 | 0.032 |
| 11.25 | 0.033 | 0.034 | 0.034 | 0.035 | 0.036 | 0.033 |
| 11.75 | 0.032 | 0.035 | 0.035 | 0.035 | 0.036 | 0.036 |
| 12.25 | 0.036 | 0.033 | 0.032 | 0.035 | 0.039 | 0.045 |
| 12.75 | 0.030 | 0.036 | 0.041 | 0.051 | 0.055 | 0.057 |
| 13.25 | 0.055 | 0.061 | 0.062 | 0.067 | 0.067 | 0.059 |
| 13.75 | 0.078 | 0.073 | 0.066 | 0.061 | 0.056 | 0.050 |
| 14.25 | 0.056 | 0.055 | 0.050 | 0.047 | 0.044 | 0.041 |
| 14.75 | 0.045 | 0.042 | 0.042 | 0.039 | 0.035 | 0.032 |
| 15.25 | 0.036 | 0.031 | 0.030 | 0.024 | 0.022 | 0.022 |
| 15.75 | 0.016 | 0.015 | 0.014 | 0.012 | 0.014 | 0.019 |
| 16.25 | 0.002 | 0.005 | 0.008 | 0.012 | 0.016 | 0.025 |
| 16.75 | 0.008 | 0.014 | 0.019 | 0.026 | 0.026 | 0.031 |
| 17.25 | 0.038 | 0.035 | 0.028 | 0.028 | 0.025 | 0.025 |
| 17.75 | 0.019 | 0.017 | 0.014 | 0.014 | 0.017 | 0.020 |
| 18.25 | 0.001 | 0.003 | 0.006 | 0.010 | 0.016 | 0.021 |
| 18.75 | 0.000 | 0.003 | 0.009 | 0.014 | 0.020 | 0.023 |
| 19.25 | 0.004 | 0.012 | 0.018 | 0.021 | 0.023 | 0.025 |
| 19.75 | 0.024 | 0.022 | 0.020 | 0.021 | 0.026 | 0.029 |
| 20.25 | 0.014 | 0.014 | 0.019 | 0.025 | 0.032 | 0.034 |
| 20.75 | 0.013 | 0.019 | 0.027 | 0.036 | 0.039 | 0.036 |
| 21.25 | 0.023 | 0.032 | 0.044 | 0.046 | 0.041 | 0.033 |
| 21.75 | 0.044 | 0.049 | 0.055 | 0.045 | 0.032 | 0.024 |
| 22.25 | 0.065 | 0.057 | 0.046 | 0.027 | 0.020 | 0.018 |
| 22.75 | 0.056 | 0.034 | 0.020 | 0.013 | 0.013 | 0.016 |
| 23.25 | 0.013 | 0.008 | 0.007 | 0.009 | 0.012 | 0.016 |
| 23.75 | 0.000 | 0.003 | 0.005 | 0.008 | 0.013 | 0.019 |
| 24.25 | 0.000 | 0.002 | 0.005 | 0.010 | 0.017 | 0.023 |
| 24.75 | 0.000 | 0.002 | 0.009 | 0.016 | 0.022 | 0.029 |
| 25.25 | 0.000 | 0.005 | 0.018 | 0.023 | 0.028 | 0.035 |
| 25.75 | 0.004 | 0.019 | 0.025 | 0.030 | 0.037 | 0.039 |
| 26.25 | 0.028 | 0.027 | 0.032 | 0.043 | 0.045 | 0.043 |
| 26.75 | 0.027 | 0.036 | 0.051 | 0.051 | 0.048 | 0.046 |
| 27.25 | 0.060 | 0.060 | 0.060 | 0.057 | 0.053 | 0.049 |
| 27.75 | 0.059 | 0.059 | 0.068 | 0.066 | 0.057 | 0.050 |
| 28.25 | 0.064 | 0.082 | 0.079 | 0.065 | 0.058 | 0.048 |
| 28.75 | 0.106 | 0.092 | 0.075 | 0.062 | 0.053 | 0.045 |
| 29.25 | 0.092 | 0.075 | 0.067 | 0.055 | 0.046 | 0.037 |
| 29.75 | 0.076 | 0.063 | 0.055 | 0.043 | 0.036 | 0.029 |
| 30.25 | 0.059 | 0.048 | 0.042 | 0.031 | 0.026 | 0.022 |
| 30.75 | 0.046 | 0.036 | 0.027 | 0.020 | 0.018 | 0.016 |
| 31.25 | 0.030 | 0.019 | 0.016 | 0.012 | 0.011 | 0.011 |
| 31.75 | 0.014 | 0.008 | 0.007 | 0.006 | 0.007 | 0.008 |
| 32.25 | 0.001 | 0.002 | 0.003 | 0.004 | 0.005 | 0.006 |
| 32.75 | 0.000 | 0.001 | 0.002 | 0.003 | 0.004 | 0.004 |
| 33.25 | 0.000 | 0.001 | 0.002 | 0.002 | 0.003 | 0.003 |
| 33.75 | 0.000 | 0.001 | 0.001 | 0.002 | 0.002 | 0.003 |
| 34.25 | 0.000 | 0.000 | 0.001 | 0.001 | 0.002 | 0.002 |
| 34.75 | 0.000 | 0.000 | 0.001 | 0.001 | 0.002 | 0.002 |
| 35.25 | 0.000 | 0.000 | 0.001 | 0.001 | 0.001 | 0.002 |
| 35.75 | 0.000 | 0.000 | 0.001 | 0.001 | 0.001 | 0.001 |
| 36.25 | 0.000 | 0.000 | 0.001 | 0.001 | 0.001 | 0.001 |

The spectrum of Sr in 1/THz, smoothed by a Gaussian of σ = 0.30 THz, up to 36.2 THz and without the empty rows:

| THz | Harmonic | 300 K | 700 K | 1100 K | 1500 K | 1900 K |
| --- | --- | --- | --- | --- | --- | --- |
| 0.25 | 0.005 | 0.002 | 0.002 | 0.002 | 0.003 | 0.006 |
| 0.75 | 0.010 | 0.014 | 0.013 | 0.014 | 0.018 | 0.031 |
| 1.25 | 0.033 | 0.037 | 0.046 | 0.048 | 0.051 | 0.077 |
| 1.75 | 0.074 | 0.078 | 0.094 | 0.102 | 0.103 | 0.137 |
| 2.25 | 0.136 | 0.152 | 0.157 | 0.159 | 0.177 | 0.200 |
| 2.75 | 0.196 | 0.213 | 0.208 | 0.211 | 0.233 | 0.257 |
| 3.25 | 0.230 | 0.248 | 0.253 | 0.277 | 0.281 | 0.283 |
| 3.75 | 0.294 | 0.275 | 0.288 | 0.282 | 0.272 | 0.256 |
| 4.25 | 0.247 | 0.224 | 0.228 | 0.223 | 0.214 | 0.203 |
| 4.75 | 0.158 | 0.181 | 0.182 | 0.188 | 0.176 | 0.156 |
| 5.25 | 0.190 | 0.179 | 0.162 | 0.151 | 0.139 | 0.111 |
| 5.75 | 0.135 | 0.124 | 0.110 | 0.105 | 0.097 | 0.075 |
| 6.25 | 0.086 | 0.086 | 0.076 | 0.069 | 0.063 | 0.049 |
| 6.75 | 0.072 | 0.060 | 0.051 | 0.043 | 0.039 | 0.032 |
| 7.25 | 0.045 | 0.035 | 0.031 | 0.026 | 0.025 | 0.022 |
| 7.75 | 0.020 | 0.018 | 0.018 | 0.016 | 0.017 | 0.016 |
| 8.25 | 0.010 | 0.012 | 0.012 | 0.012 | 0.013 | 0.012 |
| 8.75 | 0.010 | 0.010 | 0.010 | 0.010 | 0.011 | 0.010 |
| 9.25 | 0.009 | 0.008 | 0.009 | 0.008 | 0.009 | 0.009 |
| 9.75 | 0.006 | 0.006 | 0.007 | 0.007 | 0.008 | 0.007 |
| 10.25 | 0.004 | 0.005 | 0.005 | 0.006 | 0.007 | 0.006 |
| 10.75 | 0.003 | 0.004 | 0.005 | 0.005 | 0.006 | 0.006 |
| 11.25 | 0.003 | 0.004 | 0.004 | 0.005 | 0.005 | 0.005 |
| 11.75 | 0.003 | 0.003 | 0.004 | 0.004 | 0.004 | 0.004 |
| 12.25 | 0.003 | 0.003 | 0.003 | 0.003 | 0.003 | 0.003 |
| 12.75 | 0.001 | 0.002 | 0.002 | 0.002 | 0.003 | 0.003 |
| 13.25 | 0.001 | 0.002 | 0.002 | 0.002 | 0.003 | 0.003 |
| 13.75 | 0.002 | 0.002 | 0.002 | 0.003 | 0.003 | 0.003 |
| 14.25 | 0.002 | 0.002 | 0.002 | 0.003 | 0.003 | 0.003 |
| 14.75 | 0.002 | 0.002 | 0.002 | 0.003 | 0.002 | 0.002 |
| 15.25 | 0.002 | 0.002 | 0.002 | 0.002 | 0.002 | 0.002 |
| 15.75 | 0.001 | 0.001 | 0.001 | 0.001 | 0.001 | 0.001 |
| 16.25 | 0.000 | 0.000 | 0.001 | 0.001 | 0.001 | 0.001 |
| 16.75 | 0.000 | 0.000 | 0.001 | 0.001 | 0.001 | 0.001 |
| 17.25 | 0.000 | 0.000 | 0.001 | 0.001 | 0.001 | 0.001 |
| 17.75 | 0.000 | 0.000 | 0.000 | 0.001 | 0.001 | 0.001 |
| 18.25 | 0.000 | 0.000 | 0.000 | 0.000 | 0.001 | 0.001 |
| 18.75 | 0.000 | 0.000 | 0.000 | 0.000 | 0.001 | 0.001 |
| 19.25 | 0.000 | 0.000 | 0.000 | 0.000 | 0.001 | 0.000 |

The spectrum of Cd in 1/THz, smoothed by a Gaussian of σ = 0.30 THz, up to 36.2 THz and without the empty rows:

| THz | Harmonic | 300 K | 700 K | 1100 K | 1500 K | 1900 K |
| --- | --- | --- | --- | --- | --- | --- |
| 0.25 | 0.006 | 0.003 | 0.004 | 0.006 | 0.008 | 0.015 |
| 0.75 | 0.021 | 0.030 | 0.037 | 0.042 | 0.049 | 0.070 |
| 1.25 | 0.119 | 0.116 | 0.128 | 0.134 | 0.134 | 0.165 |
| 1.75 | 0.215 | 0.197 | 0.218 | 0.216 | 0.226 | 0.265 |
| 2.25 | 0.273 | 0.273 | 0.290 | 0.284 | 0.306 | 0.334 |
| 2.75 | 0.257 | 0.307 | 0.285 | 0.309 | 0.305 | 0.299 |
| 3.25 | 0.260 | 0.298 | 0.257 | 0.270 | 0.257 | 0.222 |
| 3.75 | 0.232 | 0.218 | 0.200 | 0.197 | 0.192 | 0.165 |
| 4.25 | 0.156 | 0.139 | 0.142 | 0.139 | 0.138 | 0.119 |
| 4.75 | 0.097 | 0.106 | 0.117 | 0.102 | 0.100 | 0.083 |
| 5.25 | 0.107 | 0.082 | 0.079 | 0.066 | 0.066 | 0.056 |
| 5.75 | 0.048 | 0.038 | 0.041 | 0.046 | 0.044 | 0.038 |
| 6.25 | 0.019 | 0.028 | 0.037 | 0.039 | 0.034 | 0.029 |
| 6.75 | 0.039 | 0.036 | 0.036 | 0.029 | 0.025 | 0.023 |
| 7.25 | 0.036 | 0.030 | 0.027 | 0.020 | 0.018 | 0.016 |
| 7.75 | 0.026 | 0.021 | 0.018 | 0.015 | 0.013 | 0.013 |
| 8.25 | 0.016 | 0.014 | 0.012 | 0.012 | 0.010 | 0.010 |
| 8.75 | 0.013 | 0.012 | 0.009 | 0.010 | 0.008 | 0.008 |
| 9.25 | 0.012 | 0.009 | 0.008 | 0.008 | 0.007 | 0.007 |
| 9.75 | 0.008 | 0.007 | 0.007 | 0.006 | 0.006 | 0.006 |
| 10.25 | 0.004 | 0.004 | 0.005 | 0.005 | 0.006 | 0.006 |
| 10.75 | 0.002 | 0.003 | 0.004 | 0.004 | 0.005 | 0.005 |
| 11.25 | 0.002 | 0.003 | 0.004 | 0.004 | 0.005 | 0.005 |
| 11.75 | 0.003 | 0.003 | 0.004 | 0.004 | 0.005 | 0.004 |
| 12.25 | 0.005 | 0.004 | 0.004 | 0.004 | 0.003 | 0.003 |
| 12.75 | 0.002 | 0.002 | 0.002 | 0.003 | 0.003 | 0.003 |
| 13.25 | 0.001 | 0.002 | 0.002 | 0.003 | 0.003 | 0.003 |
| 13.75 | 0.002 | 0.002 | 0.003 | 0.003 | 0.003 | 0.003 |
| 14.25 | 0.003 | 0.003 | 0.003 | 0.003 | 0.003 | 0.003 |
| 14.75 | 0.003 | 0.002 | 0.003 | 0.003 | 0.003 | 0.003 |
| 15.25 | 0.002 | 0.003 | 0.003 | 0.002 | 0.002 | 0.002 |
| 15.75 | 0.002 | 0.002 | 0.002 | 0.002 | 0.002 | 0.002 |
| 16.25 | 0.000 | 0.001 | 0.001 | 0.001 | 0.001 | 0.002 |
| 16.75 | 0.000 | 0.000 | 0.001 | 0.001 | 0.001 | 0.001 |
| 17.25 | 0.001 | 0.001 | 0.001 | 0.001 | 0.001 | 0.001 |
| 17.75 | 0.001 | 0.001 | 0.001 | 0.001 | 0.001 | 0.001 |
| 18.25 | 0.000 | 0.000 | 0.000 | 0.001 | 0.001 | 0.001 |
| 18.75 | 0.000 | 0.000 | 0.000 | 0.001 | 0.001 | 0.001 |
| 19.25 | 0.000 | 0.000 | 0.000 | 0.001 | 0.001 | 0.001 |
| 19.75 | 0.000 | 0.000 | 0.000 | 0.000 | 0.000 | 0.001 |

The spectrum of Pb in 1/THz, smoothed by a Gaussian of σ = 0.30 THz, up to 36.2 THz and without the empty rows:

| THz | Harmonic | 300 K | 700 K | 1100 K | 1500 K | 1900 K |
| --- | --- | --- | --- | --- | --- | --- |
| 0.25 | 0.012 | 0.008 | 0.009 | 0.013 | 0.020 | 0.038 |
| 0.75 | 0.054 | 0.080 | 0.089 | 0.118 | 0.152 | 0.214 |
| 1.25 | 0.286 | 0.316 | 0.362 | 0.401 | 0.424 | 0.463 |
| 1.75 | 0.543 | 0.541 | 0.566 | 0.542 | 0.517 | 0.485 |
| 2.25 | 0.468 | 0.439 | 0.420 | 0.392 | 0.364 | 0.316 |
| 2.75 | 0.247 | 0.243 | 0.213 | 0.205 | 0.187 | 0.168 |
| 3.25 | 0.130 | 0.131 | 0.110 | 0.104 | 0.098 | 0.095 |
| 3.75 | 0.079 | 0.072 | 0.065 | 0.060 | 0.064 | 0.060 |
| 4.25 | 0.044 | 0.042 | 0.042 | 0.042 | 0.045 | 0.040 |
| 4.75 | 0.035 | 0.036 | 0.034 | 0.032 | 0.033 | 0.028 |
| 5.25 | 0.032 | 0.029 | 0.025 | 0.022 | 0.022 | 0.019 |
| 5.75 | 0.016 | 0.015 | 0.014 | 0.014 | 0.015 | 0.013 |
| 6.25 | 0.008 | 0.009 | 0.009 | 0.009 | 0.009 | 0.009 |
| 6.75 | 0.006 | 0.006 | 0.006 | 0.006 | 0.006 | 0.006 |
| 7.25 | 0.004 | 0.004 | 0.004 | 0.004 | 0.005 | 0.005 |
| 7.75 | 0.002 | 0.002 | 0.003 | 0.003 | 0.003 | 0.004 |
| 8.25 | 0.002 | 0.002 | 0.002 | 0.003 | 0.003 | 0.003 |
| 8.75 | 0.002 | 0.003 | 0.002 | 0.003 | 0.003 | 0.003 |
| 9.25 | 0.003 | 0.003 | 0.002 | 0.003 | 0.003 | 0.003 |
| 9.75 | 0.002 | 0.002 | 0.002 | 0.002 | 0.002 | 0.002 |
| 10.25 | 0.001 | 0.001 | 0.001 | 0.002 | 0.002 | 0.002 |
| 10.75 | 0.001 | 0.001 | 0.002 | 0.002 | 0.002 | 0.002 |
| 11.25 | 0.002 | 0.002 | 0.002 | 0.002 | 0.002 | 0.002 |
| 11.75 | 0.002 | 0.002 | 0.002 | 0.002 | 0.002 | 0.002 |
| 12.25 | 0.002 | 0.002 | 0.002 | 0.002 | 0.002 | 0.001 |
| 12.75 | 0.001 | 0.001 | 0.001 | 0.001 | 0.001 | 0.001 |
| 13.25 | 0.001 | 0.001 | 0.001 | 0.001 | 0.002 | 0.001 |
| 13.75 | 0.001 | 0.001 | 0.001 | 0.001 | 0.001 | 0.001 |
| 14.25 | 0.001 | 0.001 | 0.001 | 0.001 | 0.001 | 0.001 |
| 14.75 | 0.001 | 0.001 | 0.001 | 0.001 | 0.001 | 0.001 |
| 15.25 | 0.001 | 0.001 | 0.001 | 0.001 | 0.001 | 0.001 |
| 15.75 | 0.001 | 0.001 | 0.001 | 0.001 | 0.001 | 0.001 |
| 16.25 | 0.000 | 0.000 | 0.000 | 0.000 | 0.000 | 0.001 |

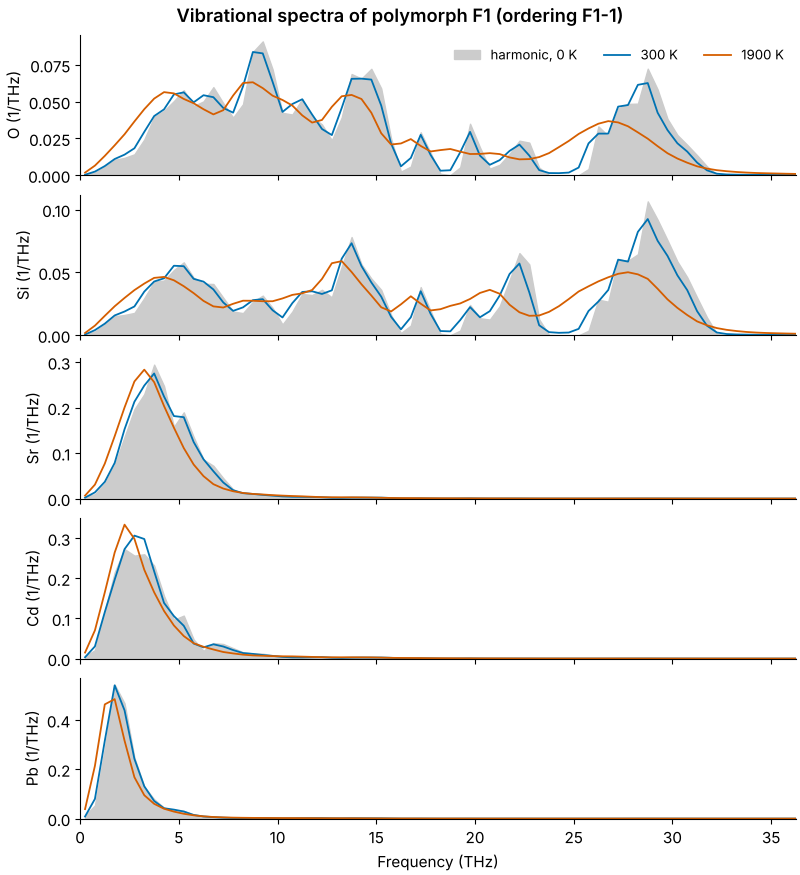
Each element's vibrational spectrum in polymorph F1 (ordering F1-1), from its velocities at 300 and 1900 K, over the harmonic spectrum of the same box at 0 K (grey). Each curve has an area of 1.

Each element's mean frequency is the first moment of its spectrum before smoothing, from 0.2 THz to a quarter above the highest harmonic mode. Broad tails count in it, so it can rise while the peaks fall. The table has it in THz, with the error from the scatter between parts of the run, and its change from the harmonic one.

| Element | Harmonic | 300 K | 700 K | 1100 K | 1500 K | 1900 K |
| --- | --- | --- | --- | --- | --- | --- |
| O | 14.65 | 14.38 ± 0.10 (−1.8%) | 14.43 ± 0.14 (−1.5%) | 14.02 ± 0.09 (−4.3%) | 13.91 ± 0.02 (−5.0%) | 13.67 ± 0.06 (−6.7%) |
| Si | 17.57 | 17.15 ± 0.15 (−2.4%) | 17.26 ± 0.17 (−1.8%) | 16.79 ± 0.07 (−4.4%) | 16.60 ± 0.04 (−5.5%) | 16.33 ± 0.10 (−7.1%) |
| Sr | 4.34 | 4.29 ± 0.02 (−1.2%) | 4.24 ± 0.02 (−2.4%) | 4.19 ± 0.04 (−3.5%) | 4.14 ± 0.01 (−4.6%) | 3.92 ± 0.03 (−9.6%) |
| Cd | 3.65 | 3.59 ± 0.04 (−1.7%) | 3.59 ± 0.02 (−1.7%) | 3.54 ± 0.02 (−2.9%) | 3.50 ± 0.01 (−4.1%) | 3.34 ± 0.02 (−8.4%) |
| Pb | 2.44 | 2.41 ± 0.02 (−0.9%) | 2.35 ± 0.03 (−3.4%) | 2.31 ± 0.02 (−5.3%) | 2.29 ± 0.03 (−6.1%) | 2.18 ± 0.01 (−10.5%) |

### Ordering F1-7

#### The box

Relaxed again in the learned potential, the cell has 60 atoms, with a = 8.424, b = 9.656 and c = 10.865 Å, α = 107.6°, β = 90.2° and γ = 100.3°. Its volume is 13.787 Å³ per atom, 0.2% less than in r²SCAN+rVV10. This is the smallest cell with its shortest edges, and all directions below refer to it.

| Atom | Element | x | y | z |
| --- | --- | --- | --- | --- |
| 1 | O | 0.1826 | 0.6222 | 0.4226 |
| 2 | O | 0.8190 | 0.3809 | 0.5795 |
| 3 | O | 0.3547 | 0.6152 | 0.8723 |
| 4 | O | 0.7684 | 0.0967 | 0.8928 |
| 5 | O | 0.0053 | 0.6286 | 0.8833 |
| 6 | O | 0.6475 | 0.3767 | 0.1214 |
| 7 | O | 0.0062 | 0.7384 | 0.6193 |
| 8 | O | 0.4996 | 0.3804 | 0.5886 |
| 9 | O | 0.0692 | 0.8616 | 0.4340 |
| 10 | O | 0.9297 | 0.1411 | 0.5684 |
| 11 | O | 0.8791 | 0.8756 | 0.9292 |
| 12 | O | 0.2354 | 0.9368 | 0.8631 |
| 13 | O | 0.6204 | 0.2590 | 0.3701 |
| 14 | O | 0.5011 | 0.2646 | 0.8914 |
| 15 | O | 0.8941 | 0.7364 | 0.1075 |
| 16 | O | 0.2228 | 0.9007 | 0.1026 |
| 17 | O | 0.7596 | 0.0568 | 0.1323 |
| 18 | O | 0.6203 | 0.1330 | 0.5604 |
| 19 | O | 0.6801 | 0.6278 | 0.9039 |
| 20 | O | 0.3232 | 0.3702 | 0.0913 |
| 21 | O | 0.8592 | 0.5982 | 0.3909 |
| 22 | O | 0.2579 | 0.0903 | 0.3955 |
| 23 | O | 0.5017 | 0.6231 | 0.4113 |
| 24 | O | 0.1433 | 0.4005 | 0.6071 |
| 25 | O | 0.4989 | 0.7338 | 0.1008 |
| 26 | O | 0.9976 | 0.3713 | 0.1165 |
| 27 | O | 0.5718 | 0.8707 | 0.9239 |
| 28 | O | 0.4274 | 0.1236 | 0.0645 |
| 29 | O | 0.3792 | 0.8731 | 0.4490 |
| 30 | O | 0.7429 | 0.9438 | 0.3662 |
| 31 | O | 0.1056 | 0.2652 | 0.8909 |
| 32 | O | 0.9920 | 0.2624 | 0.3807 |
| 33 | O | 0.3884 | 0.7392 | 0.6313 |
| 34 | O | 0.7333 | 0.9156 | 0.6093 |
| 35 | O | 0.2570 | 0.0643 | 0.6369 |
| 36 | O | 0.1207 | 0.1239 | 0.0675 |
| 37 | Si | 0.5225 | 0.7080 | 0.9491 |
| 38 | Si | 0.8684 | 0.7140 | 0.9553 |
| 39 | Si | 0.7463 | 0.9864 | 0.9785 |
| 40 | Si | 0.2504 | 0.0095 | 0.0158 |
| 41 | Si | 0.9759 | 0.3010 | 0.5349 |
| 42 | Si | 0.6355 | 0.2894 | 0.5246 |
| 43 | Si | 0.0246 | 0.7009 | 0.4657 |
| 44 | Si | 0.3659 | 0.7138 | 0.4784 |
| 45 | Si | 0.2434 | 0.9836 | 0.4846 |
| 46 | Si | 0.7550 | 0.0217 | 0.5198 |
| 47 | Si | 0.4784 | 0.2876 | 0.0424 |
| 48 | Si | 0.1338 | 0.2859 | 0.0423 |
| 49 | Sr | 0.0086 | 0.0021 | 0.7504 |
| 50 | Sr | 0.9944 | 0.9985 | 0.2489 |
| 51 | Sr | 0.4890 | 0.0028 | 0.7509 |
| 52 | Sr | 0.3214 | 0.3421 | 0.7586 |
| 53 | Cd | 0.1779 | 0.6720 | 0.7385 |
| 54 | Cd | 0.8283 | 0.3424 | 0.2667 |
| 55 | Pb | 0.3079 | 0.3422 | 0.4128 |
| 56 | Pb | 0.1858 | 0.6567 | 0.0673 |
| 57 | Pb | 0.8192 | 0.3460 | 0.9338 |
| 58 | Pb | 0.6851 | 0.6576 | 0.5883 |
| 59 | Pb | 0.5286 | 0.0039 | 0.2475 |
| 60 | Pb | 0.6748 | 0.6572 | 0.2363 |

It was repeated 2×2×2 times, which gives 480 atoms and a box 16.5 Å wide at its narrowest. The time step was 2 fs, set by the lightest atom.

#### Heating until it flows

Three independent runs began at 100 K and were heated at 20 K/ps at zero pressure, with the cell free to change size and shape. The first run's table has every element. Each row is a mean over 2 ps. An element's order is the projection of its 20 strongest Bragg amplitudes on those of the crystal at rest, Re Σ F(hkl) F₀(hkl)* / Σ |F₀(hkl)|². Vibration lowers it gently, and melting takes it to 0. Its move is the mean squared shift, in Å², of its atoms' mean positions since two rows before. The order counts as lost from where its mean over the atoms stays under 0.25, which sliding layers or turning groups can bring about too. The box flows from where every element's move stays over 1.5 Å².

| T (K) | Enthalpy (meV/atom) | V (Å³/atom) | O order | Si order | Sr order | Cd order | Pb order | Mean order | O move | Si move | Sr move | Cd move | Pb move |
| --- | --- | --- | --- | --- | --- | --- | --- | --- | --- | --- | --- | --- | --- |
| 120 | 0.0 | 13.832 | 0.99 | 0.99 | 0.99 | 0.99 | 0.99 | 0.99 | 0.00 | 0.00 | 0.00 | 0.00 | 0.00 |
| 160 | 9.0 | 13.853 | 0.98 | 0.99 | 0.99 | 0.99 | 0.99 | 0.99 | 0.00 | 0.00 | 0.00 | 0.00 | 0.00 |
| 200 | 20.0 | 13.858 | 0.98 | 0.99 | 0.99 | 0.99 | 0.99 | 0.98 | 0.00 | 0.00 | 0.00 | 0.00 | 0.00 |
| 240 | 30.7 | 13.882 | 0.97 | 0.99 | 0.99 | 0.99 | 0.98 | 0.98 | 0.00 | 0.00 | 0.00 | 0.00 | 0.00 |
| 280 | 41.7 | 13.865 | 0.97 | 0.98 | 0.98 | 0.99 | 0.98 | 0.97 | 0.00 | 0.00 | 0.00 | 0.00 | 0.00 |
| 320 | 52.2 | 13.917 | 0.96 | 0.98 | 0.98 | 0.99 | 0.98 | 0.97 | 0.00 | 0.00 | 0.00 | 0.00 | 0.00 |
| 360 | 62.1 | 13.935 | 0.96 | 0.98 | 0.98 | 0.98 | 0.98 | 0.97 | 0.00 | 0.00 | 0.00 | 0.00 | 0.00 |
| 400 | 70.7 | 13.924 | 0.95 | 0.98 | 0.98 | 0.98 | 0.97 | 0.96 | 0.00 | 0.00 | 0.00 | 0.00 | 0.00 |
| 440 | 82.3 | 13.934 | 0.94 | 0.98 | 0.98 | 0.98 | 0.97 | 0.96 | 0.00 | 0.00 | 0.00 | 0.00 | 0.00 |
| 480 | 93.3 | 13.967 | 0.94 | 0.98 | 0.97 | 0.98 | 0.97 | 0.95 | 0.00 | 0.00 | 0.00 | 0.00 | 0.00 |
| 520 | 102.0 | 14.016 | 0.94 | 0.97 | 0.97 | 0.98 | 0.96 | 0.95 | 0.00 | 0.00 | 0.00 | 0.00 | 0.00 |
| 560 | 116.3 | 14.005 | 0.93 | 0.97 | 0.97 | 0.98 | 0.96 | 0.95 | 0.00 | 0.00 | 0.00 | 0.00 | 0.00 |
| 600 | 124.0 | 13.985 | 0.93 | 0.97 | 0.97 | 0.98 | 0.96 | 0.95 | 0.00 | 0.00 | 0.00 | 0.00 | 0.00 |
| 640 | 140.1 | 14.097 | 0.92 | 0.97 | 0.96 | 0.97 | 0.95 | 0.93 | 0.00 | 0.00 | 0.00 | 0.00 | 0.00 |
| 680 | 152.1 | 14.101 | 0.91 | 0.97 | 0.96 | 0.97 | 0.95 | 0.93 | 0.00 | 0.00 | 0.00 | 0.00 | 0.00 |
| 720 | 158.4 | 14.075 | 0.90 | 0.96 | 0.96 | 0.96 | 0.94 | 0.92 | 0.00 | 0.00 | 0.00 | 0.00 | 0.00 |
| 760 | 169.8 | 14.065 | 0.90 | 0.96 | 0.96 | 0.96 | 0.94 | 0.92 | 0.00 | 0.00 | 0.00 | 0.00 | 0.00 |
| 800 | 174.1 | 14.100 | 0.90 | 0.96 | 0.96 | 0.96 | 0.94 | 0.92 | 0.00 | 0.00 | 0.00 | 0.00 | 0.00 |
| 840 | 182.8 | 14.090 | 0.89 | 0.96 | 0.95 | 0.97 | 0.94 | 0.92 | 0.00 | 0.00 | 0.00 | 0.00 | 0.00 |
| 880 | 205.1 | 14.134 | 0.88 | 0.95 | 0.95 | 0.96 | 0.92 | 0.90 | 0.00 | 0.00 | 0.00 | 0.00 | 0.00 |
| 920 | 207.9 | 14.197 | 0.87 | 0.95 | 0.94 | 0.95 | 0.92 | 0.90 | 0.00 | 0.00 | 0.00 | 0.00 | 0.00 |
| 960 | 221.3 | 14.123 | 0.87 | 0.95 | 0.94 | 0.96 | 0.91 | 0.90 | 0.00 | 0.00 | 0.00 | 0.01 | 0.01 |
| 1000 | 231.9 | 14.218 | 0.86 | 0.94 | 0.94 | 0.95 | 0.91 | 0.89 | 0.00 | 0.00 | 0.00 | 0.00 | 0.00 |
| 1040 | 243.9 | 14.204 | 0.84 | 0.94 | 0.93 | 0.94 | 0.91 | 0.88 | 0.00 | 0.00 | 0.00 | 0.01 | 0.01 |
| 1080 | 257.8 | 14.250 | 0.85 | 0.94 | 0.93 | 0.95 | 0.90 | 0.88 | 0.00 | 0.00 | 0.00 | 0.01 | 0.01 |
| 1120 | 262.7 | 14.235 | 0.84 | 0.94 | 0.94 | 0.95 | 0.90 | 0.88 | 0.00 | 0.00 | 0.00 | 0.01 | 0.01 |
| 1160 | 279.2 | 14.248 | 0.84 | 0.93 | 0.93 | 0.94 | 0.90 | 0.87 | 0.00 | 0.00 | 0.00 | 0.01 | 0.01 |
| 1200 | 282.7 | 14.244 | 0.85 | 0.94 | 0.93 | 0.95 | 0.90 | 0.88 | 0.00 | 0.00 | 0.00 | 0.01 | 0.01 |
| 1240 | 298.2 | 14.199 | 0.83 | 0.93 | 0.92 | 0.94 | 0.89 | 0.87 | 0.00 | 0.00 | 0.00 | 0.01 | 0.01 |
| 1280 | 313.2 | 14.324 | 0.82 | 0.93 | 0.92 | 0.92 | 0.88 | 0.86 | 0.01 | 0.00 | 0.00 | 0.01 | 0.01 |
| 1320 | 321.1 | 14.282 | 0.82 | 0.92 | 0.91 | 0.94 | 0.89 | 0.85 | 0.00 | 0.00 | 0.00 | 0.01 | 0.01 |
| 1360 | 335.9 | 14.394 | 0.81 | 0.92 | 0.92 | 0.93 | 0.89 | 0.85 | 0.01 | 0.01 | 0.01 | 0.02 | 0.01 |
| 1400 | 351.8 | 14.332 | 0.79 | 0.92 | 0.92 | 0.94 | 0.86 | 0.84 | 0.01 | 0.00 | 0.00 | 0.01 | 0.01 |
| 1440 | 364.6 | 14.421 | 0.79 | 0.91 | 0.90 | 0.93 | 0.88 | 0.83 | 0.01 | 0.00 | 0.00 | 0.02 | 0.01 |
| 1480 | 370.4 | 14.399 | 0.79 | 0.92 | 0.90 | 0.93 | 0.87 | 0.83 | 0.01 | 0.01 | 0.00 | 0.01 | 0.01 |
| 1520 | 376.0 | 14.490 | 0.77 | 0.91 | 0.90 | 0.93 | 0.85 | 0.82 | 0.01 | 0.00 | 0.01 | 0.01 | 0.02 |
| 1560 | 396.8 | 14.482 | 0.73 | 0.90 | 0.89 | 0.92 | 0.83 | 0.79 | 0.01 | 0.01 | 0.01 | 0.02 | 0.02 |
| 1600 | 402.5 | 14.477 | 0.74 | 0.89 | 0.88 | 0.90 | 0.81 | 0.79 | 0.01 | 0.01 | 0.01 | 0.02 | 0.02 |
| 1640 | 400.8 | 14.483 | 0.76 | 0.90 | 0.90 | 0.91 | 0.84 | 0.81 | 0.01 | 0.01 | 0.01 | 0.01 | 0.02 |
| 1680 | 429.3 | 14.530 | 0.76 | 0.90 | 0.89 | 0.92 | 0.82 | 0.81 | 0.02 | 0.01 | 0.01 | 0.03 | 0.02 |
| 1720 | 427.0 | 14.446 | 0.74 | 0.89 | 0.89 | 0.91 | 0.82 | 0.79 | 0.02 | 0.01 | 0.01 | 0.02 | 0.03 |
| 1760 | 445.7 | 14.546 | 0.73 | 0.88 | 0.88 | 0.90 | 0.81 | 0.78 | 0.02 | 0.01 | 0.01 | 0.02 | 0.03 |
| 1800 | 461.9 | 14.598 | 0.71 | 0.88 | 0.88 | 0.89 | 0.81 | 0.77 | 0.02 | 0.01 | 0.01 | 0.02 | 0.02 |
| 1840 | 481.3 | 14.643 | 0.67 | 0.86 | 0.85 | 0.88 | 0.77 | 0.74 | 0.02 | 0.01 | 0.01 | 0.02 | 0.03 |
| 1880 | 484.3 | 14.526 | 0.67 | 0.86 | 0.87 | 0.89 | 0.79 | 0.74 | 0.11 | 0.02 | 0.01 | 0.03 | 0.04 |
| 1920 | 490.9 | 14.687 | 0.68 | 0.86 | 0.86 | 0.89 | 0.79 | 0.74 | 0.10 | 0.03 | 0.01 | 0.03 | 0.04 |
| 1960 | 524.7 | 14.797 | 0.60 | 0.84 | 0.83 | 0.85 | 0.73 | 0.68 | 0.24 | 0.07 | 0.02 | 0.04 | 0.07 |
| 2000 | 526.6 | 14.694 | 0.63 | 0.84 | 0.84 | 0.87 | 0.76 | 0.70 | 0.24 | 0.06 | 0.01 | 0.05 | 0.04 |
| 2040 | 536.6 | 14.781 | 0.58 | 0.82 | 0.84 | 0.82 | 0.72 | 0.67 | 0.15 | 0.04 | 0.02 | 0.05 | 0.06 |
| 2080 | 576.2 | 14.908 | 0.55 | 0.80 | 0.82 | 0.82 | 0.69 | 0.64 | 0.17 | 0.05 | 0.02 | 0.08 | 0.07 |
| 2120 | 565.3 | 15.043 | 0.55 | 0.80 | 0.82 | 0.79 | 0.71 | 0.64 | 0.33 | 0.09 | 0.04 | 0.12 | 0.08 |
| 2160 | 582.8 | 15.097 | 0.51 | 0.76 | 0.82 | 0.78 | 0.71 | 0.61 | 0.37 | 0.09 | 0.03 | 0.16 | 0.10 |
| 2200 | 588.2 | 15.173 | 0.51 | 0.76 | 0.79 | 0.79 | 0.71 | 0.61 | 0.61 | 0.18 | 0.03 | 0.16 | 0.11 |
| 2240 | 585.2 | 14.941 | 0.51 | 0.76 | 0.81 | 0.81 | 0.75 | 0.61 | 0.44 | 0.13 | 0.04 | 0.12 | 0.08 |
| 2280 | 620.7 | 15.066 | 0.47 | 0.74 | 0.80 | 0.79 | 0.68 | 0.58 | 0.27 | 0.11 | 0.05 | 0.14 | 0.12 |
| 2320 | 637.7 | 15.045 | 0.48 | 0.73 | 0.78 | 0.80 | 0.69 | 0.58 | 0.27 | 0.08 | 0.03 | 0.12 | 0.06 |
| 2360 | 672.8 | 15.251 | 0.44 | 0.69 | 0.78 | 0.79 | 0.68 | 0.55 | 0.48 | 0.16 | 0.06 | 0.12 | 0.12 |
| 2400 | 659.1 | 15.267 | 0.43 | 0.67 | 0.76 | 0.81 | 0.66 | 0.53 | 0.66 | 0.21 | 0.06 | 0.13 | 0.17 |
| 2440 | 680.8 | 15.411 | 0.39 | 0.66 | 0.75 | 0.79 | 0.68 | 0.51 | 0.82 | 0.29 | 0.07 | 0.15 | 0.17 |
| 2480 | 695.7 | 15.733 | 0.38 | 0.65 | 0.70 | 0.64 | 0.59 | 0.48 | 0.59 | 0.20 | 0.26 | 1.78 | 0.42 |
| 2520 | 735.6 | 16.160 | 0.29 | 0.55 | 0.54 | 0.52 | 0.48 | 0.38 | 0.80 | 0.43 | 1.39 | 4.66 | 1.46 |
| 2560 | 774.2 | 16.102 | 0.23 | 0.46 | 0.53 | 0.53 | 0.48 | 0.33 | 1.05 | 0.49 | 1.29 | 2.73 | 1.08 |
| 2600 | 786.0 | 16.447 | 0.19 | 0.43 | 0.54 | 0.49 | 0.41 | 0.29 | 1.75 | 0.72 | 1.31 | 2.17 | 2.08 |
| 2640 | 816.4 | 16.865 | 0.10 | 0.27 | 0.35 | 0.28 | 0.26 | 0.17 | 3.08 | 1.70 | 2.23 | 5.12 | 3.35 |
| 2680 | 833.6 | 17.273 | 0.07 | 0.18 | 0.25 | 0.16 | 0.15 | 0.12 | 3.13 | 2.10 | 3.03 | 4.19 | 3.36 |
| 2720 | 857.2 | 17.582 | 0.00 | 0.09 | 0.09 | 0.10 | 0.07 | 0.04 | 4.39 | 2.87 | 4.39 | 5.68 | 8.85 |
| 2760 | 903.1 | 17.702 | 0.01 | 0.05 | 0.01 | 0.09 | 0.03 | 0.02 | 6.72 | 4.83 | 9.01 | 7.70 | 13.74 |
| 2800 | 910.2 | 17.773 | -0.01 | 0.01 | -0.01 | -0.02 | -0.02 | -0.01 | 7.51 | 4.84 | 10.14 | 10.34 | 9.35 |
| 2840 | 905.2 | 17.960 | 0.00 | 0.01 | 0.03 | -0.04 | 0.01 | 0.00 | 7.97 | 5.51 | 7.28 | 12.04 | 9.47 |

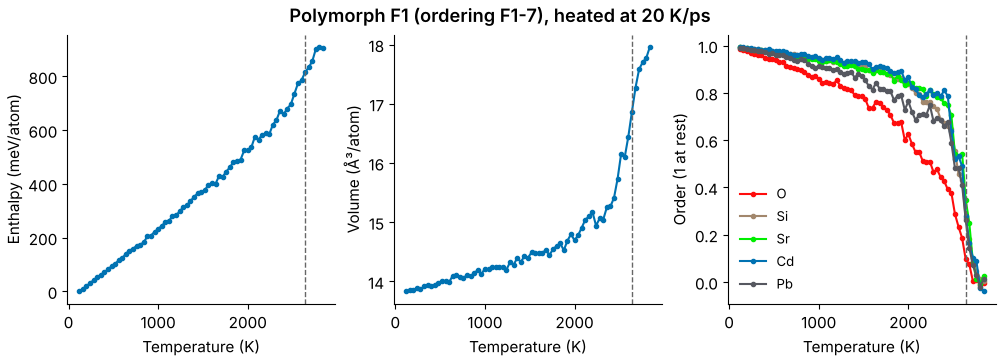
The enthalpy (from the first point), volume and each element's order as polymorph F1 (ordering F1-7) is heated at 20 K/ps in the learned potential. The dashed line, at 2640 K, is where the order's mean over the atoms falls under 0.25 for good.

Heated at 20 K/ps, the crystal lost its order at about 2640 K and flowed from there. A perfect crystal with no surface superheats at this rate, so it would melt below where it flowed.

Another run, with the order's mean over the atoms, and the least move among the elements:

| T (K) | Enthalpy (meV/atom) | V (Å³/atom) | Mean order | Move |
| --- | --- | --- | --- | --- |
| 120 | 0.0 | 13.794 | 0.99 | 0.00 |
| 160 | 11.1 | 13.850 | 0.99 | 0.00 |
| 200 | 21.6 | 13.885 | 0.98 | 0.00 |
| 240 | 32.8 | 13.856 | 0.98 | 0.00 |
| 280 | 42.3 | 13.869 | 0.97 | 0.00 |
| 320 | 53.0 | 13.899 | 0.97 | 0.00 |
| 360 | 62.5 | 13.926 | 0.97 | 0.00 |
| 400 | 71.9 | 13.921 | 0.96 | 0.00 |
| 440 | 83.5 | 13.944 | 0.95 | 0.00 |
| 480 | 94.7 | 13.997 | 0.95 | 0.00 |
| 520 | 108.0 | 14.005 | 0.95 | 0.00 |
| 560 | 115.7 | 13.996 | 0.95 | 0.00 |
| 600 | 128.6 | 14.022 | 0.94 | 0.00 |
| 640 | 138.9 | 14.022 | 0.93 | 0.00 |
| 680 | 149.2 | 14.060 | 0.93 | 0.00 |
| 720 | 164.0 | 14.044 | 0.93 | 0.00 |
| 760 | 172.5 | 14.064 | 0.92 | 0.00 |
| 800 | 177.6 | 14.116 | 0.91 | 0.00 |
| 840 | 196.2 | 14.173 | 0.90 | 0.00 |
| 880 | 205.5 | 14.083 | 0.89 | 0.00 |
| 920 | 214.9 | 14.215 | 0.90 | 0.00 |
| 960 | 229.1 | 14.288 | 0.89 | 0.00 |
| 1000 | 245.4 | 14.239 | 0.89 | 0.00 |
| 1040 | 246.8 | 14.260 | 0.88 | 0.00 |
| 1080 | 258.1 | 14.213 | 0.89 | 0.00 |
| 1120 | 265.1 | 14.186 | 0.89 | 0.00 |
| 1160 | 273.7 | 14.279 | 0.88 | 0.00 |
| 1200 | 286.5 | 14.293 | 0.87 | 0.00 |
| 1240 | 298.1 | 14.330 | 0.85 | 0.00 |
| 1280 | 305.4 | 14.274 | 0.85 | 0.00 |
| 1320 | 320.4 | 14.367 | 0.86 | 0.00 |
| 1360 | 327.2 | 14.338 | 0.86 | 0.00 |
| 1400 | 349.4 | 14.390 | 0.85 | 0.01 |
| 1440 | 354.6 | 14.415 | 0.83 | 0.00 |
| 1480 | 368.1 | 14.468 | 0.82 | 0.01 |
| 1520 | 388.7 | 14.517 | 0.80 | 0.01 |
| 1560 | 387.3 | 14.490 | 0.83 | 0.01 |
| 1600 | 402.1 | 14.376 | 0.82 | 0.01 |
| 1640 | 418.7 | 14.487 | 0.78 | 0.01 |
| 1680 | 434.6 | 14.524 | 0.74 | 0.01 |
| 1720 | 441.6 | 14.521 | 0.76 | 0.01 |
| 1760 | 441.4 | 14.576 | 0.77 | 0.02 |
| 1800 | 469.8 | 14.610 | 0.74 | 0.02 |
| 1840 | 477.6 | 14.525 | 0.73 | 0.02 |
| 1880 | 494.2 | 14.817 | 0.67 | 0.02 |
| 1920 | 509.6 | 14.745 | 0.69 | 0.02 |
| 1960 | 521.6 | 14.843 | 0.66 | 0.02 |
| 2000 | 531.1 | 14.774 | 0.69 | 0.02 |
| 2040 | 541.9 | 14.859 | 0.68 | 0.03 |
| 2080 | 534.0 | 14.789 | 0.67 | 0.03 |
| 2120 | 575.1 | 14.942 | 0.68 | 0.02 |
| 2160 | 583.4 | 15.009 | 0.66 | 0.03 |
| 2200 | 599.0 | 15.039 | 0.61 | 0.04 |
| 2240 | 605.1 | 15.012 | 0.61 | 0.05 |
| 2280 | 623.1 | 15.057 | 0.63 | 0.03 |
| 2320 | 645.9 | 15.457 | 0.56 | 0.08 |
| 2360 | 678.9 | 15.325 | 0.49 | 0.09 |
| 2400 | 687.5 | 15.392 | 0.45 | 0.41 |
| 2440 | 725.8 | 15.957 | 0.41 | 0.30 |
| 2480 | 721.5 | 16.027 | 0.39 | 0.41 |
| 2520 | 763.7 | 16.218 | 0.29 | 0.67 |
| 2560 | 789.1 | 16.647 | 0.19 | 1.36 |
| 2600 | 827.5 | 17.057 | 0.10 | 2.32 |
| 2640 | 839.9 | 17.376 | 0.06 | 2.27 |
| 2680 | 837.8 | 17.307 | 0.04 | 2.14 |
| 2720 | 868.8 | 17.264 | 0.01 | 3.18 |
| 2760 | 875.3 | 17.506 | 0.01 | 2.87 |

Another run, with the order's mean over the atoms, and the least move among the elements:

| T (K) | Enthalpy (meV/atom) | V (Å³/atom) | Mean order | Move |
| --- | --- | --- | --- | --- |
| 120 | 0.0 | 13.830 | 0.99 | 0.00 |
| 160 | 10.0 | 13.850 | 0.99 | 0.00 |
| 200 | 21.5 | 13.861 | 0.98 | 0.00 |
| 240 | 30.3 | 13.876 | 0.98 | 0.00 |
| 280 | 41.1 | 13.918 | 0.97 | 0.00 |
| 320 | 51.8 | 13.905 | 0.97 | 0.00 |
| 360 | 64.4 | 13.940 | 0.96 | 0.00 |
| 400 | 76.4 | 13.959 | 0.96 | 0.00 |
| 440 | 82.1 | 13.954 | 0.96 | 0.00 |
| 480 | 94.8 | 14.006 | 0.95 | 0.00 |
| 520 | 104.7 | 13.984 | 0.94 | 0.00 |
| 560 | 116.0 | 13.985 | 0.94 | 0.00 |
| 600 | 129.9 | 14.087 | 0.93 | 0.00 |
| 640 | 134.9 | 14.103 | 0.93 | 0.00 |
| 680 | 147.0 | 14.077 | 0.93 | 0.00 |
| 720 | 155.8 | 14.041 | 0.93 | 0.00 |
| 760 | 168.7 | 14.107 | 0.92 | 0.00 |
| 800 | 176.0 | 14.147 | 0.92 | 0.00 |
| 840 | 185.7 | 14.198 | 0.91 | 0.00 |
| 880 | 208.7 | 14.120 | 0.90 | 0.00 |
| 920 | 212.7 | 14.141 | 0.90 | 0.00 |
| 960 | 228.7 | 14.144 | 0.89 | 0.00 |
| 1000 | 225.1 | 14.190 | 0.90 | 0.00 |
| 1040 | 239.4 | 14.226 | 0.89 | 0.00 |
| 1080 | 254.8 | 14.212 | 0.89 | 0.00 |
| 1120 | 264.5 | 14.241 | 0.88 | 0.00 |
| 1160 | 282.6 | 14.298 | 0.87 | 0.00 |
| 1200 | 285.0 | 14.417 | 0.86 | 0.00 |
| 1240 | 309.3 | 14.405 | 0.84 | 0.00 |
| 1280 | 319.5 | 14.385 | 0.84 | 0.01 |
| 1320 | 326.8 | 14.396 | 0.84 | 0.00 |
| 1360 | 336.2 | 14.480 | 0.83 | 0.01 |
| 1400 | 348.7 | 14.404 | 0.83 | 0.00 |
| 1440 | 358.9 | 14.446 | 0.83 | 0.01 |
| 1480 | 368.8 | 14.281 | 0.83 | 0.00 |
| 1520 | 380.8 | 14.483 | 0.82 | 0.01 |
| 1560 | 385.8 | 14.513 | 0.80 | 0.01 |
| 1600 | 398.5 | 14.542 | 0.78 | 0.01 |
| 1640 | 416.4 | 14.556 | 0.77 | 0.01 |
| 1680 | 419.3 | 14.510 | 0.78 | 0.01 |
| 1720 | 432.5 | 14.554 | 0.76 | 0.01 |
| 1760 | 466.3 | 14.626 | 0.74 | 0.01 |
| 1800 | 481.8 | 14.641 | 0.75 | 0.01 |
| 1840 | 480.5 | 14.648 | 0.75 | 0.01 |
| 1880 | 492.9 | 14.663 | 0.71 | 0.01 |
| 1920 | 505.5 | 14.694 | 0.70 | 0.02 |
| 1960 | 516.3 | 14.795 | 0.67 | 0.02 |
| 2000 | 531.1 | 14.755 | 0.67 | 0.02 |
| 2040 | 541.6 | 14.914 | 0.66 | 0.03 |
| 2080 | 539.7 | 14.871 | 0.67 | 0.02 |
| 2120 | 566.8 | 14.950 | 0.66 | 0.03 |
| 2160 | 574.1 | 14.866 | 0.69 | 0.02 |
| 2200 | 588.4 | 15.075 | 0.67 | 0.03 |
| 2240 | 606.9 | 15.086 | 0.63 | 0.03 |
| 2280 | 628.2 | 15.163 | 0.58 | 0.03 |
| 2320 | 613.9 | 15.049 | 0.60 | 0.07 |
| 2360 | 649.0 | 15.176 | 0.57 | 0.08 |
| 2400 | 654.0 | 15.131 | 0.54 | 0.06 |
| 2440 | 680.0 | 15.715 | 0.47 | 0.09 |
| 2480 | 711.8 | 15.786 | 0.43 | 0.12 |
| 2520 | 732.5 | 16.098 | 0.40 | 0.16 |
| 2560 | 766.7 | 16.135 | 0.37 | 0.16 |
| 2600 | 782.5 | 16.461 | 0.27 | 0.44 |
| 2640 | 846.2 | 17.303 | 0.14 | 1.22 |
| 2680 | 865.2 | 17.453 | 0.06 | 2.09 |
| 2720 | 883.8 | 17.369 | 0.04 | 2.39 |
| 2760 | 864.8 | 17.335 | 0.03 | 3.45 |
| 2800 | 876.6 | 17.322 | 0.02 | 3.37 |
| 2840 | 912.3 | 17.770 | 0.02 | 3.12 |

Read in the same way, the runs give:

| Run | Order lost (K) | Flows (K) |
| --- | --- | --- |
| 1 | 2640 | 2640 |
| 2 | 2560 | 2600 |
| 3 | 2640 | 2680 |

Over 3 independent heating runs the order was lost at 2613 ± 27 K. That error is the runs' scatter, and leaves out the potential's own. It is the standard error of the mean, or half the step between rows if that is larger.

#### The crystal beside its own melt

A second copy of the box was melted, and cooled to 1880 K. That melt and the crystal were each followed there for 8 ps at zero pressure. The enthalpy is from the crystal at rest. Errors are from five blocks, and are doubled, since blocks so short are correlated.

|  | Enthalpy (meV/atom) | V (Å³/atom) |
| --- | --- | --- |
| Crystal | 516.7 ± 10.8 | 14.691 ± 0.040 |
| Melt | 642.8 ± 8.4 | 16.946 ± 0.149 |

So the heat of melting at that temperature is 642.8 − 516.7 = 126 ± 14 meV per atom, and the volume changes by 16.946/14.691 − 1 = 15%. A melt that is thick at that temperature may not have had time to settle, which those errors leave out.

A surface takes away the barrier to melting, so such a melt was stacked on a slab of the crystal 42.1 Å thick, cut across the c axis where that leaves the least dipole. That gave 1440 atoms, 67.5 Å long, with two interfaces of 331 Å². Copies settled for 4 ps at each temperature and then ran for 40 ps at zero pressure. Melting takes up heat and freezing gives it out, so the enthalpy shows which side grows. The table has it in meV per atom, from the mean of each run's first three values.

| Time (ps) | 1500 K | 1690 K | 1880 K | 2060 K | 2250 K | 2440 K |
| --- | --- | --- | --- | --- | --- | --- |
| 1 | 1.7 | 2.7 | -4.4 | 1.7 | 0.7 | -2.0 |
| 3 | 3.3 | -1.7 | 6.5 | -3.2 | -3.1 | -2.5 |
| 5 | -5.0 | -1.0 | -2.0 | 1.5 | 2.4 | 4.5 |
| 7 | -4.3 | -8.6 | -2.0 | 9.7 | 13.2 | 16.5 |
| 9 | -0.2 | -8.0 | 0.5 | 4.8 | 13.8 | 33.1 |
| 11 | 0.0 | 1.4 | -1.8 | -11.7 | 5.8 | 33.5 |
| 13 | 3.9 | -8.1 | 0.9 | -14.4 | 2.6 | 30.3 |
| 15 | 2.8 | -7.6 | 2.7 | -13.0 | 4.4 | 43.7 |
| 17 | -8.6 | -11.5 | -1.8 | -12.7 | 20.1 | 20.9 |
| 19 | -8.0 | -8.5 | -0.1 | -6.2 | -0.8 | 13.8 |
| 21 | -7.0 | -14.7 | 0.1 | -9.7 | -5.1 | 31.9 |
| 23 | -6.7 | -16.0 | 0.4 | 2.3 | 7.2 | 26.2 |
| 25 | -13.1 | -12.5 | 8.0 | -1.5 | 1.8 | 29.3 |
| 27 | -7.0 | -8.0 | -0.3 | -3.4 | 19.2 | 32.5 |
| 29 | -6.2 | -7.1 | -3.4 | -0.1 | 15.5 | 36.1 |
| 31 | -2.9 | -22.1 | -1.5 | 0.9 | 17.8 | 41.7 |
| 33 | -5.2 | -13.0 | -12.4 | 4.1 | 3.4 | 36.1 |
| 35 | -4.9 | -17.4 | -7.0 | 2.2 | 10.7 | 36.0 |
| 37 | -12.6 | -6.1 | 5.8 | 1.5 | 25.8 | 34.9 |
| 39 | -6.5 | -10.0 | 7.1 | 2.4 | 15.3 | 40.8 |

The mean of the last three values, over the heat of melting of 126 meV per atom, is the run's rise, which is about the share of the box that melted between those times. It misses what melted sooner, so it can be small in a hot run whose slab has gone. Its error is from the scatter between successive values, taken 1.6 times since they are correlated. The table also gives the share of each element's atoms in the slab that ended within 1.5 Å of where they began, and the share of the melt's atoms within 0.7 Å of the crystal's lattice, carried on beyond its faces, at the start and at the end. A run melts if its rise is over 6% and over twice its error. If instead no element kept 30% of its places, its slab counts as gone, by melting while it settled, provided that a colder run melted. Otherwise it has only left its places, as sliding would do too. It grows if half the melt ends on the lattice, or if the enthalpy fell by 6% and the share on the lattice rose by 10 points, since a cold melt also gives out heat by relaxing.

| T (K) | Rise (%) | O kept (%) | Si kept (%) | Sr kept (%) | Cd kept (%) | Pb kept (%) | Melt on the lattice (%) | Verdict |
| --- | --- | --- | --- | --- | --- | --- | --- | --- |
| 1500 | -6 ± 3 | 90 | 93 | 98 | 88 | 89 | 3 to 6 | steady |
| 1690 | -9 ± 5 | 87 | 92 | 91 | 88 | 89 | 3 to 6 | steady |
| 1880 | 2 ± 4 | 77 | 88 | 80 | 81 | 76 | 2 to 3 | steady |
| 2060 | 2 ± 4 | 72 | 85 | 88 | 84 | 82 | 4 to 4 | steady |
| 2250 | 14 ± 8 | 40 | 49 | 45 | 38 | 34 | 4 to 5 | steady |
| 2440 | 30 ± 7 | 6 | 7 | 0 | 0 | 0 | 2 to 2 | melts |

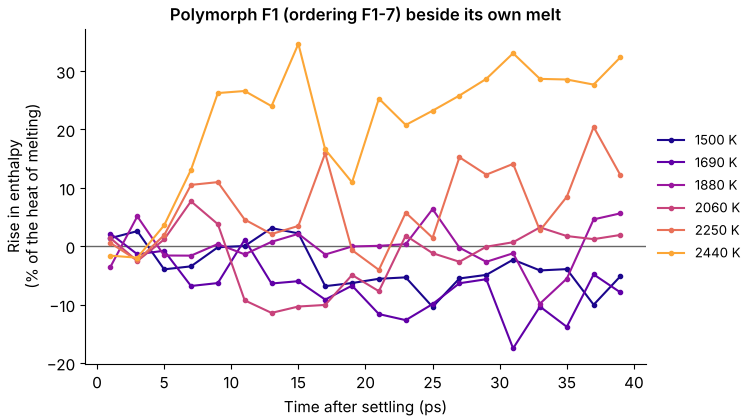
The enthalpy of a box of polymorph F1 (ordering F1-7) and its melt against time, at 6 temperatures, from each run's start and as a share of the heat of melting. A rising line is melting, and a falling one is growth or a relaxing melt. A level line is a slab that neither melts nor grows, or one that has already gone.

Beside its own melt it melted from 2440 K, and at 2250 K did not clearly melt in 40 ps. It was never seen to grow, so the melting point may be well below 2440 K, and below runs in which the slab stood. A complex crystal grows far more slowly than it melts, and a slab this thin can melt a little below the bulk. This is melting to a liquid of the same composition, and a real sample may first split into other compounds, which takes longer than any of these runs.

#### Runs at fixed temperatures

Independent runs began from the crystal at rest. Each settled for 10 ps and was measured for 20 ps at zero pressure, and then ran for 20 ps in its mean cell with a weak thermostat, so that the vibrations are undisturbed. The temperatures were chosen from the runs above. The enthalpy is measured from the crystal at rest, and errors are from five blocks.

| T set (K) | T found (K) | Enthalpy (meV/atom) | V (Å³/atom) | a (Å) | b (Å) | c (Å) | α (°) | β (°) | γ (°) |
| --- | --- | --- | --- | --- | --- | --- | --- | --- | --- |
| 300 | 304 | 79.6 ± 0.7 | 13.908 ± 0.009 | 8.457 ± 0.003 | 9.681 ± 0.003 | 10.884 ± 0.008 | 107.45 ± 0.08 | 90.13 ± 0.05 | 100.44 ± 0.11 |
| 750 | 742 | 196.5 ± 1.3 | 14.101 ± 0.017 | 8.491 ± 0.006 | 9.726 ± 0.016 | 10.939 ± 0.011 | 107.31 ± 0.11 | 90.24 ± 0.09 | 100.58 ± 0.12 |
| 1200 | 1190 | 319.7 ± 1.2 | 14.309 ± 0.024 | 8.551 ± 0.008 | 9.778 ± 0.011 | 10.934 ± 0.025 | 106.53 ± 0.30 | 90.27 ± 0.16 | 100.98 ± 0.13 |
| 1625 | 1635 | 450.3 ± 2.9 | 14.556 ± 0.015 | 8.643 ± 0.013 | 9.819 ± 0.013 | 10.965 ± 0.007 | 106.11 ± 0.26 | 90.46 ± 0.08 | 101.65 ± 0.16 |
| 2075 | 2068 | 588.8 ± 4.4 | 14.919 ± 0.038 | 8.709 ± 0.033 | 9.898 ± 0.010 | 11.111 ± 0.023 | 106.35 ± 0.29 | 91.67 ± 0.21 | 101.88 ± 0.21 |

A run that is still changing shows a drift. These are successive tenths of each measured stretch, as the enthalpy in meV per atom and V in Å³ per atom.

| Tenth | 300 K | 750 K | 1200 K | 1625 K | 2075 K |
| --- | --- | --- | --- | --- | --- |
| 1 | 79.7, 13.905 | 200.4, 14.155 | 328.8, 14.332 | 440.1, 14.554 | 596.3, 14.837 |
| 2 | 81.4, 13.884 | 197.1, 14.115 | 315.4, 14.176 | 440.4, 14.479 | 600.3, 15.020 |
| 3 | 82.1, 13.905 | 200.4, 14.117 | 320.1, 14.313 | 459.4, 14.589 | 575.0, 14.866 |
| 4 | 81.8, 13.937 | 198.4, 14.102 | 311.3, 14.305 | 454.8, 14.627 | 584.7, 15.039 |
| 5 | 79.0, 13.929 | 191.7, 14.060 | 315.3, 14.370 | 460.1, 14.601 | 593.9, 15.140 |
| 6 | 76.6, 13.903 | 195.5, 14.034 | 321.8, 14.376 | 448.2, 14.520 | 579.8, 14.897 |
| 7 | 77.9, 13.868 | 196.1, 14.139 | 322.0, 14.258 | 457.8, 14.533 | 608.9, 14.997 |
| 8 | 79.9, 13.893 | 190.0, 14.127 | 317.9, 14.258 | 446.9, 14.581 | 590.6, 14.821 |
| 9 | 79.9, 13.935 | 194.9, 14.087 | 323.5, 14.371 | 446.0, 14.609 | 587.9, 14.757 |
| 10 | 77.9, 13.921 | 200.9, 14.078 | 321.0, 14.327 | 449.3, 14.462 | 570.4, 14.812 |

Straight lines were put through the runs at 300, 750, 1200 and 1625 K. They take the two coldest runs, and further ones for as long as the framework stands, no element diffuses and the relaxed frame stays within 3 meV per atom of the coldest's (below). A line's slope is Σ (T − T̄) y / Σ (T − T̄)², where T is the temperature found and Σ (T − T̄)² = 986145 K². With y = ln V, the volume's expansion is 33.555/986145 = 34 ± 1 × 10⁻⁶/K. The same for a, b and c gives 16 ± 2, 11 ± 1 and 5 ± 2 × 10⁻⁶/K. With y the enthalpy in meV, the heat capacity is 274294/986145 = 0.2781 meV/K per atom, or 3.23 ± 0.05 k. The errors are from the blocks' errors, or from the points' scatter about the line where that is larger. These are means over that range with classical nuclei, and a classical harmonic crystal has exactly 3 k.

#### Whether it survives

The last frame of each run was relaxed at 0 K, cell and all. A crystal that only vibrated returns to its starting energy, one that gathered defects ends above it, and an end below it is a lower structure or distortion that this box can hold. The framework counts as standing if the order's mean over the atoms is over 0.2 and some element's is over 0.3.

| T (K) | O order | Si order | Sr order | Cd order | Pb order | Mean order | Relaxed energy (meV/atom) | Relaxed V (Å³/atom) | Atoms off their sites |
| --- | --- | --- | --- | --- | --- | --- | --- | --- | --- |
| 300 | 0.96 | 0.98 | 0.98 | 0.98 | 0.98 | 0.97 | 0.0 | 13.787 | 0 |
| 750 | 0.90 | 0.96 | 0.96 | 0.96 | 0.94 | 0.92 | 0.0 | 13.787 | 0 |
| 1200 | 0.82 | 0.93 | 0.93 | 0.94 | 0.89 | 0.86 | 0.0 | 13.787 | 0 |
| 1625 | 0.72 | 0.88 | 0.88 | 0.90 | 0.80 | 0.78 | 1.4 | 13.786 | 4 O, 4 Si |
| 2075 | 0.56 | 0.79 | 0.82 | 0.84 | 0.74 | 0.65 | 16.9 | 13.831 | 25 O, 9 Si, 1 Pb |

The framework stood for 50 ps at 300, 750, 1200, 1625 and 2075 K. Relaxed at 0 K, the last frame from 300, 750 and 1200 K returned to the starting structure. That from 2075 K ended 16.9 meV per atom above the starting structure, with 35 atoms more than 0.7 Å from any starting site of their element, and 1625 K gave a higher state too. O changed place at 1625 and 2075 K without travelling far, whether by hops, by groups that turn or by a part that slid.

#### Thermal motion

The atoms' paths were followed over the last 40 ps of each run.

The mean squared displacement of O, in Å²:

| Time (ps) | 300 K | 750 K | 1200 K | 1625 K | 2075 K |
| --- | --- | --- | --- | --- | --- |
| 0.05 | 0.040 | 0.100 | 0.164 | 0.228 | 0.300 |
| 0.10 | 0.053 | 0.140 | 0.240 | 0.356 | 0.497 |
| 0.15 | 0.054 | 0.147 | 0.260 | 0.409 | 0.607 |
| 0.25 | 0.055 | 0.143 | 0.256 | 0.425 | 0.670 |
| 0.45 | 0.054 | 0.139 | 0.255 | 0.451 | 0.752 |
| 0.75 | 0.050 | 0.132 | 0.241 | 0.448 | 0.786 |
| 1.35 | 0.051 | 0.132 | 0.241 | 0.429 | 0.817 |
| 2.30 | 0.050 | 0.134 | 0.244 | 0.457 | 0.918 |
| 4.00 | 0.049 | 0.133 | 0.242 | 0.461 | 0.981 |
| 6.00 | 0.050 | 0.132 | 0.238 | 0.497 | 1.064 |
| 8.00 | 0.049 | 0.132 | 0.241 | 0.499 | 1.157 |
| 10.00 | 0.052 | 0.129 | 0.242 | 0.486 | 1.248 |
| 12.00 | 0.049 | 0.129 | 0.248 | 0.534 | 1.283 |
| 14.00 | 0.052 | 0.130 | 0.244 | 0.539 | 1.366 |
| 16.00 | 0.051 | 0.130 | 0.249 | 0.621 | 1.318 |

The mean squared displacement of Si, in Å²:

| Time (ps) | 300 K | 750 K | 1200 K | 1625 K | 2075 K |
| --- | --- | --- | --- | --- | --- |
| 0.05 | 0.018 | 0.045 | 0.073 | 0.100 | 0.128 |
| 0.10 | 0.030 | 0.078 | 0.129 | 0.183 | 0.237 |
| 0.15 | 0.032 | 0.086 | 0.149 | 0.224 | 0.303 |
| 0.25 | 0.035 | 0.089 | 0.157 | 0.248 | 0.351 |
| 0.45 | 0.035 | 0.086 | 0.154 | 0.264 | 0.386 |
| 0.75 | 0.031 | 0.080 | 0.144 | 0.259 | 0.385 |
| 1.35 | 0.031 | 0.078 | 0.141 | 0.232 | 0.365 |
| 2.30 | 0.030 | 0.079 | 0.144 | 0.253 | 0.406 |
| 4.00 | 0.029 | 0.079 | 0.142 | 0.248 | 0.416 |
| 6.00 | 0.031 | 0.077 | 0.139 | 0.267 | 0.438 |
| 8.00 | 0.029 | 0.078 | 0.144 | 0.262 | 0.456 |
| 10.00 | 0.032 | 0.077 | 0.140 | 0.249 | 0.485 |
| 12.00 | 0.029 | 0.076 | 0.146 | 0.262 | 0.492 |
| 14.00 | 0.032 | 0.077 | 0.147 | 0.270 | 0.495 |
| 16.00 | 0.030 | 0.077 | 0.144 | 0.310 | 0.483 |

The mean squared displacement of Sr, in Å²:

| Time (ps) | 300 K | 750 K | 1200 K | 1625 K | 2075 K |
| --- | --- | --- | --- | --- | --- |
| 0.05 | 0.018 | 0.046 | 0.073 | 0.103 | 0.131 |
| 0.10 | 0.045 | 0.120 | 0.195 | 0.282 | 0.373 |
| 0.15 | 0.055 | 0.151 | 0.250 | 0.378 | 0.533 |
| 0.25 | 0.046 | 0.125 | 0.217 | 0.355 | 0.551 |
| 0.45 | 0.047 | 0.121 | 0.209 | 0.351 | 0.533 |
| 0.75 | 0.041 | 0.111 | 0.196 | 0.338 | 0.514 |
| 1.35 | 0.040 | 0.109 | 0.190 | 0.313 | 0.487 |
| 2.30 | 0.041 | 0.112 | 0.197 | 0.335 | 0.514 |
| 4.00 | 0.039 | 0.112 | 0.197 | 0.338 | 0.496 |
| 6.00 | 0.042 | 0.112 | 0.188 | 0.336 | 0.510 |
| 8.00 | 0.039 | 0.118 | 0.202 | 0.337 | 0.517 |
| 10.00 | 0.041 | 0.111 | 0.195 | 0.327 | 0.514 |
| 12.00 | 0.040 | 0.109 | 0.193 | 0.325 | 0.497 |
| 14.00 | 0.045 | 0.114 | 0.200 | 0.344 | 0.512 |
| 16.00 | 0.040 | 0.103 | 0.218 | 0.355 | 0.470 |

The mean squared displacement of Cd, in Å²:

| Time (ps) | 300 K | 750 K | 1200 K | 1625 K | 2075 K |
| --- | --- | --- | --- | --- | --- |
| 0.05 | 0.015 | 0.037 | 0.060 | 0.081 | 0.106 |
| 0.10 | 0.043 | 0.111 | 0.183 | 0.250 | 0.333 |
| 0.15 | 0.065 | 0.169 | 0.285 | 0.403 | 0.555 |
| 0.25 | 0.081 | 0.197 | 0.350 | 0.524 | 0.788 |
| 0.45 | 0.069 | 0.165 | 0.309 | 0.498 | 0.792 |
| 0.75 | 0.055 | 0.145 | 0.268 | 0.451 | 0.757 |
| 1.35 | 0.060 | 0.149 | 0.277 | 0.431 | 0.733 |
| 2.30 | 0.059 | 0.155 | 0.284 | 0.461 | 0.752 |
| 4.00 | 0.061 | 0.150 | 0.268 | 0.442 | 0.709 |
| 6.00 | 0.057 | 0.147 | 0.262 | 0.465 | 0.735 |
| 8.00 | 0.058 | 0.163 | 0.278 | 0.427 | 0.746 |
| 10.00 | 0.061 | 0.156 | 0.270 | 0.467 | 0.753 |
| 12.00 | 0.052 | 0.155 | 0.248 | 0.444 | 0.713 |
| 14.00 | 0.066 | 0.152 | 0.274 | 0.494 | 0.765 |
| 16.00 | 0.064 | 0.147 | 0.286 | 0.478 | 0.748 |

The mean squared displacement of Pb, in Å²:

| Time (ps) | 300 K | 750 K | 1200 K | 1625 K | 2075 K |
| --- | --- | --- | --- | --- | --- |
| 0.05 | 0.009 | 0.022 | 0.035 | 0.048 | 0.060 |
| 0.10 | 0.030 | 0.075 | 0.122 | 0.170 | 0.210 |
| 0.15 | 0.055 | 0.137 | 0.229 | 0.322 | 0.399 |
| 0.25 | 0.089 | 0.225 | 0.392 | 0.582 | 0.728 |
| 0.45 | 0.071 | 0.186 | 0.368 | 0.657 | 0.867 |
| 0.75 | 0.049 | 0.129 | 0.250 | 0.477 | 0.679 |
| 1.35 | 0.059 | 0.151 | 0.298 | 0.505 | 0.690 |
| 2.30 | 0.056 | 0.153 | 0.301 | 0.520 | 0.715 |
| 4.00 | 0.057 | 0.154 | 0.289 | 0.501 | 0.718 |
| 6.00 | 0.059 | 0.152 | 0.283 | 0.520 | 0.719 |
| 8.00 | 0.057 | 0.157 | 0.277 | 0.500 | 0.729 |
| 10.00 | 0.063 | 0.157 | 0.284 | 0.493 | 0.752 |
| 12.00 | 0.054 | 0.148 | 0.278 | 0.540 | 0.719 |
| 14.00 | 0.062 | 0.150 | 0.304 | 0.520 | 0.736 |
| 16.00 | 0.060 | 0.149 | 0.307 | 0.529 | 0.761 |

U is the variance of an atom's position along one direction, for the atoms that kept to one site, with their mean position over each picosecond within 1 Å of it, and B = 8π²U is the thermal factor that diffraction would measure. Their errors are from the scatter among copies of one site, and from how far the run was off its temperature, and are doubled, since the copies don't move independently. The counts and the furthest move compare an atom's mean position in the last picosecond with that in the first, so they leave out vibration and fast turning. D is a sixth of the slope of the mean squared displacement, between a tenth and four tenths of the run. It is resolved if it's over three times its error, from resampling the atoms, and ten atoms went beyond 2 Å, or if it's over twice its error and five went beyond 6 Å. The element then diffuses if two went beyond 6 Å, and otherwise D is an upper limit. Short of that, it changes place if any atom went beyond 2 Å, and strays if over a quarter of its atoms didn't keep to one site. Otherwise it vibrates, off its site if half its atoms ended over 0.5 Å from any.

| T (K) | Element | Atoms | Kept one site | Median from a site (Å) | U (Å²) | B (Å²) | Over 2 Å | Over 6 Å | Furthest (Å) | D (cm²/s) | Verdict |
| --- | --- | --- | --- | --- | --- | --- | --- | --- | --- | --- | --- |
| 300 | O | 288 | 288 | 0.03 | 0.0084 ± 0.0002 | 0.66 ± 0.02 | 0 | 0 | 0.1 | not resolved | vibrates |
| 300 | Si | 96 | 96 | 0.02 | 0.0051 ± 0.0001 | 0.41 ± 0.01 | 0 | 0 | 0.1 | not resolved | vibrates |
| 300 | Sr | 32 | 32 | 0.02 | 0.0070 ± 0.0002 | 0.55 ± 0.02 | 0 | 0 | 0.1 | not resolved | vibrates |
| 300 | Cd | 16 | 16 | 0.03 | 0.0099 ± 0.0004 | 0.78 ± 0.03 | 0 | 0 | 0.1 | not resolved | vibrates |
| 300 | Pb | 48 | 48 | 0.04 | 0.0098 ± 0.0003 | 0.77 ± 0.03 | 0 | 0 | 0.1 | not resolved | vibrates |
| 750 | O | 288 | 288 | 0.05 | 0.0221 ± 0.0005 | 1.75 ± 0.04 | 0 | 0 | 0.2 | not resolved | vibrates |
| 750 | Si | 96 | 96 | 0.05 | 0.0132 ± 0.0003 | 1.04 ± 0.02 | 0 | 0 | 0.1 | not resolved | vibrates |
| 750 | Sr | 32 | 32 | 0.05 | 0.0187 ± 0.0005 | 1.48 ± 0.04 | 0 | 0 | 0.1 | not resolved | vibrates |
| 750 | Cd | 16 | 16 | 0.07 | 0.0250 ± 0.0009 | 1.97 ± 0.07 | 0 | 0 | 0.2 | not resolved | vibrates |
| 750 | Pb | 48 | 48 | 0.08 | 0.0255 ± 0.0008 | 2.01 ± 0.07 | 0 | 0 | 0.3 | not resolved | vibrates |
| 1200 | O | 288 | 288 | 0.10 | 0.0402 ± 0.0007 | 3.18 ± 0.06 | 0 | 0 | 0.3 | not resolved | vibrates |
| 1200 | Si | 96 | 96 | 0.08 | 0.0236 ± 0.0005 | 1.86 ± 0.04 | 0 | 0 | 0.2 | not resolved | vibrates |
| 1200 | Sr | 32 | 32 | 0.09 | 0.0324 ± 0.0008 | 2.56 ± 0.07 | 0 | 0 | 0.2 | not resolved | vibrates |
| 1200 | Cd | 16 | 16 | 0.13 | 0.0462 ± 0.0016 | 3.65 ± 0.13 | 0 | 0 | 0.4 | not resolved | vibrates |
| 1200 | Pb | 48 | 48 | 0.14 | 0.0481 ± 0.0014 | 3.80 ± 0.11 | 0 | 0 | 0.3 | not resolved | vibrates |
| 1625 | O | 288 | 263 | 0.16 | 0.0690 ± 0.0012 | 5.44 ± 0.09 | 10 | 0 | 2.6 | at most 1.77e-7 ± 4.46e-8 | changes place |
| 1625 | Si | 96 | 93 | 0.13 | 0.0422 ± 0.0018 | 3.33 ± 0.14 | 0 | 0 | 1.1 | not resolved | vibrates |
| 1625 | Sr | 32 | 32 | 0.11 | 0.0545 ± 0.0012 | 4.31 ± 0.09 | 0 | 0 | 0.3 | not resolved | vibrates |
| 1625 | Cd | 16 | 16 | 0.17 | 0.0747 ± 0.0028 | 5.90 ± 0.22 | 0 | 0 | 0.4 | not resolved | vibrates |
| 1625 | Pb | 48 | 48 | 0.25 | 0.0841 ± 0.0030 | 6.64 ± 0.23 | 0 | 0 | 0.7 | not resolved | vibrates |
| 2075 | O | 288 | 169 | 0.26 | 0.1024 ± 0.0016 | 8.09 ± 0.13 | 22 | 0 | 2.8 | at most 5.18e-7 ± 6.48e-8 | changes place |
| 2075 | Si | 96 | 75 | 0.20 | 0.0665 ± 0.0020 | 5.25 ± 0.16 | 0 | 0 | 1.1 | not resolved | vibrates |
| 2075 | Sr | 32 | 32 | 0.20 | 0.0853 ± 0.0019 | 6.73 ± 0.15 | 0 | 0 | 0.5 | not resolved | vibrates |
| 2075 | Cd | 16 | 14 | 0.34 | 0.1245 ± 0.0059 | 9.83 ± 0.47 | 0 | 0 | 0.9 | not resolved | vibrates |
| 2075 | Pb | 48 | 45 | 0.34 | 0.1165 ± 0.0035 | 9.20 ± 0.28 | 0 | 0 | 1.0 | not resolved | vibrates |

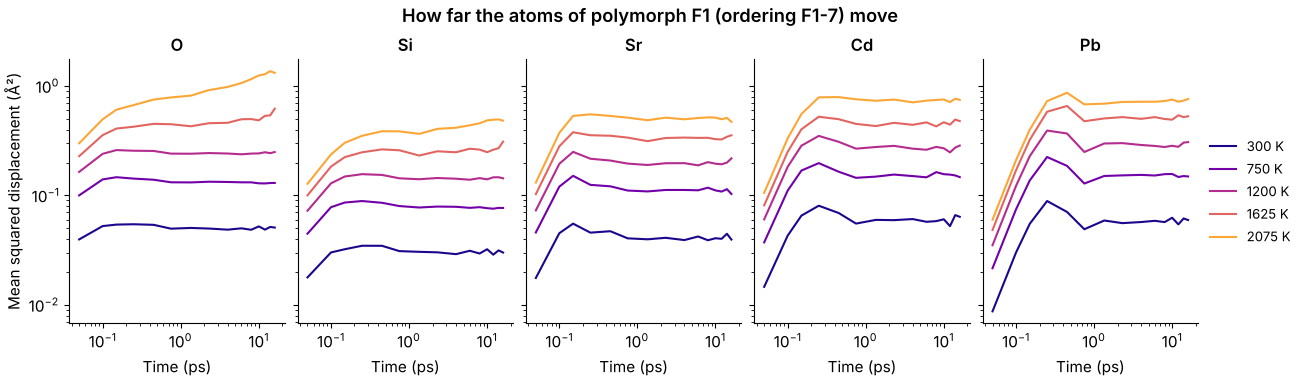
Each element's mean squared displacement against time in polymorph F1 (ordering F1-7), with no defects put in. A level line is bounded motion, such as vibration or a group's turning, and one that keeps rising is hopping, diffusion or the sliding of layers or chains.

#### Radial distributions

g(r) is the density of one element's atoms at a distance r from another's, over their mean density. It was gathered in the mean cell in steps of 0.05 Å, and is printed in steps of 0.1 Å from the first that isn't empty.

At 300 K:

| r (Å) | O–O | O–Si | O–Sr | O–Cd | O–Pb | Si–Si | Si–Sr | Si–Cd | Si–Pb | Sr–Sr | Sr–Cd | Sr–Pb | Cd–Cd | Cd–Pb | Pb–Pb |
| --- | --- | --- | --- | --- | --- | --- | --- | --- | --- | --- | --- | --- | --- | --- | --- |
| 1.55 | 0 | 6.17 | 0 | 0 | 0 | 0 | 0 | 0 | 0 | 0 | 0 | 0 | 0 | 0 | 0 |
| 1.65 | 0 | 19.45 | 0 | 0 | 0 | 0 | 0 | 0 | 0 | 0 | 0 | 0 | 0 | 0 | 0 |
| 1.75 | 0 | 1.97 | 0 | 0 | 0 | 0 | 0 | 0 | 0 | 0 | 0 | 0 | 0 | 0 | 0 |
| 1.85 | 0 | 0 | 0 | 0 | 0 | 0 | 0 | 0 | 0 | 0 | 0 | 0 | 0 | 0 | 0 |
| 1.95 | 0 | 0 | 0 | 0 | 0 | 0 | 0 | 0 | 0 | 0 | 0 | 0 | 0 | 0 | 0 |
| 2.05 | 0 | 0 | 0 | 0.17 | 0 | 0 | 0 | 0 | 0 | 0 | 0 | 0 | 0 | 0 | 0 |
| 2.15 | 0 | 0 | 0 | 3.10 | 0.23 | 0 | 0 | 0 | 0 | 0 | 0 | 0 | 0 | 0 | 0 |
| 2.25 | 0 | 0 | 0.03 | 7.14 | 1.28 | 0 | 0 | 0 | 0 | 0 | 0 | 0 | 0 | 0 | 0 |
| 2.35 | 0 | 0 | 1.05 | 4.67 | 2.72 | 0 | 0 | 0 | 0 | 0 | 0 | 0 | 0 | 0 | 0 |
| 2.45 | 0.12 | 0 | 5.01 | 2.17 | 3.35 | 0 | 0 | 0 | 0 | 0 | 0 | 0 | 0 | 0 | 0 |
| 2.55 | 2.01 | 0 | 6.07 | 1.34 | 2.94 | 0 | 0 | 0 | 0 | 0 | 0 | 0 | 0 | 0 | 0 |
| 2.65 | 4.88 | 0 | 4.03 | 0.77 | 2.24 | 0 | 0 | 0 | 0 | 0 | 0 | 0 | 0 | 0 | 0 |
| 2.75 | 3.10 | 0 | 2.26 | 0.41 | 1.60 | 0.29 | 0 | 0 | 0 | 0 | 0 | 0 | 0 | 0 | 0 |
| 2.85 | 0.60 | 0 | 1.26 | 0.24 | 1.26 | 4.05 | 0 | 0 | 0.01 | 0 | 0 | 0 | 0 | 0 | 0 |
| 2.95 | 0.62 | 0.02 | 0.58 | 0.12 | 1.00 | 7.11 | 0 | 0 | 0.29 | 0 | 0 | 0 | 0 | 0 | 0 |
| 3.05 | 1.04 | 0.17 | 0.37 | 0.12 | 0.79 | 1.47 | 0 | 0 | 1.84 | 0 | 0 | 0 | 0 | 0 | 0 |
| 3.15 | 1.31 | 0.91 | 0.37 | 0.25 | 0.68 | 0.01 | 0.19 | 0.30 | 3.02 | 0 | 0 | 0 | 0 | 0 | 0 |
| 3.25 | 1.39 | 1.36 | 0.52 | 0.44 | 0.56 | 0 | 1.65 | 2.25 | 2.27 | 0 | 0 | 0 | 0 | 0 | 0 |
| 3.35 | 1.46 | 1.07 | 0.64 | 0.53 | 0.49 | 0 | 4.41 | 5.15 | 2.32 | 0 | 0 | 0 | 0 | 0.07 | 0 |
| 3.45 | 1.35 | 1.21 | 0.63 | 0.40 | 0.42 | 0 | 6.47 | 4.31 | 3.03 | 0 | 0.43 | 0 | 0 | 0.97 | 0 |
| 3.55 | 1.17 | 1.30 | 0.45 | 0.48 | 0.46 | 0 | 6.87 | 5.08 | 3.32 | 0.08 | 3.11 | 0.08 | 0 | 4.08 | 0.20 |
| 3.65 | 0.90 | 0.91 | 0.36 | 0.91 | 0.58 | 0.05 | 4.72 | 4.41 | 2.78 | 1.48 | 7.10 | 0.88 | 0 | 6.20 | 1.04 |
| 3.75 | 0.74 | 0.71 | 0.39 | 1.15 | 0.69 | 0.42 | 1.93 | 2.65 | 1.82 | 3.71 | 7.93 | 3.00 | 0 | 3.80 | 2.64 |
| 3.85 | 0.67 | 0.99 | 0.32 | 1.12 | 0.77 | 1.26 | 0.59 | 1.43 | 0.97 | 4.57 | 4.01 | 5.34 | 0 | 1.19 | 3.68 |
| 3.95 | 0.63 | 1.25 | 0.23 | 0.80 | 0.95 | 1.63 | 0.46 | 0.56 | 0.64 | 2.81 | 1.16 | 4.99 | 0 | 0.33 | 3.69 |
| 4.05 | 0.54 | 1.26 | 0.20 | 0.66 | 1.22 | 1.29 | 0.98 | 0.28 | 0.86 | 2.21 | 0.23 | 2.25 | 0 | 0.45 | 3.12 |
| 4.15 | 0.40 | 1.42 | 0.42 | 0.71 | 1.34 | 1.11 | 1.21 | 0.08 | 0.87 | 1.45 | 0 | 0.94 | 0 | 1.43 | 1.52 |
| 4.25 | 0.35 | 1.97 | 0.93 | 0.96 | 1.08 | 1.00 | 1.16 | 0.01 | 0.89 | 0.80 | 0.01 | 0.47 | 0 | 2.32 | 0.58 |
| 4.35 | 0.44 | 1.69 | 1.58 | 1.64 | 0.97 | 0.68 | 0.62 | 0 | 1.06 | 1.47 | 0 | 0.52 | 0 | 3.27 | 0.51 |
| 4.45 | 0.69 | 1.20 | 2.11 | 2.26 | 1.19 | 0.27 | 0.27 | 0.10 | 1.35 | 1.66 | 0 | 0.85 | 0 | 3.31 | 0.69 |
| 4.55 | 0.96 | 0.96 | 2.54 | 2.05 | 1.64 | 0.08 | 0.07 | 0.49 | 1.35 | 0.47 | 0 | 1.40 | 0 | 2.53 | 1.11 |
| 4.65 | 0.92 | 0.83 | 2.77 | 1.82 | 1.72 | 0.05 | 0.08 | 1.02 | 1.18 | 0.07 | 0 | 1.37 | 0 | 2.06 | 1.22 |
| 4.75 | 0.77 | 0.80 | 2.10 | 1.47 | 1.39 | 0.15 | 0.51 | 0.73 | 0.88 | 0 | 0 | 0.78 | 0 | 2.13 | 1.01 |
| 4.85 | 1.00 | 0.70 | 1.17 | 1.00 | 1.19 | 0.31 | 1.42 | 0.19 | 0.59 | 0 | 0 | 0.33 | 0 | 1.81 | 0.62 |
| 4.95 | 1.41 | 0.62 | 0.69 | 0.67 | 1.01 | 0.34 | 1.38 | 0.03 | 0.28 | 0 | 0 | 0.12 | 0 | 1.33 | 0.17 |
| 5.05 | 1.51 | 0.54 | 0.48 | 0.53 | 0.76 | 0.61 | 0.60 | 0.14 | 0.09 | 0 | 0 | 0.02 | 0 | 0.58 | 0.04 |
| 5.15 | 1.36 | 0.47 | 0.46 | 0.51 | 0.59 | 0.86 | 0.26 | 0.47 | 0.11 | 0.16 | 0 | 0.07 | 0.06 | 0.17 | 0.01 |
| 5.25 | 1.28 | 0.45 | 0.64 | 0.46 | 0.59 | 1.05 | 0.55 | 1.06 | 0.26 | 0.46 | 0 | 0.21 | 0.09 | 0.02 | 0.01 |
| 5.35 | 1.28 | 0.49 | 0.82 | 0.34 | 0.67 | 1.35 | 1.10 | 1.61 | 0.57 | 1.40 | 0 | 0.39 | 0.43 | 0 | 0.06 |
| 5.45 | 1.24 | 0.69 | 0.85 | 0.33 | 0.82 | 1.49 | 1.34 | 1.54 | 1.03 | 1.89 | 0.01 | 0.62 | 1.25 | 0 | 0.21 |
| 5.55 | 1.12 | 0.92 | 0.99 | 0.65 | 0.98 | 1.40 | 0.93 | 1.28 | 1.23 | 1.17 | 0.06 | 0.60 | 2.02 | 0 | 0.54 |
| 5.65 | 1.13 | 1.17 | 1.28 | 1.07 | 1.20 | 1.01 | 0.58 | 1.10 | 1.03 | 0.50 | 0.21 | 0.77 | 2.23 | 0.04 | 0.92 |
| 5.75 | 1.19 | 1.22 | 1.26 | 1.42 | 1.27 | 0.87 | 0.31 | 0.99 | 0.95 | 0.48 | 0.94 | 1.27 | 1.88 | 0.16 | 0.98 |
| 5.85 | 1.17 | 1.18 | 1.05 | 1.41 | 1.19 | 0.88 | 0.34 | 1.13 | 1.15 | 0.69 | 1.81 | 1.79 | 1.36 | 0.34 | 0.71 |
| 5.95 | 1.03 | 1.22 | 0.83 | 1.17 | 0.98 | 1.01 | 0.73 | 1.56 | 1.11 | 0.77 | 1.94 | 2.13 | 0.61 | 0.50 | 0.54 |

At 750 K:

| r (Å) | O–O | O–Si | O–Sr | O–Cd | O–Pb | Si–Si | Si–Sr | Si–Cd | Si–Pb | Sr–Sr | Sr–Cd | Sr–Pb | Cd–Cd | Cd–Pb | Pb–Pb |
| --- | --- | --- | --- | --- | --- | --- | --- | --- | --- | --- | --- | --- | --- | --- | --- |
| 1.45 | 0 | 0.06 | 0 | 0 | 0 | 0 | 0 | 0 | 0 | 0 | 0 | 0 | 0 | 0 | 0 |
| 1.55 | 0 | 7.38 | 0 | 0 | 0 | 0 | 0 | 0 | 0 | 0 | 0 | 0 | 0 | 0 | 0 |
| 1.65 | 0 | 16.34 | 0 | 0 | 0 | 0 | 0 | 0 | 0 | 0 | 0 | 0 | 0 | 0 | 0 |
| 1.75 | 0 | 3.87 | 0 | 0 | 0 | 0 | 0 | 0 | 0 | 0 | 0 | 0 | 0 | 0 | 0 |
| 1.85 | 0 | 0.18 | 0 | 0 | 0 | 0 | 0 | 0 | 0 | 0 | 0 | 0 | 0 | 0 | 0 |
| 1.95 | 0 | 0 | 0 | 0.04 | 0 | 0 | 0 | 0 | 0 | 0 | 0 | 0 | 0 | 0 | 0 |
| 2.05 | 0 | 0 | 0 | 0.78 | 0.04 | 0 | 0 | 0 | 0 | 0 | 0 | 0 | 0 | 0 | 0 |
| 2.15 | 0 | 0 | 0.03 | 3.77 | 0.47 | 0 | 0 | 0 | 0 | 0 | 0 | 0 | 0 | 0 | 0 |
| 2.25 | 0 | 0 | 0.39 | 5.25 | 1.57 | 0 | 0 | 0 | 0 | 0 | 0 | 0 | 0 | 0 | 0 |
| 2.35 | 0.04 | 0 | 1.95 | 4.40 | 2.49 | 0 | 0 | 0 | 0 | 0 | 0 | 0 | 0 | 0 | 0 |
| 2.45 | 0.50 | 0 | 4.10 | 2.41 | 2.82 | 0 | 0 | 0 | 0 | 0 | 0 | 0 | 0 | 0 | 0 |
| 2.55 | 2.23 | 0 | 4.68 | 1.41 | 2.61 | 0 | 0 | 0 | 0 | 0 | 0 | 0 | 0 | 0 | 0 |
| 2.65 | 3.86 | 0 | 3.71 | 0.84 | 2.04 | 0.05 | 0 | 0 | 0 | 0 | 0 | 0 | 0 | 0 | 0 |
| 2.75 | 3.02 | 0 | 2.51 | 0.53 | 1.74 | 0.84 | 0 | 0 | 0 | 0 | 0 | 0 | 0 | 0 | 0 |
| 2.85 | 1.26 | 0.02 | 1.59 | 0.34 | 1.35 | 3.79 | 0 | 0 | 0.14 | 0 | 0 | 0 | 0 | 0 | 0 |
| 2.95 | 0.76 | 0.10 | 0.99 | 0.30 | 1.11 | 5.54 | 0.01 | 0 | 0.68 | 0 | 0 | 0 | 0 | 0 | 0 |
| 3.05 | 0.97 | 0.36 | 0.68 | 0.26 | 0.85 | 2.42 | 0.06 | 0.16 | 1.63 | 0 | 0 | 0 | 0 | 0 | 0 |
| 3.15 | 1.19 | 0.79 | 0.55 | 0.29 | 0.74 | 0.38 | 0.63 | 0.88 | 2.10 | 0 | 0.04 | 0 | 0 | 0.01 | 0 |
| 3.25 | 1.32 | 1.12 | 0.51 | 0.41 | 0.65 | 0.03 | 2.08 | 2.21 | 2.27 | 0.02 | 0.12 | 0 | 0 | 0.12 | 0.02 |
| 3.35 | 1.29 | 1.15 | 0.52 | 0.49 | 0.57 | 0 | 3.95 | 3.95 | 2.65 | 0.04 | 0.41 | 0.01 | 0 | 0.68 | 0.04 |
| 3.45 | 1.24 | 1.14 | 0.51 | 0.50 | 0.53 | 0 | 5.62 | 4.97 | 2.84 | 0.12 | 1.64 | 0.07 | 0 | 1.61 | 0.17 |
| 3.55 | 1.09 | 1.12 | 0.46 | 0.64 | 0.55 | 0.03 | 5.55 | 4.69 | 3.10 | 0.63 | 3.17 | 0.50 | 0 | 3.30 | 0.53 |
| 3.65 | 0.94 | 1.04 | 0.40 | 0.80 | 0.62 | 0.19 | 4.44 | 3.63 | 2.64 | 1.84 | 5.06 | 1.41 | 0 | 3.93 | 1.25 |
| 3.75 | 0.81 | 0.93 | 0.36 | 0.94 | 0.67 | 0.47 | 2.92 | 2.64 | 2.00 | 2.72 | 5.47 | 2.73 | 0 | 3.12 | 2.08 |
| 3.85 | 0.72 | 0.94 | 0.33 | 0.90 | 0.81 | 0.98 | 1.41 | 1.58 | 1.40 | 3.68 | 3.86 | 4.00 | 0 | 2.27 | 3.09 |
| 3.95 | 0.63 | 1.08 | 0.33 | 0.85 | 0.99 | 1.25 | 0.85 | 0.96 | 0.95 | 3.04 | 2.55 | 3.67 | 0 | 1.27 | 2.91 |
| 4.05 | 0.57 | 1.21 | 0.39 | 0.81 | 1.08 | 1.37 | 0.89 | 0.53 | 0.88 | 2.36 | 1.21 | 2.74 | 0 | 1.07 | 2.66 |
| 4.15 | 0.50 | 1.53 | 0.57 | 0.84 | 1.14 | 1.20 | 1.02 | 0.25 | 0.92 | 1.61 | 0.48 | 1.67 | 0 | 1.33 | 1.86 |
| 4.25 | 0.49 | 1.81 | 0.94 | 1.09 | 1.10 | 0.93 | 0.86 | 0.15 | 1.08 | 1.20 | 0.06 | 1.08 | 0 | 1.85 | 1.34 |
| 4.35 | 0.53 | 1.62 | 1.41 | 1.53 | 1.16 | 0.68 | 0.71 | 0.10 | 1.03 | 1.17 | 0.03 | 0.90 | 0 | 2.97 | 0.98 |
| 4.45 | 0.67 | 1.23 | 1.88 | 1.91 | 1.26 | 0.43 | 0.39 | 0.17 | 1.07 | 1.05 | 0 | 0.92 | 0 | 2.99 | 0.95 |
| 4.55 | 0.80 | 1.05 | 2.29 | 2.01 | 1.44 | 0.22 | 0.31 | 0.46 | 1.07 | 0.68 | 0 | 1.08 | 0 | 2.56 | 0.95 |
| 4.65 | 0.87 | 0.93 | 2.35 | 1.87 | 1.50 | 0.16 | 0.31 | 0.67 | 1.04 | 0.50 | 0 | 0.97 | 0 | 2.41 | 1.05 |
| 4.75 | 0.92 | 0.82 | 2.03 | 1.37 | 1.35 | 0.20 | 0.66 | 0.67 | 0.90 | 0.22 | 0 | 0.87 | 0 | 2.10 | 0.83 |
| 4.85 | 1.05 | 0.70 | 1.47 | 1.03 | 1.18 | 0.27 | 0.97 | 0.42 | 0.71 | 0.04 | 0 | 0.48 | 0.04 | 1.84 | 0.71 |
| 4.95 | 1.23 | 0.61 | 0.93 | 0.80 | 1.01 | 0.39 | 1.06 | 0.31 | 0.45 | 0.04 | 0 | 0.25 | 0.07 | 1.19 | 0.28 |
| 5.05 | 1.35 | 0.56 | 0.69 | 0.61 | 0.83 | 0.57 | 0.86 | 0.29 | 0.26 | 0.12 | 0 | 0.13 | 0 | 0.85 | 0.17 |
| 5.15 | 1.36 | 0.50 | 0.60 | 0.54 | 0.73 | 0.74 | 0.62 | 0.63 | 0.23 | 0.41 | 0.01 | 0.16 | 0.09 | 0.42 | 0.11 |
| 5.25 | 1.31 | 0.50 | 0.65 | 0.52 | 0.74 | 0.99 | 0.62 | 0.95 | 0.35 | 0.65 | 0.01 | 0.27 | 0.40 | 0.15 | 0.08 |
| 5.35 | 1.29 | 0.56 | 0.75 | 0.52 | 0.76 | 1.15 | 0.84 | 1.25 | 0.57 | 0.78 | 0.03 | 0.33 | 0.47 | 0.11 | 0.17 |
| 5.45 | 1.22 | 0.70 | 0.84 | 0.59 | 0.87 | 1.27 | 0.96 | 1.28 | 0.84 | 1.22 | 0.09 | 0.55 | 1.19 | 0.01 | 0.39 |
| 5.55 | 1.14 | 0.88 | 0.99 | 0.72 | 0.93 | 1.36 | 0.90 | 1.28 | 0.97 | 1.17 | 0.20 | 0.66 | 1.53 | 0.02 | 0.52 |
| 5.65 | 1.15 | 1.04 | 1.10 | 0.93 | 1.04 | 1.19 | 0.72 | 1.16 | 1.04 | 0.83 | 0.47 | 0.96 | 1.66 | 0.06 | 0.66 |
| 5.75 | 1.14 | 1.13 | 1.12 | 1.06 | 1.10 | 1.03 | 0.52 | 1.17 | 0.98 | 0.70 | 0.98 | 1.13 | 1.63 | 0.18 | 0.69 |
| 5.85 | 1.12 | 1.21 | 1.02 | 1.16 | 1.11 | 0.96 | 0.50 | 1.18 | 1.09 | 0.69 | 1.18 | 1.51 | 1.21 | 0.29 | 0.67 |
| 5.95 | 1.05 | 1.22 | 0.86 | 1.18 | 1.05 | 1.00 | 0.73 | 1.39 | 1.12 | 0.59 | 1.54 | 1.45 | 0.86 | 0.31 | 0.62 |

At 1200 K:

| r (Å) | O–O | O–Si | O–Sr | O–Cd | O–Pb | Si–Si | Si–Sr | Si–Cd | Si–Pb | Sr–Sr | Sr–Cd | Sr–Pb | Cd–Cd | Cd–Pb | Pb–Pb |
| --- | --- | --- | --- | --- | --- | --- | --- | --- | --- | --- | --- | --- | --- | --- | --- |
| 1.45 | 0 | 0.29 | 0 | 0 | 0 | 0 | 0 | 0 | 0 | 0 | 0 | 0 | 0 | 0 | 0 |
| 1.55 | 0 | 7.88 | 0 | 0 | 0 | 0 | 0 | 0 | 0 | 0 | 0 | 0 | 0 | 0 | 0 |
| 1.65 | 0 | 14.31 | 0 | 0 | 0 | 0 | 0 | 0 | 0 | 0 | 0 | 0 | 0 | 0 | 0 |
| 1.75 | 0 | 4.94 | 0 | 0 | 0 | 0 | 0 | 0 | 0 | 0 | 0 | 0 | 0 | 0 | 0 |
| 1.85 | 0 | 0.61 | 0 | 0 | 0 | 0 | 0 | 0 | 0 | 0 | 0 | 0 | 0 | 0 | 0 |
| 1.95 | 0 | 0.05 | 0 | 0.18 | 0 | 0 | 0 | 0 | 0 | 0 | 0 | 0 | 0 | 0 | 0 |
| 2.05 | 0 | 0 | 0.01 | 1.56 | 0.15 | 0 | 0 | 0 | 0 | 0 | 0 | 0 | 0 | 0 | 0 |
| 2.15 | 0 | 0 | 0.14 | 3.56 | 0.67 | 0 | 0 | 0 | 0 | 0 | 0 | 0 | 0 | 0 | 0 |
| 2.25 | 0.01 | 0 | 0.80 | 4.28 | 1.60 | 0 | 0 | 0 | 0 | 0 | 0 | 0 | 0 | 0 | 0 |
| 2.35 | 0.13 | 0 | 2.30 | 3.62 | 2.36 | 0 | 0 | 0 | 0 | 0 | 0 | 0 | 0 | 0 | 0 |
| 2.45 | 0.79 | 0 | 3.56 | 2.37 | 2.44 | 0 | 0 | 0 | 0 | 0 | 0 | 0 | 0 | 0 | 0 |
| 2.55 | 2.23 | 0 | 3.83 | 1.59 | 2.32 | 0.01 | 0 | 0 | 0 | 0 | 0 | 0 | 0 | 0 | 0 |
| 2.65 | 3.32 | 0 | 3.36 | 1.01 | 2.01 | 0.16 | 0 | 0 | 0 | 0 | 0 | 0 | 0 | 0 | 0 |
| 2.75 | 2.87 | 0.01 | 2.56 | 0.64 | 1.65 | 1.03 | 0 | 0 | 0.05 | 0 | 0 | 0 | 0 | 0 | 0 |
| 2.85 | 1.64 | 0.06 | 1.80 | 0.49 | 1.38 | 3.12 | 0 | 0.01 | 0.27 | 0 | 0 | 0 | 0 | 0 | 0 |
| 2.95 | 0.93 | 0.18 | 1.26 | 0.40 | 1.16 | 4.48 | 0.06 | 0.11 | 0.70 | 0 | 0 | 0 | 0 | 0 | 0 |
| 3.05 | 0.96 | 0.42 | 0.91 | 0.42 | 0.97 | 3.09 | 0.27 | 0.36 | 1.41 | 0 | 0.05 | 0 | 0 | 0.03 | 0 |
| 3.15 | 1.09 | 0.73 | 0.64 | 0.40 | 0.84 | 1.01 | 1.00 | 1.02 | 1.93 | 0.02 | 0.02 | 0 | 0 | 0.07 | 0.03 |
| 3.25 | 1.17 | 1.02 | 0.56 | 0.43 | 0.76 | 0.17 | 2.33 | 2.38 | 2.22 | 0.02 | 0.30 | 0.02 | 0 | 0.24 | 0.06 |
| 3.35 | 1.20 | 1.06 | 0.53 | 0.48 | 0.67 | 0.02 | 3.72 | 3.76 | 2.55 | 0.06 | 1.12 | 0.10 | 0 | 0.76 | 0.13 |
| 3.45 | 1.14 | 1.07 | 0.46 | 0.58 | 0.64 | 0.03 | 4.73 | 4.40 | 2.63 | 0.27 | 1.86 | 0.34 | 0 | 1.56 | 0.29 |
| 3.55 | 1.07 | 1.07 | 0.43 | 0.68 | 0.64 | 0.08 | 4.87 | 3.97 | 2.84 | 0.76 | 3.01 | 0.74 | 0 | 2.44 | 0.64 |
| 3.65 | 0.93 | 1.05 | 0.44 | 0.70 | 0.64 | 0.23 | 4.23 | 3.46 | 2.68 | 1.30 | 3.70 | 1.61 | 0 | 2.67 | 1.40 |
| 3.75 | 0.86 | 1.03 | 0.38 | 0.78 | 0.72 | 0.54 | 3.05 | 2.63 | 2.26 | 2.38 | 4.22 | 2.37 | 0 | 2.67 | 1.93 |
| 3.85 | 0.75 | 0.98 | 0.35 | 0.83 | 0.84 | 0.84 | 2.03 | 1.68 | 1.70 | 3.11 | 3.92 | 2.94 | 0 | 2.35 | 2.18 |
| 3.95 | 0.66 | 1.06 | 0.42 | 0.83 | 0.90 | 1.03 | 1.36 | 1.09 | 1.27 | 3.08 | 2.64 | 2.95 | 0 | 2.18 | 2.59 |
| 4.05 | 0.62 | 1.23 | 0.49 | 0.84 | 1.01 | 1.20 | 1.00 | 0.66 | 1.20 | 2.59 | 1.72 | 2.46 | 0 | 1.69 | 2.41 |
| 4.15 | 0.58 | 1.48 | 0.69 | 0.91 | 1.10 | 1.17 | 0.91 | 0.57 | 0.99 | 1.92 | 0.97 | 2.19 | 0 | 1.71 | 1.88 |
| 4.25 | 0.58 | 1.67 | 0.99 | 1.15 | 1.10 | 0.91 | 0.76 | 0.33 | 1.01 | 1.29 | 0.40 | 1.52 | 0 | 1.81 | 1.66 |
| 4.35 | 0.60 | 1.53 | 1.37 | 1.50 | 1.19 | 0.80 | 0.66 | 0.27 | 0.95 | 1.09 | 0.19 | 1.32 | 0 | 2.56 | 1.35 |
| 4.45 | 0.68 | 1.28 | 1.76 | 1.74 | 1.24 | 0.53 | 0.51 | 0.32 | 0.90 | 0.86 | 0.04 | 1.02 | 0 | 2.76 | 1.13 |
| 4.55 | 0.77 | 1.07 | 2.09 | 1.84 | 1.34 | 0.37 | 0.47 | 0.41 | 0.94 | 0.80 | 0.01 | 0.97 | 0 | 2.67 | 1.17 |
| 4.65 | 0.86 | 0.96 | 2.11 | 1.75 | 1.36 | 0.28 | 0.46 | 0.58 | 0.86 | 0.65 | 0 | 0.96 | 0 | 2.53 | 1.04 |
| 4.75 | 0.94 | 0.86 | 1.82 | 1.46 | 1.29 | 0.29 | 0.62 | 0.60 | 0.80 | 0.46 | 0 | 0.75 | 0.08 | 2.15 | 0.78 |
| 4.85 | 1.04 | 0.76 | 1.54 | 1.07 | 1.16 | 0.33 | 0.80 | 0.51 | 0.71 | 0.23 | 0.01 | 0.58 | 0 | 1.72 | 0.63 |
| 4.95 | 1.15 | 0.66 | 1.15 | 0.90 | 1.03 | 0.42 | 0.88 | 0.54 | 0.59 | 0.16 | 0 | 0.41 | 0.14 | 1.41 | 0.42 |
| 5.05 | 1.25 | 0.59 | 0.89 | 0.75 | 0.91 | 0.51 | 0.87 | 0.51 | 0.46 | 0.23 | 0.01 | 0.28 | 0.03 | 0.89 | 0.29 |
| 5.15 | 1.31 | 0.55 | 0.73 | 0.62 | 0.86 | 0.65 | 0.81 | 0.68 | 0.38 | 0.47 | 0.02 | 0.26 | 0.29 | 0.58 | 0.27 |
| 5.25 | 1.31 | 0.55 | 0.69 | 0.61 | 0.82 | 0.75 | 0.73 | 0.91 | 0.43 | 0.78 | 0.05 | 0.28 | 0.44 | 0.32 | 0.23 |
| 5.35 | 1.27 | 0.61 | 0.72 | 0.67 | 0.83 | 0.99 | 0.75 | 1.01 | 0.53 | 0.84 | 0.08 | 0.42 | 0.63 | 0.16 | 0.32 |
| 5.45 | 1.23 | 0.70 | 0.80 | 0.69 | 0.87 | 1.13 | 0.80 | 1.13 | 0.67 | 0.75 | 0.16 | 0.53 | 1.00 | 0.11 | 0.40 |
| 5.55 | 1.17 | 0.82 | 0.89 | 0.74 | 0.94 | 1.29 | 0.78 | 1.13 | 0.83 | 1.06 | 0.35 | 0.63 | 1.25 | 0.09 | 0.48 |
| 5.65 | 1.13 | 0.94 | 0.94 | 0.85 | 0.97 | 1.30 | 0.75 | 1.09 | 0.95 | 0.90 | 0.59 | 0.80 | 1.02 | 0.12 | 0.54 |
| 5.75 | 1.12 | 1.06 | 1.03 | 0.96 | 1.03 | 1.21 | 0.63 | 1.10 | 1.02 | 0.71 | 0.80 | 1.04 | 1.24 | 0.14 | 0.58 |
| 5.85 | 1.07 | 1.16 | 0.97 | 1.00 | 1.04 | 1.13 | 0.63 | 1.19 | 1.04 | 0.71 | 0.99 | 1.28 | 1.12 | 0.18 | 0.52 |
| 5.95 | 1.04 | 1.20 | 0.89 | 1.05 | 1.03 | 1.03 | 0.71 | 1.31 | 1.08 | 0.62 | 1.31 | 1.28 | 0.84 | 0.30 | 0.68 |

At 1625 K:

| r (Å) | O–O | O–Si | O–Sr | O–Cd | O–Pb | Si–Si | Si–Sr | Si–Cd | Si–Pb | Sr–Sr | Sr–Cd | Sr–Pb | Cd–Cd | Cd–Pb | Pb–Pb |
| --- | --- | --- | --- | --- | --- | --- | --- | --- | --- | --- | --- | --- | --- | --- | --- |
| 1.45 | 0 | 0.62 | 0 | 0 | 0 | 0 | 0 | 0 | 0 | 0 | 0 | 0 | 0 | 0 | 0 |
| 1.55 | 0 | 8.18 | 0 | 0 | 0 | 0 | 0 | 0 | 0 | 0 | 0 | 0 | 0 | 0 | 0 |
| 1.65 | 0 | 12.77 | 0 | 0 | 0 | 0 | 0 | 0 | 0 | 0 | 0 | 0 | 0 | 0 | 0 |
| 1.75 | 0 | 5.48 | 0 | 0 | 0 | 0 | 0 | 0 | 0 | 0 | 0 | 0 | 0 | 0 | 0 |
| 1.85 | 0 | 1.16 | 0 | 0.06 | 0 | 0 | 0 | 0 | 0 | 0 | 0 | 0 | 0 | 0 | 0 |
| 1.95 | 0 | 0.16 | 0 | 0.45 | 0.03 | 0 | 0 | 0 | 0 | 0 | 0 | 0 | 0 | 0 | 0 |
| 2.05 | 0 | 0.02 | 0.02 | 1.92 | 0.22 | 0 | 0 | 0 | 0 | 0 | 0 | 0 | 0 | 0 | 0 |
| 2.15 | 0 | 0 | 0.27 | 3.23 | 0.97 | 0 | 0 | 0 | 0 | 0 | 0 | 0 | 0 | 0 | 0 |
| 2.25 | 0.05 | 0 | 1.03 | 3.68 | 1.68 | 0 | 0 | 0 | 0 | 0 | 0 | 0 | 0 | 0 | 0 |
| 2.35 | 0.27 | 0 | 2.24 | 3.00 | 2.16 | 0 | 0 | 0 | 0 | 0 | 0 | 0 | 0 | 0 | 0 |
| 2.45 | 1.00 | 0 | 3.23 | 2.37 | 2.15 | 0 | 0 | 0 | 0 | 0 | 0 | 0 | 0 | 0 | 0 |
| 2.55 | 2.13 | 0 | 3.32 | 1.67 | 1.97 | 0.02 | 0 | 0 | 0 | 0 | 0 | 0 | 0 | 0 | 0 |
| 2.65 | 3.00 | 0.01 | 3.11 | 1.23 | 1.82 | 0.18 | 0 | 0.03 | 0.01 | 0 | 0 | 0 | 0 | 0 | 0 |
| 2.75 | 2.73 | 0.05 | 2.39 | 0.74 | 1.66 | 1.09 | 0 | 0.02 | 0.07 | 0 | 0 | 0 | 0 | 0 | 0 |
| 2.85 | 1.85 | 0.10 | 1.89 | 0.64 | 1.33 | 2.74 | 0.02 | 0.04 | 0.33 | 0 | 0 | 0 | 0 | 0 | 0 |
| 2.95 | 1.16 | 0.22 | 1.39 | 0.51 | 1.24 | 3.88 | 0.14 | 0.17 | 0.72 | 0 | 0 | 0 | 0 | 0.02 | 0 |
| 3.05 | 0.92 | 0.41 | 1.13 | 0.48 | 1.01 | 3.11 | 0.63 | 0.65 | 1.25 | 0 | 0.14 | 0.01 | 0 | 0.03 | 0 |
| 3.15 | 0.99 | 0.70 | 0.85 | 0.46 | 0.96 | 1.56 | 1.20 | 1.30 | 1.74 | 0 | 0.31 | 0.04 | 0 | 0.23 | 0.03 |
| 3.25 | 1.04 | 0.89 | 0.68 | 0.49 | 0.91 | 0.44 | 2.41 | 2.35 | 2.06 | 0.06 | 0.57 | 0.12 | 0 | 0.53 | 0.09 |
| 3.35 | 1.11 | 0.98 | 0.60 | 0.53 | 0.79 | 0.10 | 3.60 | 3.13 | 2.41 | 0.12 | 0.93 | 0.30 | 0 | 0.84 | 0.24 |
| 3.45 | 1.07 | 0.99 | 0.53 | 0.55 | 0.72 | 0.04 | 4.15 | 3.57 | 2.60 | 0.29 | 1.97 | 0.49 | 0 | 1.20 | 0.50 |
| 3.55 | 1.00 | 1.02 | 0.45 | 0.67 | 0.73 | 0.13 | 4.10 | 4.12 | 2.82 | 0.57 | 2.60 | 0.84 | 0 | 1.96 | 0.94 |
| 3.65 | 0.93 | 1.04 | 0.41 | 0.62 | 0.72 | 0.29 | 4.01 | 3.12 | 2.63 | 0.93 | 3.04 | 1.47 | 0 | 2.39 | 1.14 |
| 3.75 | 0.84 | 1.04 | 0.43 | 0.75 | 0.74 | 0.47 | 3.10 | 2.50 | 2.25 | 2.01 | 3.69 | 2.06 | 0 | 2.34 | 1.67 |
| 3.85 | 0.78 | 1.04 | 0.43 | 0.79 | 0.77 | 0.72 | 2.26 | 1.85 | 1.87 | 2.49 | 3.20 | 2.34 | 0 | 2.55 | 1.93 |
| 3.95 | 0.71 | 1.13 | 0.48 | 0.86 | 0.89 | 0.91 | 1.68 | 1.45 | 1.63 | 2.49 | 2.69 | 2.55 | 0 | 2.40 | 2.14 |
| 4.05 | 0.68 | 1.30 | 0.59 | 0.90 | 0.93 | 1.08 | 1.33 | 0.78 | 1.37 | 2.48 | 1.76 | 2.43 | 0 | 2.21 | 2.32 |
| 4.15 | 0.65 | 1.47 | 0.75 | 1.00 | 1.04 | 1.03 | 0.94 | 0.61 | 1.11 | 2.15 | 1.66 | 2.00 | 0 | 2.16 | 2.02 |
| 4.25 | 0.65 | 1.54 | 1.01 | 1.14 | 1.10 | 0.95 | 0.78 | 0.50 | 1.02 | 1.95 | 0.71 | 1.81 | 0 | 2.06 | 1.71 |
| 4.35 | 0.68 | 1.48 | 1.28 | 1.43 | 1.15 | 0.78 | 0.66 | 0.44 | 0.91 | 1.38 | 0.45 | 1.67 | 0 | 2.28 | 1.43 |
| 4.45 | 0.75 | 1.29 | 1.57 | 1.62 | 1.27 | 0.67 | 0.53 | 0.44 | 0.82 | 1.03 | 0.30 | 1.20 | 0 | 2.33 | 1.47 |
| 4.55 | 0.79 | 1.08 | 1.77 | 1.64 | 1.26 | 0.54 | 0.49 | 0.42 | 0.86 | 0.92 | 0.06 | 0.90 | 0.04 | 2.15 | 1.14 |
| 4.65 | 0.86 | 0.97 | 1.87 | 1.57 | 1.30 | 0.42 | 0.57 | 0.62 | 0.77 | 0.62 | 0.07 | 0.84 | 0 | 2.29 | 0.90 |
| 4.75 | 0.94 | 0.87 | 1.80 | 1.44 | 1.24 | 0.39 | 0.67 | 0.60 | 0.77 | 0.48 | 0.02 | 0.74 | 0.12 | 1.96 | 0.77 |
| 4.85 | 1.03 | 0.80 | 1.56 | 1.25 | 1.18 | 0.35 | 0.77 | 0.63 | 0.63 | 0.46 | 0.02 | 0.66 | 0.07 | 1.62 | 0.70 |
| 4.95 | 1.11 | 0.70 | 1.30 | 1.05 | 1.04 | 0.39 | 0.85 | 0.59 | 0.58 | 0.31 | 0.04 | 0.55 | 0.25 | 1.42 | 0.56 |
| 5.05 | 1.21 | 0.65 | 1.04 | 0.86 | 0.97 | 0.51 | 0.90 | 0.69 | 0.57 | 0.52 | 0.03 | 0.42 | 0.31 | 1.08 | 0.48 |
| 5.15 | 1.23 | 0.61 | 0.88 | 0.77 | 0.89 | 0.58 | 0.82 | 0.65 | 0.50 | 0.49 | 0.07 | 0.36 | 0.30 | 0.81 | 0.46 |
| 5.25 | 1.26 | 0.59 | 0.80 | 0.70 | 0.89 | 0.70 | 0.78 | 0.84 | 0.47 | 0.60 | 0.05 | 0.44 | 0.60 | 0.52 | 0.43 |
| 5.35 | 1.25 | 0.62 | 0.75 | 0.67 | 0.85 | 0.89 | 0.69 | 0.85 | 0.54 | 0.75 | 0.13 | 0.52 | 0.67 | 0.34 | 0.31 |
| 5.45 | 1.23 | 0.69 | 0.76 | 0.73 | 0.92 | 1.00 | 0.68 | 1.03 | 0.67 | 0.93 | 0.27 | 0.52 | 0.82 | 0.21 | 0.41 |
| 5.55 | 1.16 | 0.77 | 0.81 | 0.80 | 0.94 | 1.12 | 0.70 | 0.96 | 0.76 | 0.77 | 0.42 | 0.69 | 1.05 | 0.20 | 0.44 |
| 5.65 | 1.14 | 0.89 | 0.87 | 0.83 | 0.95 | 1.20 | 0.71 | 1.13 | 0.90 | 0.85 | 0.54 | 0.76 | 0.73 | 0.22 | 0.48 |
| 5.75 | 1.08 | 0.99 | 0.89 | 0.88 | 0.96 | 1.26 | 0.66 | 1.07 | 0.94 | 0.77 | 0.81 | 0.87 | 1.00 | 0.21 | 0.54 |
| 5.85 | 1.07 | 1.08 | 0.92 | 0.91 | 0.99 | 1.24 | 0.70 | 1.13 | 1.07 | 0.61 | 0.81 | 0.91 | 1.12 | 0.20 | 0.52 |
| 5.95 | 1.01 | 1.18 | 0.90 | 0.94 | 1.00 | 1.11 | 0.80 | 1.29 | 1.12 | 0.65 | 1.21 | 1.05 | 0.71 | 0.25 | 0.64 |

At 2075 K:

| r (Å) | O–O | O–Si | O–Sr | O–Cd | O–Pb | Si–Si | Si–Sr | Si–Cd | Si–Pb | Sr–Sr | Sr–Cd | Sr–Pb | Cd–Cd | Cd–Pb | Pb–Pb |
| --- | --- | --- | --- | --- | --- | --- | --- | --- | --- | --- | --- | --- | --- | --- | --- |
| 1.35 | 0 | 0.01 | 0 | 0 | 0 | 0 | 0 | 0 | 0 | 0 | 0 | 0 | 0 | 0 | 0 |
| 1.45 | 0 | 0.99 | 0 | 0 | 0 | 0 | 0 | 0 | 0 | 0 | 0 | 0 | 0 | 0 | 0 |
| 1.55 | 0 | 8.13 | 0 | 0 | 0 | 0 | 0 | 0 | 0 | 0 | 0 | 0 | 0 | 0 | 0 |
| 1.65 | 0 | 11.89 | 0 | 0 | 0 | 0 | 0 | 0 | 0 | 0 | 0 | 0 | 0 | 0 | 0 |
| 1.75 | 0 | 5.84 | 0 | 0 | 0 | 0 | 0 | 0 | 0 | 0 | 0 | 0 | 0 | 0 | 0 |
| 1.85 | 0 | 1.65 | 0 | 0.13 | 0 | 0 | 0 | 0 | 0 | 0 | 0 | 0 | 0 | 0 | 0 |
| 1.95 | 0 | 0.33 | 0.02 | 0.98 | 0.12 | 0 | 0 | 0 | 0 | 0 | 0 | 0 | 0 | 0 | 0 |
| 2.05 | 0 | 0.08 | 0.07 | 2.18 | 0.47 | 0 | 0 | 0 | 0 | 0 | 0 | 0 | 0 | 0 | 0 |
| 2.15 | 0.01 | 0.01 | 0.40 | 2.99 | 1.15 | 0 | 0 | 0 | 0 | 0 | 0 | 0 | 0 | 0 | 0 |
| 2.25 | 0.10 | 0 | 1.13 | 3.00 | 1.72 | 0 | 0 | 0 | 0 | 0 | 0 | 0 | 0 | 0 | 0 |
| 2.35 | 0.41 | 0 | 2.16 | 2.64 | 2.08 | 0 | 0 | 0 | 0 | 0 | 0 | 0 | 0 | 0 | 0 |
| 2.45 | 1.19 | 0.01 | 2.89 | 2.06 | 2.05 | 0 | 0 | 0 | 0 | 0 | 0 | 0 | 0 | 0 | 0 |
| 2.55 | 2.13 | 0.02 | 2.77 | 1.33 | 1.81 | 0.04 | 0 | 0 | 0 | 0 | 0 | 0 | 0 | 0 | 0 |
| 2.65 | 2.80 | 0.04 | 2.72 | 1.02 | 1.71 | 0.33 | 0 | 0.04 | 0.01 | 0 | 0 | 0 | 0 | 0 | 0 |
| 2.75 | 2.62 | 0.10 | 2.29 | 0.84 | 1.49 | 1.14 | 0.02 | 0.18 | 0.09 | 0 | 0 | 0 | 0 | 0.02 | 0 |
| 2.85 | 1.90 | 0.17 | 1.81 | 0.72 | 1.28 | 2.55 | 0.10 | 0.29 | 0.26 | 0 | 0.05 | 0 | 0 | 0.02 | 0 |
| 2.95 | 1.33 | 0.28 | 1.56 | 0.56 | 1.20 | 3.55 | 0.27 | 0.69 | 0.62 | 0.03 | 0.03 | 0 | 0 | 0.05 | 0.02 |
| 3.05 | 0.98 | 0.47 | 1.27 | 0.63 | 1.08 | 3.01 | 0.85 | 1.10 | 1.11 | 0 | 0.26 | 0.03 | 0 | 0.10 | 0.05 |
| 3.15 | 0.92 | 0.65 | 1.03 | 0.52 | 0.92 | 1.76 | 1.51 | 1.39 | 1.57 | 0.02 | 0.31 | 0.04 | 0 | 0.33 | 0.10 |
| 3.25 | 0.95 | 0.79 | 0.86 | 0.58 | 0.88 | 0.75 | 2.47 | 2.28 | 2.00 | 0.06 | 0.59 | 0.16 | 0 | 0.70 | 0.16 |
| 3.35 | 0.96 | 0.85 | 0.73 | 0.56 | 0.82 | 0.21 | 3.10 | 2.95 | 2.29 | 0.14 | 0.99 | 0.32 | 0 | 0.96 | 0.32 |
| 3.45 | 0.94 | 0.90 | 0.65 | 0.65 | 0.81 | 0.12 | 3.50 | 2.98 | 2.63 | 0.34 | 1.55 | 0.61 | 0 | 1.36 | 0.64 |
| 3.55 | 0.92 | 0.92 | 0.58 | 0.68 | 0.76 | 0.16 | 3.65 | 3.02 | 2.62 | 0.53 | 2.28 | 1.06 | 0 | 1.77 | 0.99 |
| 3.65 | 0.86 | 0.93 | 0.51 | 0.66 | 0.75 | 0.33 | 3.39 | 2.70 | 2.65 | 0.84 | 2.72 | 1.31 | 0 | 1.87 | 1.25 |
| 3.75 | 0.80 | 1.03 | 0.52 | 0.77 | 0.82 | 0.47 | 2.96 | 2.31 | 2.41 | 1.88 | 2.72 | 1.73 | 0 | 2.26 | 1.70 |
| 3.85 | 0.77 | 1.09 | 0.56 | 0.87 | 0.79 | 0.59 | 2.62 | 1.72 | 1.98 | 2.02 | 2.73 | 2.02 | 0 | 2.46 | 1.82 |
| 3.95 | 0.73 | 1.21 | 0.62 | 0.91 | 0.86 | 0.78 | 1.96 | 1.20 | 1.63 | 2.01 | 2.67 | 2.16 | 0 | 2.33 | 2.08 |
| 4.05 | 0.72 | 1.39 | 0.68 | 1.01 | 0.87 | 0.93 | 1.54 | 0.93 | 1.42 | 2.20 | 1.82 | 2.14 | 0 | 2.33 | 2.11 |
| 4.15 | 0.72 | 1.49 | 0.78 | 1.10 | 0.96 | 0.92 | 1.26 | 0.86 | 1.21 | 1.79 | 1.57 | 1.91 | 0 | 2.38 | 1.68 |
| 4.25 | 0.74 | 1.49 | 0.95 | 1.26 | 1.09 | 0.86 | 0.91 | 0.64 | 1.03 | 1.88 | 1.09 | 1.99 | 0 | 2.21 | 1.68 |
| 4.35 | 0.78 | 1.39 | 1.16 | 1.30 | 1.13 | 0.78 | 0.81 | 0.61 | 0.90 | 1.75 | 0.85 | 1.50 | 0.05 | 2.20 | 1.49 |
| 4.45 | 0.80 | 1.26 | 1.36 | 1.45 | 1.27 | 0.71 | 0.69 | 0.60 | 0.81 | 1.50 | 0.66 | 1.51 | 0.04 | 2.14 | 1.34 |
| 4.55 | 0.85 | 1.08 | 1.53 | 1.49 | 1.26 | 0.55 | 0.57 | 0.66 | 0.80 | 1.10 | 0.38 | 1.20 | 0.04 | 2.05 | 1.22 |
| 4.65 | 0.90 | 0.97 | 1.58 | 1.45 | 1.31 | 0.52 | 0.58 | 0.69 | 0.80 | 0.78 | 0.29 | 1.00 | 0.12 | 2.14 | 0.89 |
| 4.75 | 0.96 | 0.86 | 1.64 | 1.32 | 1.26 | 0.44 | 0.65 | 0.76 | 0.70 | 0.64 | 0.22 | 0.91 | 0.08 | 1.76 | 0.80 |
| 4.85 | 1.03 | 0.79 | 1.47 | 1.24 | 1.20 | 0.46 | 0.72 | 0.75 | 0.69 | 0.60 | 0.11 | 0.70 | 0.27 | 1.23 | 0.82 |
| 4.95 | 1.09 | 0.73 | 1.32 | 1.02 | 1.13 | 0.51 | 0.71 | 0.81 | 0.65 | 0.45 | 0.14 | 0.58 | 0.11 | 1.27 | 0.58 |
| 5.05 | 1.16 | 0.68 | 1.16 | 0.95 | 1.05 | 0.52 | 0.76 | 0.80 | 0.69 | 0.47 | 0.09 | 0.47 | 0.42 | 1.09 | 0.55 |
| 5.15 | 1.17 | 0.63 | 1.05 | 0.82 | 0.99 | 0.59 | 0.86 | 0.75 | 0.61 | 0.63 | 0.09 | 0.51 | 0.64 | 0.91 | 0.46 |
| 5.25 | 1.20 | 0.64 | 0.94 | 0.78 | 0.91 | 0.70 | 0.77 | 0.74 | 0.61 | 0.51 | 0.14 | 0.51 | 0.61 | 0.70 | 0.47 |
| 5.35 | 1.20 | 0.66 | 0.84 | 0.76 | 0.92 | 0.81 | 0.82 | 0.79 | 0.62 | 0.65 | 0.22 | 0.58 | 0.74 | 0.66 | 0.48 |
| 5.45 | 1.17 | 0.75 | 0.81 | 0.81 | 0.92 | 0.97 | 0.76 | 0.87 | 0.69 | 0.70 | 0.31 | 0.61 | 0.66 | 0.43 | 0.41 |
| 5.55 | 1.16 | 0.78 | 0.86 | 0.81 | 0.89 | 1.09 | 0.71 | 0.90 | 0.77 | 0.74 | 0.43 | 0.69 | 1.33 | 0.41 | 0.42 |
| 5.65 | 1.13 | 0.88 | 0.85 | 0.86 | 0.91 | 1.14 | 0.69 | 1.02 | 0.87 | 0.83 | 0.63 | 0.73 | 1.20 | 0.29 | 0.44 |
| 5.75 | 1.10 | 0.97 | 0.84 | 0.87 | 0.96 | 1.23 | 0.70 | 1.07 | 0.98 | 0.80 | 0.73 | 0.73 | 0.67 | 0.35 | 0.50 |
| 5.85 | 1.04 | 1.04 | 0.88 | 0.91 | 0.92 | 1.21 | 0.75 | 1.19 | 1.07 | 0.66 | 0.88 | 0.94 | 0.83 | 0.27 | 0.61 |
| 5.95 | 1.00 | 1.12 | 0.88 | 0.96 | 0.96 | 1.16 | 0.81 | 1.29 | 1.16 | 0.72 | 0.96 | 0.88 | 0.55 | 0.31 | 0.65 |

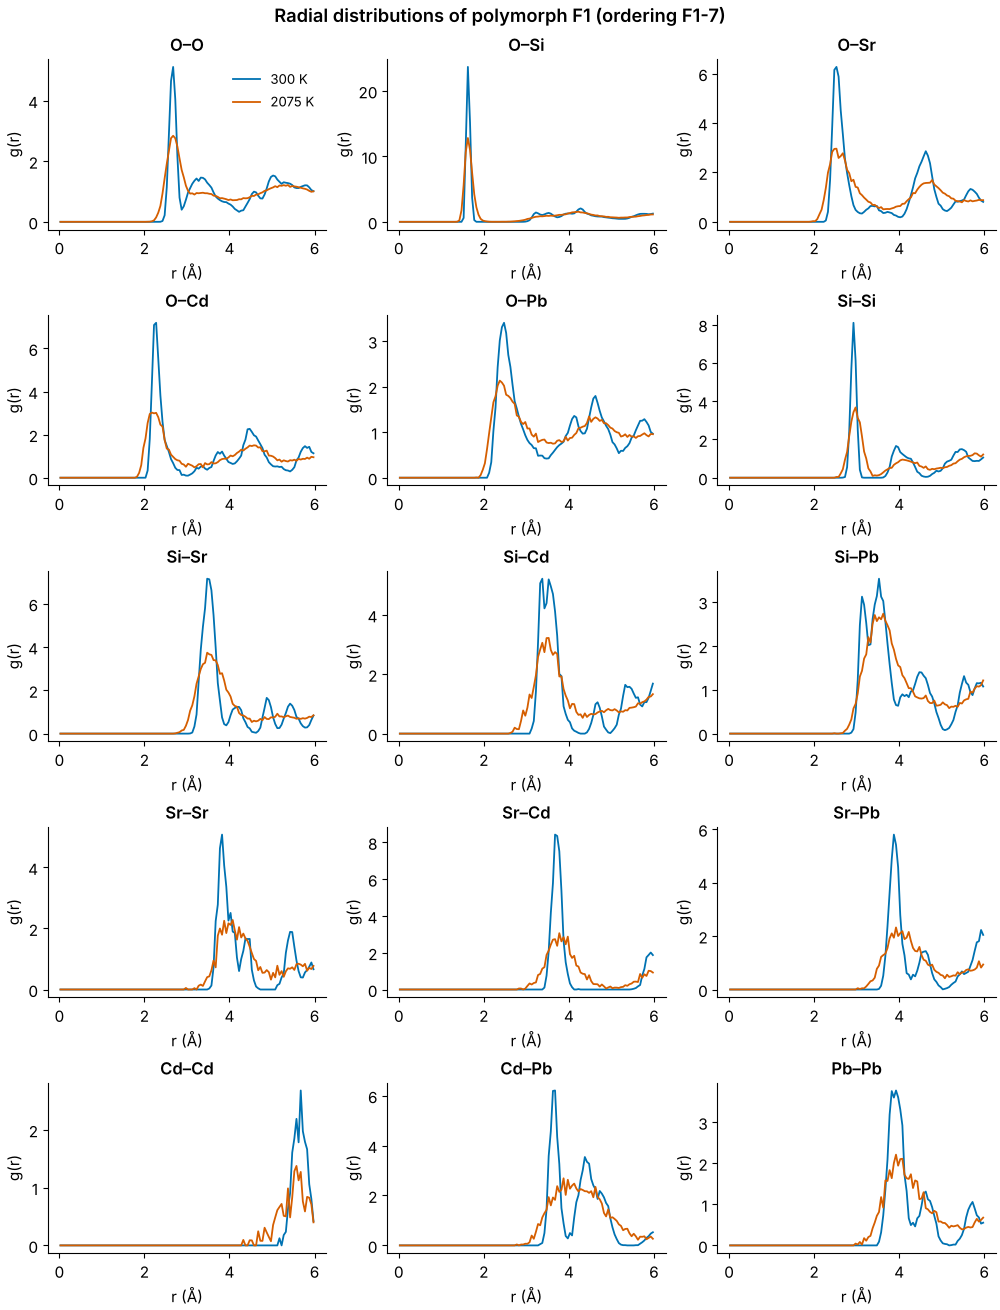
The radial distribution of each pair of elements in polymorph F1 (ordering F1-7), at 300 and 2075 K.

The number of neighbours is the integral of 4πr²ρ g(r) out to the minimum after the first peak, on the finer steps. A peak under 0.8 doesn't count, and a pair is left out unless g(r), smoothed, then falls to under 1 and under 0.6 of the peak within the range gathered.

| T (K) | Pair | Peak (Å) | Height | Minimum (Å) | Of the second round the first | Of the first round the second |
| --- | --- | --- | --- | --- | --- | --- |
| 300 | O–O | 2.68 | 5.1 | 2.95 | 4.26 | 4.26 |
| 750 | O–O | 2.68 | 4.0 | 3.00 | 4.52 | 4.52 |
| 1200 | O–O | 2.68 | 3.4 | 4.25 | 12.15 | 12.15 |
| 1625 | O–O | 2.68 | 3.0 | 4.20 | 11.64 | 11.64 |
| 2075 | O–O | 2.68 | 2.8 | 4.10 | 10.59 | 10.59 |
| 300 | O–Si | 1.62 | 23.7 | 2.05 | 1.33 | 4.00 |
| 750 | O–Si | 1.62 | 18.8 | 2.20 | 1.33 | 4.00 |
| 1200 | O–Si | 1.62 | 16.0 | 2.20 | 1.33 | 4.00 |
| 1625 | O–Si | 1.62 | 13.9 | 2.45 | 1.33 | 4.00 |
| 2075 | O–Si | 1.62 | 12.8 | 2.30 | 1.33 | 4.00 |
| 300 | O–Sr | 2.53 | 6.3 | 4.05 | 1.14 | 10.26 |
| 750 | O–Sr | 2.53 | 4.7 | 3.90 | 1.10 | 9.88 |
| 1200 | O–Sr | 2.58 | 3.9 | 3.85 | 1.07 | 9.67 |
| 1625 | O–Sr | 2.48 | 3.5 | 3.70 | 1.02 | 9.20 |
| 2075 | O–Sr | 2.53 | 3.0 | 3.75 | 1.04 | 9.33 |
| 300 | O–Cd | 2.27 | 7.2 | 3.00 | 0.33 | 5.97 |
| 750 | O–Cd | 2.27 | 5.3 | 3.05 | 0.33 | 5.96 |
| 1200 | O–Cd | 2.23 | 4.5 | 3.00 | 0.32 | 5.76 |
| 1625 | O–Cd | 2.23 | 4.0 | 3.15 | 0.33 | 6.00 |
| 2075 | O–Cd | 2.18 | 3.0 | 3.20 | 0.32 | 5.72 |
| 300 | O–Pb | 2.48 | 3.4 | 3.50 | 1.26 | 7.54 |
| 750 | O–Pb | 2.43 | 2.9 | 3.50 | 1.26 | 7.54 |
| 1200 | O–Pb | 2.38 | 2.6 | 3.60 | 1.33 | 7.97 |
| 1625 | O–Pb | 2.38 | 2.3 | 3.65 | 1.37 | 8.21 |
| 2075 | O–Pb | 2.38 | 2.1 | 3.60 | 1.29 | 7.73 |
| 300 | Si–Si | 2.93 | 8.1 | 3.30 | 2.00 | 2.00 |
| 750 | Si–Si | 2.93 | 5.9 | 3.40 | 2.00 | 2.00 |
| 1200 | Si–Si | 2.93 | 4.6 | 3.40 | 2.00 | 2.00 |
| 1625 | Si–Si | 2.98 | 4.0 | 3.45 | 2.01 | 2.01 |
| 2075 | Si–Si | 2.98 | 3.7 | 3.50 | 2.02 | 2.02 |
| 300 | Si–Sr | 3.48 | 7.2 | 3.95 | 2.01 | 6.04 |
| 750 | Si–Sr | 3.53 | 5.8 | 4.60 | 2.49 | 7.48 |
| 1200 | Si–Sr | 3.53 | 5.0 | 4.60 | 2.49 | 7.47 |
| 1625 | Si–Sr | 3.53 | 4.3 | 4.55 | 2.43 | 7.30 |
| 2075 | Si–Sr | 3.48 | 3.7 | 4.60 | 2.44 | 7.33 |
| 300 | Si–Cd | 3.53 | 5.2 | 4.35 | 1.00 | 6.00 |
| 750 | Si–Cd | 3.48 | 5.0 | 4.35 | 1.00 | 6.00 |
| 1200 | Si–Cd | 3.43 | 4.5 | 4.40 | 1.00 | 5.98 |
| 1625 | Si–Cd | 3.53 | 4.2 | 4.50 | 1.01 | 6.07 |
| 2075 | Si–Cd | 3.53 | 3.2 | 4.35 | 0.91 | 5.46 |
| 300 | Si–Pb | 3.53 | 3.5 | 4.00 | 2.39 | 4.78 |
| 750 | Si–Pb | 3.58 | 3.2 | 5.15 | 4.12 | 8.23 |
| 1200 | Si–Pb | 3.53 | 2.9 | 5.20 | 4.15 | 8.29 |
| 1625 | Si–Pb | 3.58 | 2.9 | 5.25 | 4.16 | 8.32 |
| 2075 | Si–Pb | 3.62 | 2.7 | 5.25 | 4.12 | 8.24 |
| 750 | Sr–Sr | 3.83 | 4.1 | 4.95 | 2.00 | 2.00 |
| 1200 | Sr–Sr | 3.88 | 3.4 | 4.95 | 2.01 | 2.01 |
| 1625 | Sr–Sr | 3.93 | 2.7 | 4.95 | 1.99 | 1.99 |
| 2075 | Sr–Sr | 4.08 | 2.3 | 5.00 | 1.99 | 1.99 |
| 300 | Sr–Cd | 3.68 | 8.4 | 4.40 | 1.00 | 2.00 |
| 750 | Sr–Cd | 3.73 | 6.1 | 4.50 | 1.00 | 2.00 |
| 1200 | Sr–Cd | 3.78 | 4.3 | 4.70 | 1.00 | 2.00 |
| 1625 | Sr–Cd | 3.78 | 3.8 | 4.85 | 1.00 | 1.99 |
| 2075 | Sr–Cd | 3.78 | 3.1 | 5.15 | 1.01 | 2.03 |
| 300 | Sr–Pb | 3.88 | 5.8 | 4.30 | 2.47 | 1.65 |
| 750 | Sr–Pb | 3.88 | 4.0 | 5.10 | 3.50 | 2.33 |
| 1200 | Sr–Pb | 3.88 | 3.2 | 5.20 | 3.56 | 2.37 |
| 1625 | Sr–Pb | 4.03 | 2.7 | 5.20 | 3.54 | 2.36 |
| 2075 | Sr–Pb | 3.93 | 2.3 | 5.10 | 3.41 | 2.27 |
| 300 | Cd–Pb | 3.68 | 6.2 | 4.00 | 2.01 | 0.67 |
| 1625 | Cd–Pb | 3.93 | 2.8 | 5.55 | 5.95 | 1.98 |
| 300 | Pb–Pb | 3.93 | 3.8 | 4.35 | 2.34 | 2.34 |
| 750 | Pb–Pb | 3.88 | 3.3 | 5.25 | 3.35 | 3.35 |
| 1200 | Pb–Pb | 3.93 | 2.6 | 5.20 | 3.39 | 3.39 |
| 1625 | Pb–Pb | 4.03 | 2.3 | 5.40 | 3.61 | 3.61 |
| 2075 | Pb–Pb | 3.93 | 2.2 | 5.55 | 3.73 | 3.73 |

#### Vibrational spectra

Each element's spectrum is the power of the Fourier transform of its velocities, in overlapping windows of 4 ps, with the frequencies corrected for the time step. For comparison the 1440 harmonic modes of the same box were found at 0 K by finite displacements, up to 32.1 THz, and none is imaginary beyond 0.3i THz. The difference between the two is from expansion and anharmonic motion.

The spectrum of O in 1/THz, smoothed by a Gaussian of σ = 0.30 THz, up to 36.8 THz and without the empty rows:

| THz | Harmonic | 300 K | 750 K | 1200 K | 1625 K | 2075 K |
| --- | --- | --- | --- | --- | --- | --- |
| 0.25 | 0.001 | 0.000 | 0.000 | 0.001 | 0.001 | 0.003 |
| 0.75 | 0.002 | 0.003 | 0.002 | 0.003 | 0.005 | 0.009 |
| 1.25 | 0.006 | 0.007 | 0.007 | 0.008 | 0.012 | 0.017 |
| 1.75 | 0.010 | 0.011 | 0.012 | 0.015 | 0.019 | 0.025 |
| 2.25 | 0.012 | 0.014 | 0.017 | 0.021 | 0.025 | 0.033 |
| 2.75 | 0.017 | 0.020 | 0.024 | 0.029 | 0.033 | 0.041 |
| 3.25 | 0.028 | 0.029 | 0.034 | 0.038 | 0.042 | 0.047 |
| 3.75 | 0.041 | 0.038 | 0.042 | 0.045 | 0.048 | 0.051 |
| 4.25 | 0.044 | 0.043 | 0.047 | 0.050 | 0.053 | 0.054 |
| 4.75 | 0.045 | 0.050 | 0.054 | 0.054 | 0.056 | 0.054 |
| 5.25 | 0.055 | 0.056 | 0.056 | 0.055 | 0.054 | 0.050 |
| 5.75 | 0.051 | 0.053 | 0.056 | 0.054 | 0.051 | 0.047 |
| 6.25 | 0.052 | 0.054 | 0.056 | 0.052 | 0.046 | 0.043 |
| 6.75 | 0.060 | 0.056 | 0.050 | 0.046 | 0.042 | 0.042 |
| 7.25 | 0.050 | 0.046 | 0.042 | 0.042 | 0.043 | 0.045 |
| 7.75 | 0.038 | 0.039 | 0.042 | 0.049 | 0.052 | 0.053 |
| 8.25 | 0.049 | 0.052 | 0.059 | 0.064 | 0.063 | 0.058 |
| 8.75 | 0.079 | 0.076 | 0.077 | 0.072 | 0.066 | 0.060 |
| 9.25 | 0.089 | 0.083 | 0.074 | 0.067 | 0.060 | 0.058 |
| 9.75 | 0.077 | 0.068 | 0.058 | 0.054 | 0.052 | 0.054 |
| 10.25 | 0.042 | 0.042 | 0.046 | 0.048 | 0.049 | 0.050 |
| 10.75 | 0.038 | 0.045 | 0.048 | 0.048 | 0.046 | 0.046 |
| 11.25 | 0.052 | 0.050 | 0.046 | 0.043 | 0.040 | 0.041 |
| 11.75 | 0.039 | 0.041 | 0.038 | 0.035 | 0.033 | 0.038 |
| 12.25 | 0.035 | 0.033 | 0.029 | 0.030 | 0.033 | 0.042 |
| 12.75 | 0.024 | 0.028 | 0.030 | 0.038 | 0.044 | 0.049 |
| 13.25 | 0.037 | 0.043 | 0.049 | 0.055 | 0.057 | 0.053 |
| 13.75 | 0.068 | 0.067 | 0.064 | 0.064 | 0.059 | 0.049 |
| 14.25 | 0.069 | 0.069 | 0.069 | 0.063 | 0.058 | 0.044 |
| 14.75 | 0.072 | 0.071 | 0.066 | 0.055 | 0.048 | 0.037 |
| 15.25 | 0.058 | 0.050 | 0.042 | 0.035 | 0.031 | 0.029 |
| 15.75 | 0.025 | 0.020 | 0.018 | 0.018 | 0.019 | 0.025 |
| 16.25 | 0.002 | 0.006 | 0.010 | 0.014 | 0.019 | 0.025 |
| 16.75 | 0.007 | 0.013 | 0.020 | 0.020 | 0.024 | 0.025 |
| 17.25 | 0.029 | 0.028 | 0.027 | 0.020 | 0.020 | 0.021 |
| 17.75 | 0.015 | 0.013 | 0.012 | 0.012 | 0.014 | 0.017 |
| 18.25 | 0.001 | 0.003 | 0.006 | 0.011 | 0.015 | 0.017 |
| 18.75 | 0.000 | 0.004 | 0.010 | 0.017 | 0.018 | 0.017 |
| 19.25 | 0.007 | 0.015 | 0.021 | 0.021 | 0.018 | 0.016 |
| 19.75 | 0.034 | 0.029 | 0.022 | 0.016 | 0.015 | 0.016 |
| 20.25 | 0.019 | 0.014 | 0.012 | 0.012 | 0.015 | 0.015 |
| 20.75 | 0.005 | 0.007 | 0.010 | 0.015 | 0.016 | 0.015 |
| 21.25 | 0.007 | 0.010 | 0.015 | 0.017 | 0.016 | 0.014 |
| 21.75 | 0.014 | 0.019 | 0.019 | 0.016 | 0.013 | 0.012 |
| 22.25 | 0.024 | 0.025 | 0.015 | 0.011 | 0.010 | 0.012 |
| 22.75 | 0.022 | 0.015 | 0.007 | 0.007 | 0.010 | 0.012 |
| 23.25 | 0.004 | 0.004 | 0.004 | 0.007 | 0.011 | 0.014 |
| 23.75 | 0.000 | 0.001 | 0.004 | 0.009 | 0.013 | 0.016 |
| 24.25 | 0.000 | 0.001 | 0.005 | 0.013 | 0.017 | 0.020 |
| 24.75 | 0.000 | 0.002 | 0.010 | 0.018 | 0.021 | 0.024 |
| 25.25 | 0.000 | 0.007 | 0.019 | 0.022 | 0.026 | 0.028 |
| 25.75 | 0.010 | 0.023 | 0.022 | 0.027 | 0.033 | 0.031 |
| 26.25 | 0.031 | 0.026 | 0.027 | 0.036 | 0.038 | 0.033 |
| 26.75 | 0.025 | 0.032 | 0.041 | 0.043 | 0.040 | 0.034 |
| 27.25 | 0.047 | 0.049 | 0.048 | 0.048 | 0.039 | 0.033 |
| 27.75 | 0.047 | 0.052 | 0.054 | 0.046 | 0.036 | 0.030 |
| 28.25 | 0.057 | 0.062 | 0.051 | 0.037 | 0.032 | 0.027 |
| 28.75 | 0.071 | 0.054 | 0.038 | 0.031 | 0.027 | 0.024 |
| 29.25 | 0.047 | 0.035 | 0.031 | 0.027 | 0.022 | 0.019 |
| 29.75 | 0.035 | 0.030 | 0.025 | 0.021 | 0.017 | 0.016 |
| 30.25 | 0.029 | 0.024 | 0.018 | 0.014 | 0.013 | 0.012 |
| 30.75 | 0.021 | 0.015 | 0.012 | 0.009 | 0.009 | 0.009 |
| 31.25 | 0.012 | 0.010 | 0.008 | 0.007 | 0.006 | 0.007 |
| 31.75 | 0.007 | 0.006 | 0.005 | 0.004 | 0.004 | 0.005 |
| 32.25 | 0.002 | 0.002 | 0.002 | 0.003 | 0.003 | 0.004 |
| 32.75 | 0.000 | 0.001 | 0.001 | 0.002 | 0.002 | 0.003 |
| 33.25 | 0.000 | 0.000 | 0.001 | 0.002 | 0.002 | 0.002 |
| 33.75 | 0.000 | 0.000 | 0.001 | 0.001 | 0.002 | 0.002 |
| 34.25 | 0.000 | 0.000 | 0.001 | 0.001 | 0.001 | 0.002 |
| 34.75 | 0.000 | 0.000 | 0.001 | 0.001 | 0.001 | 0.002 |
| 35.25 | 0.000 | 0.000 | 0.001 | 0.001 | 0.001 | 0.001 |
| 35.75 | 0.000 | 0.000 | 0.000 | 0.001 | 0.001 | 0.001 |
| 36.25 | 0.000 | 0.000 | 0.000 | 0.001 | 0.001 | 0.001 |
| 36.75 | 0.000 | 0.000 | 0.000 | 0.001 | 0.001 | 0.001 |

The spectrum of Si in 1/THz, smoothed by a Gaussian of σ = 0.30 THz, up to 36.8 THz and without the empty rows:

| THz | Harmonic | 300 K | 750 K | 1200 K | 1625 K | 2075 K |
| --- | --- | --- | --- | --- | --- | --- |
| 0.25 | 0.002 | 0.001 | 0.001 | 0.001 | 0.001 | 0.002 |
| 0.75 | 0.003 | 0.004 | 0.004 | 0.005 | 0.007 | 0.009 |
| 1.25 | 0.009 | 0.010 | 0.009 | 0.011 | 0.014 | 0.018 |
| 1.75 | 0.015 | 0.015 | 0.016 | 0.019 | 0.022 | 0.026 |
| 2.25 | 0.017 | 0.018 | 0.023 | 0.025 | 0.028 | 0.032 |
| 2.75 | 0.022 | 0.025 | 0.029 | 0.032 | 0.035 | 0.037 |
| 3.25 | 0.032 | 0.033 | 0.038 | 0.039 | 0.040 | 0.040 |
| 3.75 | 0.042 | 0.039 | 0.041 | 0.043 | 0.043 | 0.042 |
| 4.25 | 0.043 | 0.042 | 0.045 | 0.045 | 0.045 | 0.042 |
| 4.75 | 0.046 | 0.049 | 0.051 | 0.047 | 0.045 | 0.040 |
| 5.25 | 0.055 | 0.053 | 0.050 | 0.045 | 0.041 | 0.035 |
| 5.75 | 0.048 | 0.047 | 0.046 | 0.040 | 0.035 | 0.030 |
| 6.25 | 0.043 | 0.042 | 0.040 | 0.035 | 0.029 | 0.026 |
| 6.75 | 0.041 | 0.036 | 0.030 | 0.027 | 0.024 | 0.023 |
| 7.25 | 0.029 | 0.025 | 0.022 | 0.021 | 0.021 | 0.023 |
| 7.75 | 0.018 | 0.018 | 0.019 | 0.022 | 0.023 | 0.026 |
| 8.25 | 0.018 | 0.020 | 0.023 | 0.025 | 0.027 | 0.028 |
| 8.75 | 0.026 | 0.025 | 0.027 | 0.026 | 0.027 | 0.029 |
| 9.25 | 0.029 | 0.027 | 0.025 | 0.024 | 0.025 | 0.028 |
| 9.75 | 0.022 | 0.020 | 0.020 | 0.023 | 0.025 | 0.028 |
| 10.25 | 0.011 | 0.015 | 0.022 | 0.026 | 0.028 | 0.030 |
| 10.75 | 0.020 | 0.025 | 0.030 | 0.032 | 0.032 | 0.032 |
| 11.25 | 0.035 | 0.036 | 0.034 | 0.034 | 0.033 | 0.034 |
| 11.75 | 0.032 | 0.035 | 0.035 | 0.032 | 0.033 | 0.038 |
| 12.25 | 0.036 | 0.033 | 0.031 | 0.034 | 0.039 | 0.049 |
| 12.75 | 0.029 | 0.036 | 0.041 | 0.049 | 0.056 | 0.058 |
| 13.25 | 0.053 | 0.057 | 0.061 | 0.065 | 0.064 | 0.059 |
| 13.75 | 0.077 | 0.072 | 0.065 | 0.061 | 0.055 | 0.049 |
| 14.25 | 0.057 | 0.055 | 0.052 | 0.047 | 0.043 | 0.037 |
| 14.75 | 0.044 | 0.044 | 0.042 | 0.036 | 0.032 | 0.030 |
| 15.25 | 0.035 | 0.032 | 0.027 | 0.023 | 0.021 | 0.025 |
| 15.75 | 0.017 | 0.014 | 0.013 | 0.013 | 0.016 | 0.025 |
| 16.25 | 0.002 | 0.005 | 0.009 | 0.013 | 0.020 | 0.029 |
| 16.75 | 0.009 | 0.016 | 0.024 | 0.025 | 0.031 | 0.032 |
| 17.25 | 0.039 | 0.035 | 0.034 | 0.026 | 0.025 | 0.026 |
| 17.75 | 0.019 | 0.016 | 0.015 | 0.014 | 0.017 | 0.021 |
| 18.25 | 0.001 | 0.003 | 0.007 | 0.012 | 0.017 | 0.021 |
| 18.75 | 0.000 | 0.003 | 0.009 | 0.017 | 0.021 | 0.024 |
| 19.25 | 0.005 | 0.012 | 0.018 | 0.022 | 0.025 | 0.027 |
| 19.75 | 0.023 | 0.021 | 0.021 | 0.023 | 0.028 | 0.031 |
| 20.25 | 0.013 | 0.015 | 0.020 | 0.027 | 0.035 | 0.034 |
| 20.75 | 0.014 | 0.019 | 0.028 | 0.039 | 0.039 | 0.034 |
| 21.25 | 0.024 | 0.030 | 0.043 | 0.046 | 0.038 | 0.029 |
| 21.75 | 0.043 | 0.053 | 0.051 | 0.041 | 0.028 | 0.023 |
| 22.25 | 0.066 | 0.066 | 0.039 | 0.025 | 0.018 | 0.018 |
| 22.75 | 0.056 | 0.039 | 0.017 | 0.013 | 0.014 | 0.016 |
| 23.25 | 0.010 | 0.008 | 0.007 | 0.010 | 0.014 | 0.018 |
| 23.75 | 0.000 | 0.002 | 0.005 | 0.010 | 0.015 | 0.021 |
| 24.25 | 0.000 | 0.002 | 0.006 | 0.013 | 0.019 | 0.025 |
| 24.75 | 0.000 | 0.002 | 0.010 | 0.019 | 0.025 | 0.031 |
| 25.25 | 0.000 | 0.007 | 0.018 | 0.025 | 0.033 | 0.035 |
| 25.75 | 0.008 | 0.020 | 0.023 | 0.035 | 0.042 | 0.038 |
| 26.25 | 0.026 | 0.025 | 0.034 | 0.047 | 0.047 | 0.040 |
| 26.75 | 0.027 | 0.042 | 0.054 | 0.054 | 0.050 | 0.042 |
| 27.25 | 0.064 | 0.065 | 0.060 | 0.059 | 0.051 | 0.045 |
| 27.75 | 0.059 | 0.064 | 0.069 | 0.062 | 0.053 | 0.045 |
| 28.25 | 0.075 | 0.084 | 0.074 | 0.058 | 0.053 | 0.044 |
| 28.75 | 0.102 | 0.080 | 0.065 | 0.056 | 0.049 | 0.041 |
| 29.25 | 0.075 | 0.063 | 0.060 | 0.052 | 0.042 | 0.035 |
| 29.75 | 0.070 | 0.063 | 0.054 | 0.043 | 0.034 | 0.029 |
| 30.25 | 0.062 | 0.054 | 0.040 | 0.031 | 0.026 | 0.023 |
| 30.75 | 0.048 | 0.034 | 0.025 | 0.020 | 0.019 | 0.017 |
| 31.25 | 0.027 | 0.022 | 0.017 | 0.014 | 0.013 | 0.013 |
| 31.75 | 0.018 | 0.014 | 0.010 | 0.009 | 0.008 | 0.009 |
| 32.25 | 0.006 | 0.005 | 0.004 | 0.005 | 0.005 | 0.006 |
| 32.75 | 0.000 | 0.001 | 0.002 | 0.003 | 0.004 | 0.005 |
| 33.25 | 0.000 | 0.001 | 0.002 | 0.002 | 0.003 | 0.004 |
| 33.75 | 0.000 | 0.001 | 0.001 | 0.002 | 0.002 | 0.003 |
| 34.25 | 0.000 | 0.000 | 0.001 | 0.002 | 0.002 | 0.002 |
| 34.75 | 0.000 | 0.000 | 0.001 | 0.001 | 0.002 | 0.002 |
| 35.25 | 0.000 | 0.000 | 0.001 | 0.001 | 0.001 | 0.002 |
| 35.75 | 0.000 | 0.000 | 0.001 | 0.001 | 0.001 | 0.002 |
| 36.25 | 0.000 | 0.000 | 0.001 | 0.001 | 0.001 | 0.001 |
| 36.75 | 0.000 | 0.000 | 0.000 | 0.001 | 0.001 | 0.001 |

The spectrum of Sr in 1/THz, smoothed by a Gaussian of σ = 0.30 THz, up to 36.8 THz and without the empty rows:

| THz | Harmonic | 300 K | 750 K | 1200 K | 1625 K | 2075 K |
| --- | --- | --- | --- | --- | --- | --- |
| 0.25 | 0.005 | 0.003 | 0.002 | 0.003 | 0.005 | 0.007 |
| 0.75 | 0.010 | 0.015 | 0.012 | 0.015 | 0.023 | 0.035 |
| 1.25 | 0.031 | 0.037 | 0.036 | 0.046 | 0.060 | 0.087 |
| 1.75 | 0.062 | 0.071 | 0.079 | 0.097 | 0.110 | 0.154 |
| 2.25 | 0.124 | 0.139 | 0.156 | 0.163 | 0.180 | 0.222 |
| 2.75 | 0.219 | 0.241 | 0.239 | 0.237 | 0.253 | 0.277 |
| 3.25 | 0.262 | 0.278 | 0.288 | 0.287 | 0.289 | 0.285 |
| 3.75 | 0.299 | 0.266 | 0.278 | 0.274 | 0.260 | 0.248 |
| 4.25 | 0.236 | 0.194 | 0.213 | 0.216 | 0.213 | 0.188 |
| 4.75 | 0.146 | 0.160 | 0.168 | 0.178 | 0.171 | 0.138 |
| 5.25 | 0.166 | 0.174 | 0.156 | 0.146 | 0.128 | 0.099 |
| 5.75 | 0.141 | 0.136 | 0.123 | 0.104 | 0.089 | 0.067 |
| 6.25 | 0.102 | 0.103 | 0.087 | 0.070 | 0.058 | 0.043 |
| 6.75 | 0.079 | 0.069 | 0.051 | 0.043 | 0.036 | 0.029 |
| 7.25 | 0.040 | 0.033 | 0.026 | 0.025 | 0.023 | 0.021 |
| 7.75 | 0.015 | 0.015 | 0.014 | 0.017 | 0.016 | 0.016 |
| 8.25 | 0.008 | 0.010 | 0.010 | 0.012 | 0.013 | 0.012 |
| 8.75 | 0.008 | 0.008 | 0.009 | 0.009 | 0.010 | 0.010 |
| 9.25 | 0.008 | 0.008 | 0.007 | 0.008 | 0.008 | 0.008 |
| 9.75 | 0.006 | 0.006 | 0.006 | 0.007 | 0.007 | 0.007 |
| 10.25 | 0.003 | 0.004 | 0.005 | 0.006 | 0.006 | 0.006 |
| 10.75 | 0.003 | 0.004 | 0.005 | 0.005 | 0.006 | 0.005 |
| 11.25 | 0.004 | 0.004 | 0.004 | 0.005 | 0.005 | 0.004 |
| 11.75 | 0.002 | 0.003 | 0.003 | 0.004 | 0.004 | 0.004 |
| 12.25 | 0.002 | 0.002 | 0.002 | 0.003 | 0.003 | 0.003 |
| 12.75 | 0.001 | 0.002 | 0.002 | 0.002 | 0.003 | 0.003 |
| 13.25 | 0.001 | 0.001 | 0.002 | 0.002 | 0.003 | 0.003 |
| 13.75 | 0.001 | 0.002 | 0.002 | 0.002 | 0.003 | 0.002 |
| 14.25 | 0.002 | 0.002 | 0.002 | 0.002 | 0.003 | 0.002 |
| 14.75 | 0.002 | 0.003 | 0.002 | 0.002 | 0.002 | 0.002 |
| 15.25 | 0.002 | 0.002 | 0.002 | 0.002 | 0.002 | 0.002 |
| 15.75 | 0.001 | 0.001 | 0.001 | 0.001 | 0.001 | 0.001 |
| 16.25 | 0.000 | 0.000 | 0.001 | 0.001 | 0.001 | 0.001 |
| 16.75 | 0.000 | 0.000 | 0.001 | 0.001 | 0.001 | 0.001 |
| 17.25 | 0.000 | 0.000 | 0.001 | 0.001 | 0.001 | 0.001 |
| 17.75 | 0.000 | 0.000 | 0.000 | 0.000 | 0.001 | 0.001 |
| 18.25 | 0.000 | 0.000 | 0.000 | 0.000 | 0.001 | 0.001 |
| 18.75 | 0.000 | 0.000 | 0.000 | 0.000 | 0.001 | 0.001 |
| 19.25 | 0.000 | 0.000 | 0.000 | 0.000 | 0.001 | 0.001 |

The spectrum of Cd in 1/THz, smoothed by a Gaussian of σ = 0.30 THz, up to 36.8 THz and without the empty rows:

| THz | Harmonic | 300 K | 750 K | 1200 K | 1625 K | 2075 K |
| --- | --- | --- | --- | --- | --- | --- |
| 0.25 | 0.006 | 0.004 | 0.004 | 0.007 | 0.012 | 0.022 |
| 0.75 | 0.025 | 0.042 | 0.035 | 0.047 | 0.064 | 0.094 |
| 1.25 | 0.136 | 0.154 | 0.123 | 0.142 | 0.159 | 0.198 |
| 1.75 | 0.258 | 0.254 | 0.229 | 0.243 | 0.240 | 0.290 |
| 2.25 | 0.243 | 0.240 | 0.274 | 0.279 | 0.286 | 0.308 |
| 2.75 | 0.216 | 0.240 | 0.282 | 0.283 | 0.297 | 0.270 |
| 3.25 | 0.254 | 0.256 | 0.283 | 0.261 | 0.250 | 0.214 |
| 3.75 | 0.235 | 0.207 | 0.211 | 0.201 | 0.188 | 0.150 |
| 4.25 | 0.149 | 0.130 | 0.132 | 0.142 | 0.133 | 0.103 |
| 4.75 | 0.098 | 0.109 | 0.108 | 0.106 | 0.092 | 0.074 |
| 5.25 | 0.105 | 0.105 | 0.082 | 0.070 | 0.064 | 0.054 |
| 5.75 | 0.059 | 0.058 | 0.051 | 0.043 | 0.046 | 0.042 |
| 6.25 | 0.034 | 0.039 | 0.041 | 0.034 | 0.033 | 0.030 |
| 6.75 | 0.039 | 0.036 | 0.032 | 0.027 | 0.022 | 0.022 |
| 7.25 | 0.032 | 0.027 | 0.021 | 0.020 | 0.016 | 0.016 |
| 7.75 | 0.022 | 0.019 | 0.014 | 0.013 | 0.013 | 0.012 |
| 8.25 | 0.015 | 0.013 | 0.011 | 0.010 | 0.010 | 0.010 |
| 8.75 | 0.012 | 0.010 | 0.009 | 0.009 | 0.008 | 0.008 |
| 9.25 | 0.011 | 0.009 | 0.008 | 0.008 | 0.007 | 0.008 |
| 9.75 | 0.009 | 0.008 | 0.006 | 0.006 | 0.006 | 0.007 |
| 10.25 | 0.004 | 0.004 | 0.005 | 0.005 | 0.006 | 0.006 |
| 10.75 | 0.002 | 0.003 | 0.004 | 0.004 | 0.005 | 0.006 |
| 11.25 | 0.002 | 0.003 | 0.004 | 0.004 | 0.005 | 0.006 |
| 11.75 | 0.003 | 0.004 | 0.004 | 0.004 | 0.004 | 0.005 |
| 12.25 | 0.005 | 0.004 | 0.003 | 0.003 | 0.004 | 0.004 |
| 12.75 | 0.002 | 0.002 | 0.002 | 0.003 | 0.003 | 0.004 |
| 13.25 | 0.001 | 0.002 | 0.002 | 0.003 | 0.003 | 0.004 |
| 13.75 | 0.002 | 0.002 | 0.003 | 0.003 | 0.003 | 0.004 |
| 14.25 | 0.003 | 0.003 | 0.003 | 0.003 | 0.003 | 0.003 |
| 14.75 | 0.003 | 0.003 | 0.003 | 0.003 | 0.003 | 0.003 |
| 15.25 | 0.003 | 0.002 | 0.002 | 0.002 | 0.002 | 0.002 |
| 15.75 | 0.002 | 0.002 | 0.002 | 0.002 | 0.002 | 0.002 |
| 16.25 | 0.000 | 0.001 | 0.001 | 0.001 | 0.001 | 0.002 |
| 16.75 | 0.000 | 0.000 | 0.001 | 0.001 | 0.001 | 0.002 |
| 17.25 | 0.001 | 0.001 | 0.001 | 0.001 | 0.001 | 0.001 |
| 17.75 | 0.001 | 0.001 | 0.001 | 0.001 | 0.001 | 0.001 |
| 18.25 | 0.000 | 0.000 | 0.000 | 0.001 | 0.001 | 0.001 |
| 18.75 | 0.000 | 0.000 | 0.000 | 0.001 | 0.001 | 0.001 |
| 19.25 | 0.000 | 0.000 | 0.000 | 0.001 | 0.001 | 0.001 |
| 19.75 | 0.000 | 0.000 | 0.000 | 0.000 | 0.001 | 0.001 |
| 20.25 | 0.000 | 0.000 | 0.000 | 0.000 | 0.000 | 0.001 |

The spectrum of Pb in 1/THz, smoothed by a Gaussian of σ = 0.30 THz, up to 36.8 THz and without the empty rows:

| THz | Harmonic | 300 K | 750 K | 1200 K | 1625 K | 2075 K |
| --- | --- | --- | --- | --- | --- | --- |
| 0.25 | 0.013 | 0.009 | 0.010 | 0.017 | 0.035 | 0.044 |
| 0.75 | 0.062 | 0.097 | 0.097 | 0.145 | 0.208 | 0.226 |
| 1.25 | 0.320 | 0.359 | 0.359 | 0.417 | 0.467 | 0.466 |
| 1.75 | 0.531 | 0.528 | 0.521 | 0.524 | 0.485 | 0.463 |
| 2.25 | 0.425 | 0.404 | 0.415 | 0.375 | 0.317 | 0.303 |
| 2.75 | 0.257 | 0.244 | 0.241 | 0.198 | 0.175 | 0.169 |
| 3.25 | 0.136 | 0.130 | 0.128 | 0.107 | 0.099 | 0.099 |
| 3.75 | 0.085 | 0.072 | 0.070 | 0.064 | 0.059 | 0.063 |
| 4.25 | 0.047 | 0.043 | 0.044 | 0.042 | 0.039 | 0.041 |
| 4.75 | 0.033 | 0.033 | 0.032 | 0.029 | 0.028 | 0.029 |
| 5.25 | 0.025 | 0.024 | 0.021 | 0.019 | 0.019 | 0.019 |
| 5.75 | 0.013 | 0.013 | 0.013 | 0.012 | 0.013 | 0.013 |
| 6.25 | 0.007 | 0.008 | 0.009 | 0.009 | 0.009 | 0.009 |
| 6.75 | 0.006 | 0.006 | 0.006 | 0.006 | 0.006 | 0.007 |
| 7.25 | 0.003 | 0.003 | 0.004 | 0.004 | 0.004 | 0.005 |
| 7.75 | 0.002 | 0.002 | 0.002 | 0.003 | 0.003 | 0.004 |
| 8.25 | 0.001 | 0.002 | 0.002 | 0.003 | 0.003 | 0.003 |
| 8.75 | 0.002 | 0.002 | 0.002 | 0.002 | 0.003 | 0.003 |
| 9.25 | 0.003 | 0.002 | 0.002 | 0.002 | 0.002 | 0.003 |
| 9.75 | 0.002 | 0.002 | 0.002 | 0.002 | 0.002 | 0.003 |
| 10.25 | 0.001 | 0.001 | 0.001 | 0.002 | 0.002 | 0.002 |
| 10.75 | 0.001 | 0.001 | 0.002 | 0.002 | 0.002 | 0.002 |
| 11.25 | 0.002 | 0.002 | 0.002 | 0.002 | 0.002 | 0.002 |
| 11.75 | 0.002 | 0.002 | 0.002 | 0.002 | 0.002 | 0.002 |
| 12.25 | 0.002 | 0.002 | 0.002 | 0.001 | 0.001 | 0.002 |
| 12.75 | 0.001 | 0.001 | 0.001 | 0.001 | 0.001 | 0.002 |
| 13.25 | 0.001 | 0.001 | 0.001 | 0.001 | 0.001 | 0.002 |
| 13.75 | 0.001 | 0.001 | 0.001 | 0.001 | 0.001 | 0.001 |
| 14.25 | 0.001 | 0.001 | 0.001 | 0.001 | 0.001 | 0.001 |
| 14.75 | 0.001 | 0.001 | 0.001 | 0.001 | 0.001 | 0.001 |
| 15.25 | 0.001 | 0.001 | 0.001 | 0.001 | 0.001 | 0.001 |
| 15.75 | 0.001 | 0.001 | 0.000 | 0.001 | 0.001 | 0.001 |
| 16.25 | 0.000 | 0.000 | 0.000 | 0.000 | 0.000 | 0.001 |
| 16.75 | 0.000 | 0.000 | 0.000 | 0.000 | 0.000 | 0.001 |

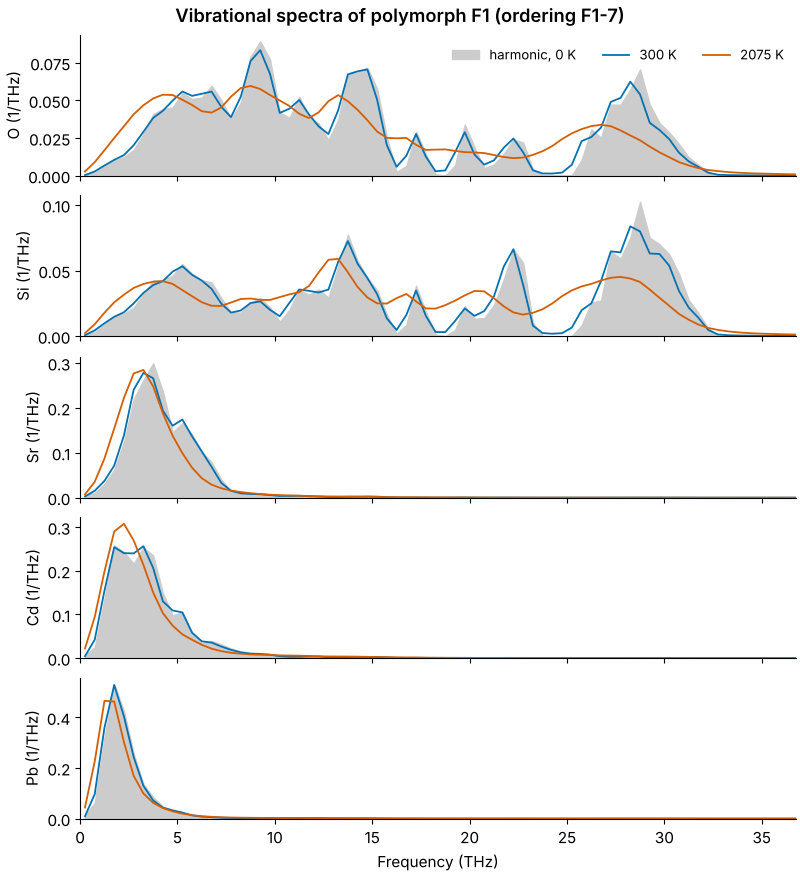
Each element's vibrational spectrum in polymorph F1 (ordering F1-7), from its velocities at 300 and 2075 K, over the harmonic spectrum of the same box at 0 K (grey). Each curve has an area of 1.

Each element's mean frequency is the first moment of its spectrum before smoothing, from 0.2 THz to a quarter above the highest harmonic mode. Broad tails count in it, so it can rise while the peaks fall. The table has it in THz, with the error from the scatter between parts of the run, and its change from the harmonic one.

| Element | Harmonic | 300 K | 750 K | 1200 K | 1625 K | 2075 K |
| --- | --- | --- | --- | --- | --- | --- |
| O | 14.61 | 14.49 ± 0.08 (−0.8%) | 14.23 ± 0.13 (−2.6%) | 14.05 ± 0.07 (−3.8%) | 13.87 ± 0.02 (−5.1%) | 13.59 ± 0.09 (−7.0%) |
| Si | 17.57 | 17.39 ± 0.09 (−1.0%) | 17.05 ± 0.17 (−2.9%) | 16.84 ± 0.10 (−4.2%) | 16.60 ± 0.03 (−5.5%) | 16.30 ± 0.12 (−7.2%) |
| Sr | 4.31 | 4.28 ± 0.04 (−0.7%) | 4.21 ± 0.03 (−2.3%) | 4.16 ± 0.02 (−3.5%) | 4.05 ± 0.02 (−6.0%) | 3.80 ± 0.02 (−11.9%) |
| Cd | 3.63 | 3.58 ± 0.01 (−1.6%) | 3.56 ± 0.04 (−1.9%) | 3.50 ± 0.04 (−3.7%) | 3.44 ± 0.03 (−5.3%) | 3.31 ± 0.04 (−9.0%) |
| Pb | 2.40 | 2.35 ± 0.02 (−2.0%) | 2.36 ± 0.01 (−1.7%) | 2.26 ± 0.02 (−5.7%) | 2.18 ± 0.02 (−9.3%) | 2.20 ± 0.03 (−8.4%) |

### Over the orderings

Averaged over these orderings, with their spread and their mean error in quadrature, the volume at 300 K is 13.929 ± 0.016 Å³ per atom, the volume's expansion is 32 ± 2 × 10⁻⁶/K and the heat capacity is 3.20 ± 0.04 k per atom.

## NMR shieldings of Sr2CdSi6Pb3O18, polymorph F1

A magnetic field drives currents in the electrons, whose own field at a nucleus is −σB. The shielding tensor σ has principal values σ₁₁ ≤ σ₂₂ ≤ σ₃₃. Their mean is the isotropic shielding, which places a line under fast spinning. The span σ₃₃ − σ₁₁ and the skew, 3(mean − σ₂₂)/span, give the shape of a powder's line at rest. A spectrum shows shifts and not shieldings, δ = σ(reference) − σ, so each reference here is calculated too.

VASP finds the currents by linear response with gauge-including projectors (GIPAW), at a cutoff of 600 eV and with scalar relativity. It has that response neither for hybrids nor with the kinetic-energy density, so the functional is r²SCAN-L, the form of r²SCAN that takes the density's Laplacian in its place, on the structures as r²SCAN+rVV10 relaxed them. Its gaps are too narrow, which tends to stretch the differences between sites. The k-meshes are moved off Γ, which makes them converge faster, and each crystal is run on two. Their difference is the error bar, which leaves out the functional's error, vibrations and spin–orbit coupling. That last omission matters at and beside Pb.

VASP lists each atom's tensor without and with the field of the sample's own magnetisation. The first is used here, and that field is added for a sphere from the valence electrons' susceptibility, since spherical cores add nothing to another nucleus's isotropic shielding. VASP has two approximations to that susceptibility, and this is the one called vGv, whereas its own second column takes pGv. The tensors are then averaged over the crystal's symmetry, of which VASP may use only a part.

Orderings of polymorph F1: F1-1, P-1, 60 atoms, standing for orderings with 58% of the polymorph's weight at 300 K; F1-7, P1, 60 atoms, standing for orderings with 31% of the polymorph's weight at 300 K. Sr has a softer PAW file than is usual for shieldings, and ± leaves out any error from that.

For reference, CdSi6Pb8O21, SrSiO3, SiO2 and CdSiO3 are relaxed in the same way and put through the same calculation. They made up the lowest mixture of competing phases at 0 K in the learned potential of the structure search. DFT may favour another mixture, so a sample that split could hold other phases, with other spectra.

### Sr2CdSi6Pb3O18, polymorph F1, ordering F1-1

Within 0.02 Å its space group is P-1, and its cell of 60 atoms has these vectors in Å, which fix x, y and z: a₁ = (8.4459, 0.0000, 0.0000); a₂ = (-1.7010, 9.5038, 0.0000); a₃ = (-0.0437, -3.4445, 10.3432). Each atom's number in VASP's tables for this cell (a supercell has its own), its site and its fractional coordinates are:

```
  1 O1    0.18053 0.61768 0.42134
  2 O1    0.81946 0.38232 0.57866
  3 O2    0.35541 0.61535 0.87366
  4 O3    0.77650 0.09796 0.89753
  5 O4    0.00352 0.62423 0.88255
  6 O2    0.64459 0.38465 0.12634
  7 O5    0.00661 0.73750 0.61996
  8 O6    0.50086 0.38141 0.59019
  9 O7    0.06841 0.85833 0.43283
 10 O7    0.93159 0.14167 0.56717
 11 O8    0.88087 0.87442 0.93306
 12 O9    0.23787 0.93909 0.86394
 13 O10   0.61649 0.26271 0.36912
 14 O11   0.49755 0.27132 0.89685
 15 O12   0.89140 0.73103 0.10815
 16 O3    0.22350 0.90204 0.10247
 17 O9    0.76213 0.06091 0.13606
 18 O13   0.62194 0.13138 0.55399
 19 O14   0.67984 0.62513 0.90195
 20 O14   0.32016 0.37487 0.09805
 21 O15   0.85732 0.59711 0.39117
 22 O16   0.25819 0.08752 0.39537
 23 O6    0.49914 0.61859 0.40981
 24 O15   0.14268 0.40289 0.60883
 25 O11   0.50245 0.72867 0.10315
 26 O4    0.99648 0.37577 0.11745
 27 O17   0.57306 0.87172 0.93102
 28 O17   0.42694 0.12828 0.06898
 29 O13   0.37806 0.86862 0.44601
 30 O18   0.74473 0.93920 0.36364
 31 O12   0.10860 0.26897 0.89185
 32 O5    0.99339 0.26250 0.38004
 33 O10   0.38351 0.73729 0.63088
 34 O16   0.74181 0.91248 0.60463
 35 O18   0.25527 0.06081 0.63636
 36 O8    0.11913 0.12558 0.06693
 37 Si1   0.52350 0.70669 0.95204
 38 Si2   0.86791 0.71109 0.95658
 39 Si3   0.74869 0.98749 0.98182
 40 Si3   0.25131 0.01251 0.01818
 41 Si4   0.97685 0.30191 0.53425
 42 Si5   0.63577 0.29006 0.52314
 43 Si4   0.02315 0.69809 0.46575
 44 Si5   0.36423 0.70994 0.47686
 45 Si6   0.24266 0.97993 0.48260
 46 Si6   0.75734 0.02006 0.51740
 47 Si1   0.47650 0.29331 0.04796
 48 Si2   0.13209 0.28891 0.04342
 49 Sr1   0.00527 0.00274 0.75175
 50 Sr1   0.99473 0.99726 0.24825
 51 Sr2   0.67800 0.65828 0.24267
 52 Sr2   0.32200 0.34172 0.75733
 53 Cd1   0.17403 0.66358 0.73679
 54 Cd1   0.82597 0.33642 0.26321
 55 Pb1   0.31186 0.34341 0.40886
 56 Pb2   0.18636 0.65279 0.06842
 57 Pb2   0.81364 0.34721 0.93158
 58 Pb1   0.68814 0.65659 0.59114
 59 Pb3   0.52609 0.00047 0.24771
 60 Pb3   0.47391 0.99953 0.75229
```

| Site | Atoms in the cell | Neighbours (within 1.2 times either atom's nearest, as they are or scaled by covalent radii, with no atom but hydrogen between; a cation among anions lists only those) |
| --- | --- | --- |
| O1 | 2 | 2 Si at 1.65 Å |
| O2 | 2 | 1 Si at 1.61 Å; 1 Cd at 2.34 Å; 1 Sr at 2.51 Å; 1 Pb at 2.53 Å |
| O3 | 2 | 1 Si at 1.60 Å; 1 Pb at 2.28 Å; 1 Sr at 2.62 Å; 1 Pb at 2.85 Å |
| O4 | 2 | 1 Si at 1.61 Å; 1 Cd at 2.22 Å; 1 Pb at 2.46 Å |
| O5 | 2 | 1 Si at 1.62 Å; 1 Cd at 2.24 Å; 1 Sr at 2.52 Å; 1 Pb at 2.65 Å |
| O6 | 2 | 1 Si at 1.60 Å; 1 Pb at 2.43 Å; 1 Sr at 2.45 Å; 1 Pb at 2.84 Å |
| O7 | 2 | 2 Si at 1.68–1.68 Å; 1 Sr at 2.86 Å |
| O8 | 2 | 2 Si at 1.66–1.67 Å; 1 Sr at 2.76 Å |
| O9 | 2 | 1 Si at 1.60 Å; 1 Pb at 2.42 Å; 1 Cd at 2.55 Å; 1 Sr at 2.57 Å |
| O10 | 2 | 1 Si at 1.62 Å; 1 Cd at 2.25 Å; 1 Pb at 2.44 Å; 1 Pb at 2.81 Å |
| O11 | 2 | 1 Si at 1.61 Å; 1 Sr at 2.44 Å; 2 Pb at 2.58–2.63 Å |
| O12 | 2 | 1 Si at 1.61 Å; 2 Sr at 2.47–2.54 Å; 1 Pb at 2.73 Å |
| O13 | 2 | 2 Si at 1.65–1.67 Å |
| O14 | 2 | 2 Si at 1.66–1.67 Å |
| O15 | 2 | 1 Si at 1.61 Å; 1 Cd at 2.44 Å; 1 Sr at 2.48 Å; 1 Pb at 2.58 Å |
| O16 | 2 | 1 Si at 1.60 Å; 1 Pb at 2.39 Å; 1 Sr at 2.59 Å; 1 Pb at 2.88 Å |
| O17 | 2 | 2 Si at 1.66–1.67 Å; 1 Pb at 2.80 Å |
| O18 | 2 | 1 Si at 1.61 Å; 1 Pb at 2.49 Å; 2 Sr at 2.53–2.58 Å |
| Si1 | 2 | 4 O at 1.61–1.66 Å |
| Si2 | 2 | 4 O at 1.61–1.67 Å |
| Si3 | 2 | 4 O at 1.60–1.67 Å |
| Si4 | 2 | 4 O at 1.61–1.68 Å |
| Si5 | 2 | 4 O at 1.60–1.65 Å |
| Si6 | 2 | 4 O at 1.60–1.68 Å |
| Sr1 | 2 | 8 O at 2.52–2.86 Å |
| Sr2 | 2 | 6 O at 2.44–2.58 Å |
| Cd1 | 2 | 6 O at 2.22–2.55 Å |
| Pb1 | 2 | 6 O at 2.39–2.84 Å |
| Pb2 | 2 | 5 O at 2.28–2.73 Å |
| Pb3 | 2 | 7 O at 2.42–2.88 Å |

The main mesh makes the crystal repeat after at least 16.9 Å, with 8 k-points. On it r²SCAN-L's least direct gap is 4.07 eV. VASP's susceptibility, in 10⁻⁶ cm³ per mole of cells, and its tensors, in ppm, are:

```
Approximate magnetic susceptibility, vGv (10^-6 cm^3/mole)
     1       -509.740026         -1.232841          0.418537
     2         -1.615729       -507.195998          2.062663
     3          0.073222          2.032157       -514.179341

CSA tensor (J. Mason, Solid State Nucl. Magn. Reson. 2, 285 (1993))
  for chemical shielding  (including the isotropic core contribution)
  BDIR labels direction of applied magnetic field (i.e. B0)
  For BDIR==1, B0 along x-axis, etc.
  Induced field listed along cartesian directions for each BDIR
 ------------------------------------------------------------------------------------------
                 EXCLUDING G=0 CONTRIBUTION              INCLUDING G=0 CONTRIBUTION
 ------------------------------------------------------------------------------------------
  ion  BDIR            X           Y           Z                X           Y           Z
          (   iso_shield        span        skew ) (   iso_shield        span        skew )
 ------------------------------------------------------------------------------------------
    1     1     181.2892     -5.3222      2.1569         192.3555     -5.3098      2.1568
          2      -8.0619    154.6411     10.1652          -8.0469    165.6752     10.1183
          3       4.7448     11.2283    171.1512           4.7464     11.1830    182.2223
          (     169.0271     35.2820     -0.6273 ) (     180.0843     35.2620     -0.6251 )
    2     1     181.2892     -5.3222      2.1569         192.3555     -5.3098      2.1568
          2      -8.0619    154.6411     10.1652          -8.0469    165.6752     10.1183
          3       4.7448     11.2283    171.1512           4.7464     11.1830    182.2223
          (     169.0271     35.2820     -0.6273 ) (     180.0843     35.2620     -0.6251 )
    3     1     143.4510      6.2458     -6.5997         154.5172      6.2582     -6.5999
          2       2.8505    145.0455     14.8093           2.8655    156.0796     14.7623
          3       1.2406     14.9739    167.7784           1.2422     14.9286    178.8496
          (     152.0916     40.5910      0.4085 ) (     163.1488     40.5534      0.4072 )
    4     1     111.5646     -5.0291      1.4151         122.6309     -5.0167      1.4150
          2      -5.2852    162.0048     -3.9771          -5.2702    173.0389     -4.0240
          3      -1.8225    -10.0475    130.3651          -1.8208    -10.0928    141.4362
          (     134.6448     52.9694      0.3214 ) (     145.7020     52.9527      0.3219 )
    5     1     166.4671    -10.3426     -1.3502         177.5333    -10.3303     -1.3504
          2       2.3103    145.5832     -1.8809           2.3253    156.6173     -1.9279
          3      -5.6103     -2.6631    173.6806          -5.6087     -2.7085    184.7518
          (     161.9103     30.5483     -0.4096 ) (     172.9675     30.5885     -0.4100 )
    6     1     143.4510      6.2458     -6.5997         154.5172      6.2582     -6.5999
          2       2.8505    145.0455     14.8093           2.8655    156.0796     14.7623
          3       1.2406     14.9739    167.7784           1.2422     14.9286    178.8496
          (     152.0916     40.5910      0.4085 ) (     163.1488     40.5534      0.4072 )
    7     1     160.3871      8.7549    -15.4262         171.4533      8.7673    -15.4264
          2      10.6679    141.0129     12.4237          10.6830    152.0470     12.3767
          3      -9.2327      6.7058    156.7976          -9.2311      6.6605    167.8687
          (     152.7325     41.3743     -0.3358 ) (     163.7897     41.3729     -0.3337 )
    8     1     115.2154     23.7184    -21.8486         126.2816     23.7307    -21.8487
          2      34.1366    101.8205     -4.9922          34.1516    112.8546     -5.0391
          3     -37.0038      0.8137    139.6767         -37.0022      0.7684    150.7478
          (     118.9042     91.0961      0.0364 ) (     129.9613     91.1299      0.0375 )
    9     1     170.2245      4.0999      3.6661         181.2908      4.1123      3.6659
          2      12.3268    189.1474     -6.8360          12.3419    200.1814     -6.8830
          3       5.2027     -8.3839    163.6404           5.2043     -8.4292    174.7115
          (     174.3374     35.5485      0.2055 ) (     185.3946     35.5745      0.2041 )
   10     1     170.2245      4.0999      3.6661         181.2908      4.1123      3.6659
          2      12.3268    189.1474     -6.8360          12.3419    200.1814     -6.8830
          3       5.2027     -8.3839    163.6404           5.2043     -8.4292    174.7115
          (     174.3374     35.5485      0.2055 ) (     185.3946     35.5745      0.2041 )
   11     1     166.6777     -0.6472     -3.6940         177.7440     -0.6349     -3.6941
          2      -9.3413    184.5822     -3.7261          -9.3262    195.6163     -3.7730
          3      -3.7666     -2.5648    160.5613          -3.7649     -2.6102    171.6325
          (     170.6071     28.2267      0.2851 ) (     181.6643     28.2077      0.2831 )
   12     1     130.4386      8.7613    -10.4118         141.5048      8.7737    -10.4119
          2       8.3245    136.5833      0.6183           8.3395    147.6173      0.5714
          3      -9.9655      0.0602    152.0418          -9.9639      0.0149    163.1130
          (     139.6879     34.6493     -0.0816 ) (     150.7450     34.6720     -0.0789 )
   13     1     124.7646      4.3786      5.5854         135.8309      4.3909      5.5853
          2       1.9951    146.0372     21.7887           2.0102    157.0713     21.7417
          3      -1.5916     15.9153    149.9569          -1.5899     15.8700    161.0280
          (     140.2529     43.0212      0.7664 ) (     151.3101     42.9709      0.7643 )
   14     1     101.0304     -7.8626     25.2714         112.0966     -7.8502     25.2713
          2     -12.9195     89.2238      3.4999         -12.9044    100.2579      3.4529
          3      25.2532     -2.0870    109.4196          25.2549     -2.1323    120.4907
          (      99.8912     57.1774      0.3442 ) (     110.9484     57.1613      0.3472 )
   15     1     106.7871     14.1608    -30.0931         117.8534     14.1732    -30.0933
          2      14.7374    101.1786     16.5964          14.7524    112.2127     16.5495
          3     -20.7116      7.5831    110.7717         -20.7100      7.5378    121.8428
          (     106.2458     62.8906     -0.3242 ) (     117.3030     62.8837     -0.3226 )
   16     1     111.5646     -5.0291      1.4151         122.6309     -5.0167      1.4150
          2      -5.2852    162.0048     -3.9771          -5.2702    173.0389     -4.0240
          3      -1.8225    -10.0475    130.3651          -1.8208    -10.0928    141.4362
          (     134.6448     52.9694      0.3214 ) (     145.7020     52.9527      0.3219 )
   17     1     130.4386      8.7613    -10.4118         141.5048      8.7737    -10.4119
          2       8.3245    136.5833      0.6183           8.3395    147.6173      0.5714
          3      -9.9655      0.0602    152.0418          -9.9639      0.0149    163.1130
          (     139.6879     34.6493     -0.0816 ) (     150.7450     34.6720     -0.0789 )
   18     1     169.0866     -1.0545     -4.5827         180.1528     -1.0421     -4.5828
          2      -9.7169    180.5531     -7.2421          -9.7019    191.5872     -7.2890
          3      -5.5892     -8.9755    160.8189          -5.5875     -9.0208    171.8900
          (     170.1528     29.5086     -0.1258 ) (     181.2100     29.5213     -0.1273 )
   19     1     186.0110     -3.4649      1.4721         197.0772     -3.4525      1.4719
          2      -5.9812    146.7257      8.2108          -5.9662    157.7597      8.1638
          3      -1.7026      9.3409    173.6285          -1.7010      9.2956    184.6996
          (     168.7884     43.0498     -0.5052 ) (     179.8455     43.0458     -0.5045 )
   20     1     186.0110     -3.4649      1.4721         197.0772     -3.4525      1.4719
          2      -5.9812    146.7257      8.2108          -5.9662    157.7597      8.1638
          3      -1.7026      9.3409    173.6285          -1.7010      9.2956    184.6996
          (     168.7884     43.0498     -0.5052 ) (     179.8455     43.0458     -0.5045 )
   21     1     159.8884     -1.2889      8.0646         170.9547     -1.2766      8.0645
          2     -12.7433    127.4887      0.9025         -12.7283    138.5227      0.8556
          3      15.6454      7.1734    168.2362          15.6470      7.1281    179.3073
          (     151.8711     51.6194     -0.1206 ) (     162.9282     51.6334     -0.1198 )
   22     1     112.0217      4.8245     -7.8561         123.0879      4.8369     -7.8562
          2       3.2115    156.0435     -5.8067           3.2265    167.0776     -5.8536
          3      -3.8906    -14.2510    133.2997          -3.8890    -14.2963    144.3708
          (     133.7883     50.0825      0.2053 ) (     144.8455     50.0895      0.2069 )
   23     1     115.2154     23.7184    -21.8486         126.2816     23.7307    -21.8487
          2      34.1366    101.8205     -4.9922          34.1516    112.8546     -5.0391
          3     -37.0038      0.8137    139.6767         -37.0022      0.7684    150.7478
          (     118.9042     91.0961      0.0364 ) (     129.9613     91.1299      0.0375 )
   24     1     159.8884     -1.2889      8.0646         170.9547     -1.2766      8.0645
          2     -12.7433    127.4887      0.9025         -12.7283    138.5227      0.8556
          3      15.6454      7.1734    168.2362          15.6470      7.1281    179.3073
          (     151.8711     51.6194     -0.1206 ) (     162.9282     51.6334     -0.1198 )
   25     1     101.0304     -7.8626     25.2714         112.0966     -7.8502     25.2713
          2     -12.9195     89.2238      3.4999         -12.9044    100.2579      3.4529
          3      25.2532     -2.0870    109.4196          25.2549     -2.1323    120.4907
          (      99.8912     57.1774      0.3442 ) (     110.9484     57.1613      0.3472 )
   26     1     166.4671    -10.3426     -1.3502         177.5333    -10.3303     -1.3504
          2       2.3103    145.5832     -1.8809           2.3253    156.6173     -1.9279
          3      -5.6103     -2.6631    173.6806          -5.6087     -2.7085    184.7518
          (     161.9103     30.5483     -0.4096 ) (     172.9675     30.5885     -0.4100 )
   27     1     162.2532      1.5522      5.2595         173.3194      1.5646      5.2594
          2       7.0478    174.3476     -7.8794           7.0628    185.3816     -7.9263
          3       6.3907     -8.6779    162.0638           6.3924     -8.7232    173.1349
          (     166.2215     26.0277     -0.1416 ) (     177.2787     26.0740     -0.1418 )
   28     1     162.2532      1.5522      5.2595         173.3194      1.5646      5.2594
          2       7.0478    174.3476     -7.8794           7.0628    185.3816     -7.9263
          3       6.3907     -8.6779    162.0638           6.3924     -8.7232    173.1349
          (     166.2215     26.0277     -0.1416 ) (     177.2787     26.0740     -0.1418 )
   29     1     169.0866     -1.0545     -4.5827         180.1528     -1.0421     -4.5828
          2      -9.7169    180.5531     -7.2421          -9.7019    191.5872     -7.2890
          3      -5.5892     -8.9755    160.8189          -5.5875     -9.0208    171.8900
          (     170.1528     29.5086     -0.1258 ) (     181.2100     29.5213     -0.1273 )
   30     1     124.3487     -0.4262     -3.7382         135.4150     -0.4138     -3.7384
          2      -0.6785    131.4156     15.5258          -0.6635    142.4497     15.4789
          3      -1.0592      5.8688    130.8347          -1.0575      5.8235    141.9059
          (     128.8663     22.0732      0.5888 ) (     139.9235     21.9860      0.5887 )
   31     1     106.7871     14.1608    -30.0931         117.8534     14.1732    -30.0933
          2      14.7374    101.1786     16.5964          14.7524    112.2127     16.5495
          3     -20.7116      7.5831    110.7717         -20.7100      7.5378    121.8428
          (     106.2458     62.8906     -0.3242 ) (     117.3030     62.8837     -0.3226 )
   32     1     160.3871      8.7549    -15.4262         171.4533      8.7673    -15.4264
          2      10.6679    141.0129     12.4237          10.6830    152.0470     12.3767
          3      -9.2327      6.7058    156.7976          -9.2311      6.6605    167.8687
          (     152.7325     41.3743     -0.3358 ) (     163.7897     41.3729     -0.3337 )
   33     1     124.7646      4.3786      5.5854         135.8309      4.3909      5.5853
          2       1.9951    146.0372     21.7887           2.0102    157.0713     21.7417
          3      -1.5916     15.9153    149.9569          -1.5899     15.8700    161.0280
          (     140.2529     43.0212      0.7664 ) (     151.3101     42.9709      0.7643 )
   34     1     112.0217      4.8245     -7.8561         123.0879      4.8369     -7.8562
          2       3.2115    156.0435     -5.8067           3.2265    167.0776     -5.8536
          3      -3.8906    -14.2510    133.2997          -3.8890    -14.2963    144.3708
          (     133.7883     50.0825      0.2053 ) (     144.8455     50.0895      0.2069 )
   35     1     124.3487     -0.4262     -3.7382         135.4150     -0.4138     -3.7384
          2      -0.6785    131.4156     15.5258          -0.6635    142.4497     15.4789
          3      -1.0592      5.8688    130.8347          -1.0575      5.8235    141.9059
          (     128.8663     22.0732      0.5888 ) (     139.9235     21.9860      0.5887 )
   36     1     166.6777     -0.6472     -3.6940         177.7440     -0.6349     -3.6941
          2      -9.3413    184.5822     -3.7261          -9.3262    195.6163     -3.7730
          3      -3.7666     -2.5648    160.5613          -3.7649     -2.6102    171.6325
          (     170.6071     28.2267      0.2851 ) (     181.6643     28.2077      0.2831 )
   37     1     389.3210     15.3183     13.8149         400.3872     15.3307     13.8148
          2      16.2289    358.3957      1.0787          16.2439    369.4298      1.0318
          3      22.0279      6.2627    410.1312          22.0295      6.2174    421.2023
          (     385.9493     70.9330      0.0880 ) (     397.0064     70.9677      0.0866 )
   38     1     385.2714    -17.2709    -17.3639         396.3376    -17.2585    -17.3641
          2     -16.8382    356.1385     -0.5968         -16.8232    367.1726     -0.6438
          3     -24.6945      5.5639    407.7281         -24.6929      5.5186    418.7992
          (     383.0460     74.7977      0.1440 ) (     394.1032     74.8074      0.1432 )
   39     1     343.0328      0.0985     -0.5398         354.0991      0.1109     -0.5400
          2       2.7044    383.8166    -23.4536           2.7194    394.8507    -23.5005
          3       0.6400    -27.9441    436.6690           0.6417    -27.9894    447.7401
          (     387.8395    104.1330      0.4149 ) (     398.8966    104.1661      0.4162 )
   40     1     343.0328      0.0985     -0.5398         354.0991      0.1109     -0.5400
          2       2.7044    383.8166    -23.4536           2.7194    394.8507    -23.5005
          3       0.6400    -27.9441    436.6690           0.6417    -27.9894    447.7401
          (     387.8395    104.1330      0.4149 ) (     398.8966    104.1661      0.4162 )
   41     1     386.6713     18.0369     14.3901         397.7376     18.0493     14.3899
          2      19.0991    355.9607      9.2605          19.1141    366.9948      9.2136
          3      23.5773     12.9533    404.2044          23.5789     12.9080    415.2755
          (     382.2788     75.0422      0.1904 ) (     393.3360     75.0604      0.1892 )
   42     1     389.7508    -18.5881    -17.1787         400.8170    -18.5757    -17.1788
          2     -17.1016    360.2157      3.3643         -17.0866    371.2498      3.3174
          3     -24.7774      7.9228    394.6031         -24.7758      7.8775    405.6742
          (     381.5232     66.5512      0.2827 ) (     392.5804     66.5503      0.2814 )
   43     1     386.6713     18.0369     14.3901         397.7376     18.0493     14.3899
          2      19.0991    355.9607      9.2605          19.1141    366.9948      9.2136
          3      23.5773     12.9533    404.2044          23.5789     12.9080    415.2755
          (     382.2788     75.0422      0.1904 ) (     393.3360     75.0604      0.1892 )
   44     1     389.7508    -18.5881    -17.1787         400.8170    -18.5757    -17.1788
          2     -17.1016    360.2157      3.3643         -17.0866    371.2498      3.3174
          3     -24.7774      7.9228    394.6031         -24.7758      7.8775    405.6742
          (     381.5232     66.5512      0.2827 ) (     392.5804     66.5503      0.2814 )
   45     1     344.3972      0.7581     -2.9394         355.4635      0.7705     -2.9395
          2      -2.0443    387.7486    -24.9804          -2.0293    398.7827    -25.0273
          3      -1.9452    -31.8918    434.0942          -1.9435    -31.9371    445.1654
          (     388.7467    103.3672      0.4185 ) (     399.8038    103.4002      0.4199 )
   46     1     344.3972      0.7581     -2.9394         355.4635      0.7705     -2.9395
          2      -2.0443    387.7486    -24.9804          -2.0293    398.7827    -25.0273
          3      -1.9452    -31.8918    434.0942          -1.9435    -31.9371    445.1654
          (     388.7467    103.3672      0.4185 ) (     399.8038    103.4002      0.4199 )
   47     1     389.3210     15.3183     13.8149         400.3872     15.3307     13.8148
          2      16.2289    358.3957      1.0787          16.2439    369.4298      1.0318
          3      22.0279      6.2627    410.1312          22.0295      6.2174    421.2023
          (     385.9493     70.9330      0.0880 ) (     397.0064     70.9677      0.0866 )
   48     1     385.2714    -17.2709    -17.3639         396.3376    -17.2585    -17.3641
          2     -16.8382    356.1385     -0.5968         -16.8232    367.1726     -0.6438
          3     -24.6945      5.5639    407.7281         -24.6929      5.5186    418.7992
          (     383.0460     74.7977      0.1440 ) (     394.1032     74.8074      0.1432 )
   49     1    2984.1443      3.3724      4.4412        2995.2105      3.3848      4.4411
          2       5.7159   2923.0932     41.4503           5.7309   2934.1273     41.4034
          3       6.1849     57.3063   2939.8970           6.1866     57.2610   2950.9681
          (    2949.0448    108.5641     -0.7381 ) (    2960.1020    108.5217     -0.7375 )
   50     1    2984.1443      3.3724      4.4412        2995.2105      3.3848      4.4411
          2       5.7159   2923.0932     41.4503           5.7309   2934.1273     41.4034
          3       6.1849     57.3063   2939.8970           6.1866     57.2610   2950.9681
          (    2949.0448    108.5641     -0.7381 ) (    2960.1020    108.5217     -0.7375 )
   51     1    2847.9941    -12.6432     -0.8487        2859.0604    -12.6308     -0.8488
          2     -17.2609   2908.8612    -43.3123         -17.2459   2919.8953    -43.3592
          3      -0.0979    -42.6106   2903.2922          -0.0963    -42.6559   2914.3633
          (    2886.7158    108.5289      0.5118 ) (    2897.7730    108.5608      0.5129 )
   52     1    2847.9941    -12.6432     -0.8487        2859.0604    -12.6308     -0.8488
          2     -17.2609   2908.8612    -43.3123         -17.2459   2919.8953    -43.3592
          3      -0.0979    -42.6106   2903.2922          -0.0963    -42.6559   2914.3633
          (    2886.7158    108.5289      0.5118 ) (    2897.7730    108.5608      0.5129 )
   53     1    3885.0439     -7.6407    -16.8245        3896.1102     -7.6284    -16.8247
          2      -7.3838   3840.9060    -92.7093          -7.3687   3851.9401    -92.7562
          3     -16.8891   -103.5752   3869.3608         -16.8875   -103.6205   3880.4320
          (    3865.1036    201.3615     -0.3156 ) (    3876.1607    201.4559     -0.3155 )
   54     1    3885.0439     -7.6407    -16.8245        3896.1102     -7.6284    -16.8247
          2      -7.3838   3840.9060    -92.7093          -7.3687   3851.9401    -92.7562
          3     -16.8891   -103.5752   3869.3608         -16.8875   -103.6205   3880.4320
          (    3865.1036    201.3615     -0.3156 ) (    3876.1607    201.4559     -0.3155 )
   55     1    8353.8218     50.9888     73.6493        8364.8880     51.0012     73.6492
          2      81.6417   9015.2536   -159.9744          81.6567   9026.2877   -160.0213
          3      60.5742   -144.2833   8597.4322          60.5758   -144.3286   8608.5033
          (    8655.5025    747.1465      0.3072 ) (    8666.5597    747.1551      0.3072 )
   56     1    8143.8300      8.0220     49.5886        8154.8963      8.0344     49.5885
          2     -28.5937   9018.3698   -140.6320         -28.5787   9029.4039   -140.6789
          3      46.4907   -172.0907   8328.7494          46.4924   -172.1360   8339.8205
          (    8496.9831    921.4724      0.6179 ) (    8508.0402    921.4623      0.6179 )
   57     1    8143.8300      8.0220     49.5886        8154.8963      8.0344     49.5885
          2     -28.5937   9018.3698   -140.6320         -28.5787   9029.4039   -140.6789
          3      46.4907   -172.0907   8328.7494          46.4924   -172.1360   8339.8205
          (    8496.9831    921.4724      0.6179 ) (    8508.0402    921.4623      0.6179 )
   58     1    8353.8218     50.9888     73.6493        8364.8880     51.0012     73.6492
          2      81.6417   9015.2536   -159.9744          81.6567   9026.2877   -160.0213
          3      60.5742   -144.2833   8597.4322          60.5758   -144.3286   8608.5033
          (    8655.5025    747.1465      0.3072 ) (    8666.5597    747.1551      0.3072 )
   59     1    8840.7624     95.1122    -25.4057        8851.8286     95.1246    -25.4058
          2      73.5274   8770.7973    165.8785          73.5425   8781.8314    165.8315
          3     -36.9269    171.6703   8592.1418         -36.9253    171.6250   8603.2130
          (    8734.5672    442.7183     -0.4951 ) (    8745.6243    442.6634     -0.4950 )
   60     1    8840.7624     95.1122    -25.4057        8851.8286     95.1246    -25.4058
          2      73.5274   8770.7973    165.8785          73.5425   8781.8314    165.8315
          3     -36.9269    171.6703   8592.1418         -36.9253    171.6250   8603.2130
          (    8734.5672    442.7183     -0.4951 ) (    8745.6243    442.6634     -0.4950 )
```

The susceptibility's mean is -510.4. For a cell of 830.2 Å³ that is -1.021×10⁻⁶ by volume, so the sample's own field adds −(8π/3) × (-1.021) = 8.55 ppm. Atom 1's tensor without that term has the diagonal 181.29, 154.64, 171.15, whose mean is 169.03. With the term, and averaged over like atoms, O1 has 177.58 ppm. Like atoms differ by at most 0.00 ppm before they are averaged.

| Site | σ₁₁ | σ₂₂ | σ₃₃ | Isotropic |
| --- | --- | --- | --- | --- |
| O1 | 156.3 | 185.0 | 191.5 | 177.6 |
| O2 | 143.1 | 155.1 | 183.7 | 160.6 |
| O3 | 119.5 | 137.6 | 172.5 | 143.2 |
| O4 | 153.1 | 174.6 | 183.7 | 170.5 |
| O5 | 138.3 | 165.9 | 179.7 | 161.3 |
| O6 | 82.4 | 126.3 | 173.6 | 127.5 |
| O7 | 166.3 | 180.5 | 201.9 | 182.9 |
| O8 | 166.4 | 176.5 | 194.6 | 179.2 |
| O9 | 130.4 | 149.1 | 165.2 | 148.2 |
| O10 | 132.8 | 137.9 | 175.8 | 148.8 |
| O11 | 83.2 | 101.8 | 140.3 | 108.4 |
| O12 | 80.0 | 121.6 | 142.9 | 114.8 |
| O13 | 163.4 | 180.0 | 192.8 | 178.7 |
| O14 | 152.2 | 184.6 | 195.2 | 177.3 |
| O15 | 133.5 | 162.5 | 185.2 | 160.4 |
| O16 | 119.0 | 138.9 | 169.1 | 142.3 |
| O17 | 161.1 | 176.0 | 187.2 | 174.8 |
| O18 | 128.6 | 133.1 | 150.6 | 137.4 |
| Si1 | 360.0 | 392.5 | 431.0 | 394.5 |
| Si2 | 356.0 | 388.0 | 430.8 | 391.6 |
| Si3 | 351.5 | 381.9 | 455.7 | 396.4 |
| Si4 | 355.6 | 386.1 | 430.8 | 390.8 |
| Si5 | 359.9 | 383.8 | 426.5 | 390.1 |
| Si6 | 352.8 | 382.8 | 456.3 | 397.3 |
| Sr1 | 2890.0 | 2984.3 | 2998.5 | 2957.6 |
| Sr2 | 2850.3 | 2876.7 | 2958.8 | 2895.3 |
| Cd1 | 3762.4 | 3894.8 | 3963.8 | 3873.7 |
| Pb1 | 8328.7 | 8587.6 | 9075.9 | 8664.1 |
| Pb2 | 8139.7 | 8315.8 | 9061.1 | 8505.5 |
| Pb3 | 8485.3 | 8816.1 | 8927.9 | 8743.1 |

The coarser mesh makes the crystal repeat after at least 10.9 Å, with 4 k-points. On it r²SCAN-L's least direct gap is 4.10 eV. VASP's susceptibility, in 10⁻⁶ cm³ per mole of cells, and its tensors, in ppm, are:

```
Approximate magnetic susceptibility, vGv (10^-6 cm^3/mole)
     1       -513.743508         -2.256685         -0.479769
     2         -2.058149       -503.421338          3.462322
     3         -0.794629          4.049326       -511.751848

CSA tensor (J. Mason, Solid State Nucl. Magn. Reson. 2, 285 (1993))
  for chemical shielding  (including the isotropic core contribution)
  BDIR labels direction of applied magnetic field (i.e. B0)
  For BDIR==1, B0 along x-axis, etc.
  Induced field listed along cartesian directions for each BDIR
 ------------------------------------------------------------------------------------------
                 EXCLUDING G=0 CONTRIBUTION              INCLUDING G=0 CONTRIBUTION
 ------------------------------------------------------------------------------------------
  ion  BDIR            X           Y           Z                X           Y           Z
          (   iso_shield        span        skew ) (   iso_shield        span        skew )
 ------------------------------------------------------------------------------------------
    1     1     177.6808     -5.2203      1.4129         188.8145     -5.1889      1.4511
          2      -6.7610    153.7972     11.9118          -6.7338    164.7443     11.8250
          3       4.4259     10.5871    171.5152           4.4545     10.5068    182.5486
          (     167.6644     32.2287     -0.8667 ) (     178.7025     32.3165     -0.8561 )
    2     1     177.6808     -5.2203      1.4129         188.8145     -5.1889      1.4511
          2      -6.7610    153.7972     11.9118          -6.7338    164.7443     11.8250
          3       4.4259     10.5871    171.5152           4.4545     10.5068    182.5486
          (     167.6644     32.2287     -0.8667 ) (     178.7025     32.3165     -0.8561 )
    3     1     138.9663      4.0534     -8.8249         150.1001      4.0848     -8.7867
          2       1.7346    137.8236     11.4198           1.7618    148.7708     11.3329
          3       1.5516     13.6630    168.0179           1.5802     13.5827    179.0512
          (     148.2693     41.4944      0.5363 ) (     159.3073     41.4323      0.5313 )
    4     1     120.1913    -11.0641      0.9505         131.3250    -11.0327      0.9888
          2      -8.4056    173.5086      0.3732          -8.3784    184.4557      0.2864
          3      -3.0853     -6.0246    131.7101          -3.0566     -6.1049    142.7435
          (     141.8033     57.0945      0.5291 ) (     152.8414     56.9074      0.5318 )
    5     1     167.4760     -6.5503      0.8921         178.6097     -6.5190      0.9303
          2      -0.2686    143.2991      2.2280          -0.2413    154.2462      2.1412
          3      -5.9350     -2.1119    174.5206          -5.9064     -2.1922    185.5540
          (     161.7652     32.5443     -0.4919 ) (     172.8033     32.6045     -0.5004 )
    6     1     138.9663      4.0534     -8.8249         150.1001      4.0848     -8.7867
          2       1.7346    137.8236     11.4198           1.7618    148.7708     11.3329
          3       1.5516     13.6630    168.0179           1.5802     13.5827    179.0512
          (     148.2693     41.4944      0.5363 ) (     159.3073     41.4323      0.5313 )
    7     1     154.2407      3.4233    -19.3696         165.3745      3.4546    -19.3314
          2       7.3988    128.3245      4.2812           7.4260    139.2717      4.1944
          3      -9.8939      2.8990    154.6393          -9.8653      2.8187    165.6727
          (     145.7349     43.6543      0.2131 ) (     156.7729     43.7096      0.2114 )
    8     1     111.7104     29.6523    -18.2944         122.8441     29.6836    -18.2562
          2      41.5439     84.7270    -13.5656          41.5711     95.6742    -13.6524
          3     -33.7874     -3.6848    136.3095         -33.7588     -3.7651    147.3428
          (     110.9156    103.6399      0.0106 ) (     121.9537    103.7196      0.0110 )
    9     1     165.8739      1.9755      2.4999         177.0076      2.0068      2.5382
          2      10.8419    191.1828     -7.1892          10.8691    202.1299     -7.2760
          3       5.3050     -7.2069    163.5513           5.3336     -7.2872    174.5846
          (     173.5360     36.1074      0.3965 ) (     184.5741     36.1191      0.3888 )
   10     1     165.8739      1.9755      2.4999         177.0076      2.0068      2.5382
          2      10.8419    191.1828     -7.1892          10.8691    202.1299     -7.2760
          3       5.3050     -7.2069    163.5513           5.3336     -7.2872    174.5846
          (     173.5360     36.1074      0.3965 ) (     184.5741     36.1191      0.3888 )
   11     1     159.9832     -0.1818     -3.4778         171.1169     -0.1504     -3.4395
          2      -8.3982    185.6837     -3.3318          -8.3710    196.6308     -3.4186
          3      -3.5020     -1.5501    160.1399          -3.4734     -1.6304    171.1732
          (     168.6022     30.7104      0.4993 ) (     179.6403     30.5617      0.5002 )
   12     1     139.2074      9.2469    -11.6665         150.3411      9.2782    -11.6283
          2       3.8409    147.2207      2.3798           3.8681    158.1679      2.2929
          3     -11.3205      3.0944    151.4853         -11.2918      3.0141    162.5186
          (     145.9711     28.9614     -0.4071 ) (     157.0092     28.8890     -0.3980 )
   13     1     127.3293      7.7969      2.4515         138.4631      7.8282      2.4898
          2       4.8924    135.1883     13.3453           4.9196    146.1354     13.2585
          3      -1.4242     12.0836    149.3423          -1.3956     12.0033    160.3756
          (     137.2866     35.1722      0.4102 ) (     148.3247     35.0525      0.4066 )
   14     1     108.7559    -10.1810     25.1251         119.8896    -10.1497     25.1633
          2     -17.5053     88.5963      2.0373         -17.4781     99.5434      1.9505
          3      23.6111     -2.2565    109.0568          23.6397     -2.3368    120.0902
          (     102.1363     59.5162      0.3561 ) (     113.1744     59.5566      0.3628 )
   15     1     104.6379     18.9692    -22.8344         115.7716     19.0005    -22.7962
          2      23.7295    104.0214     11.4855          23.7567    114.9685     11.3987
          3     -17.5271      9.8868    109.6691         -17.4985      9.8065    120.7025
          (     106.1095     59.6133     -0.5765 ) (     117.1475     59.6208     -0.5703 )
   16     1     120.1913    -11.0641      0.9505         131.3250    -11.0327      0.9888
          2      -8.4056    173.5086      0.3732          -8.3784    184.4557      0.2864
          3      -3.0853     -6.0246    131.7101          -3.0566     -6.1049    142.7435
          (     141.8033     57.0945      0.5291 ) (     152.8414     56.9074      0.5318 )
   17     1     139.2074      9.2469    -11.6665         150.3411      9.2782    -11.6283
          2       3.8409    147.2207      2.3798           3.8681    158.1679      2.2929
          3     -11.3205      3.0944    151.4853         -11.2918      3.0141    162.5186
          (     145.9711     28.9614     -0.4071 ) (     157.0092     28.8890     -0.3980 )
   18     1     168.5891     -1.2031     -4.5642         179.7229     -1.1717     -4.5260
          2      -7.0750    179.0061     -6.2498          -7.0477    189.9532     -6.3367
          3      -6.1129     -9.2118    161.0081          -6.0843     -9.2921    172.0414
          (     169.5344     27.1729     -0.1999 ) (     180.5725     27.1484     -0.2053 )
   19     1     184.3276     -3.6490      2.5338         195.4614     -3.6177      2.5721
          2      -6.0138    146.4781      9.5205          -5.9866    157.4252      9.4336
          3      -1.6871      8.9090    173.3734          -1.6585      8.8287    184.4068
          (     168.0597     41.9121     -0.5762 ) (     179.0978     42.0200     -0.5715 )
   20     1     184.3276     -3.6490      2.5338         195.4614     -3.6177      2.5721
          2      -6.0138    146.4781      9.5205          -5.9866    157.4252      9.4336
          3      -1.6871      8.9090    173.3734          -1.6585      8.8287    184.4068
          (     168.0597     41.9121     -0.5762 ) (     179.0978     42.0200     -0.5715 )
   21     1     152.1544     -7.3090      3.8648         163.2882     -7.2777      3.9030
          2     -19.0893    110.6274     -6.6752         -19.0621    121.5745     -6.7620
          3      13.4616      1.6916    165.3775          13.4902      1.6113    176.4108
          (     142.7198     64.0610     -0.3655 ) (     153.7579     64.1853     -0.3646 )
   22     1     121.3953      6.6920    -10.1558         132.5290      6.7233    -10.1176
          2       4.3642    165.8867     -2.5567           4.3914    176.8338     -2.6435
          3      -2.3431     -9.4837    134.9119          -2.3145     -9.5640    145.9453
          (     140.7313     49.2119      0.3201 ) (     151.7694     49.0630      0.3247 )
   23     1     111.7104     29.6523    -18.2944         122.8441     29.6836    -18.2562
          2      41.5439     84.7270    -13.5656          41.5711     95.6742    -13.6524
          3     -33.7874     -3.6848    136.3095         -33.7588     -3.7651    147.3428
          (     110.9156    103.6399      0.0106 ) (     121.9537    103.7196      0.0110 )
   24     1     152.1544     -7.3090      3.8648         163.2882     -7.2777      3.9030
          2     -19.0893    110.6274     -6.6752         -19.0621    121.5745     -6.7620
          3      13.4616      1.6916    165.3775          13.4902      1.6113    176.4108
          (     142.7198     64.0610     -0.3655 ) (     153.7579     64.1853     -0.3646 )
   25     1     108.7559    -10.1810     25.1251         119.8896    -10.1497     25.1633
          2     -17.5053     88.5963      2.0373         -17.4781     99.5434      1.9505
          3      23.6111     -2.2565    109.0568          23.6397     -2.3368    120.0902
          (     102.1363     59.5162      0.3561 ) (     113.1744     59.5566      0.3628 )
   26     1     167.4760     -6.5503      0.8921         178.6097     -6.5190      0.9303
          2      -0.2686    143.2991      2.2280          -0.2413    154.2462      2.1412
          3      -5.9350     -2.1119    174.5206          -5.9064     -2.1922    185.5540
          (     161.7652     32.5443     -0.4919 ) (     172.8033     32.6045     -0.5004 )
   27     1     158.9739      3.1045      4.8830         170.1077      3.1358      4.9212
          2       5.1434    173.2189     -7.3180           5.1706    184.1660     -7.4049
          3       6.9056     -8.6837    162.4562           6.9342     -8.7640    173.4895
          (     164.8830     26.1080     -0.0942 ) (     175.9211     26.1546     -0.1003 )
   28     1     158.9739      3.1045      4.8830         170.1077      3.1358      4.9212
          2       5.1434    173.2189     -7.3180           5.1706    184.1660     -7.4049
          3       6.9056     -8.6837    162.4562           6.9342     -8.7640    173.4895
          (     164.8830     26.1080     -0.0942 ) (     175.9211     26.1546     -0.1003 )
   29     1     168.5891     -1.2031     -4.5642         179.7229     -1.1717     -4.5260
          2      -7.0750    179.0061     -6.2498          -7.0477    189.9532     -6.3367
          3      -6.1129     -9.2118    161.0081          -6.0843     -9.2921    172.0414
          (     169.5344     27.1729     -0.1999 ) (     180.5725     27.1484     -0.2053 )
   30     1     129.7294     -1.1651     -1.7210         140.8631     -1.1337     -1.6827
          2       1.9306    140.5065     17.6694           1.9578    151.4536     17.5826
          3      -0.1316      8.5185    130.2152          -0.1030      8.4382    141.2486
          (     133.4837     28.2522      0.3869 ) (     144.5218     28.0612      0.3796 )
   31     1     104.6379     18.9692    -22.8344         115.7716     19.0005    -22.7962
          2      23.7295    104.0214     11.4855          23.7567    114.9685     11.3987
          3     -17.5271      9.8868    109.6691         -17.4985      9.8065    120.7025
          (     106.1095     59.6133     -0.5765 ) (     117.1475     59.6208     -0.5703 )
   32     1     154.2407      3.4233    -19.3696         165.3745      3.4546    -19.3314
          2       7.3988    128.3245      4.2812           7.4260    139.2717      4.1944
          3      -9.8939      2.8990    154.6393          -9.8653      2.8187    165.6727
          (     145.7349     43.6543      0.2131 ) (     156.7729     43.7096      0.2114 )
   33     1     127.3293      7.7969      2.4515         138.4631      7.8282      2.4898
          2       4.8924    135.1883     13.3453           4.9196    146.1354     13.2585
          3      -1.4242     12.0836    149.3423          -1.3956     12.0033    160.3756
          (     137.2866     35.1722      0.4102 ) (     148.3247     35.0525      0.4066 )
   34     1     121.3953      6.6920    -10.1558         132.5290      6.7233    -10.1176
          2       4.3642    165.8867     -2.5567           4.3914    176.8338     -2.6435
          3      -2.3431     -9.4837    134.9119          -2.3145     -9.5640    145.9453
          (     140.7313     49.2119      0.3201 ) (     151.7694     49.0630      0.3247 )
   35     1     129.7294     -1.1651     -1.7210         140.8631     -1.1337     -1.6827
          2       1.9306    140.5065     17.6694           1.9578    151.4536     17.5826
          3      -0.1316      8.5185    130.2152          -0.1030      8.4382    141.2486
          (     133.4837     28.2522      0.3869 ) (     144.5218     28.0612      0.3796 )
   36     1     159.9832     -0.1818     -3.4778         171.1169     -0.1504     -3.4395
          2      -8.3982    185.6837     -3.3318          -8.3710    196.6308     -3.4186
          3      -3.5020     -1.5501    160.1399          -3.4734     -1.6304    171.1732
          (     168.6022     30.7104      0.4993 ) (     179.6403     30.5617      0.5002 )
   37     1     389.0171     15.0464     13.1520         400.1509     15.0778     13.1902
          2      15.1006    359.1963      0.8280          15.1278    370.1434      0.7412
          3      21.8557      6.7402    409.1777          21.8843      6.6599    420.2111
          (     385.7970     68.5860      0.1037 ) (     396.8351     68.7104      0.1009 )
   38     1     385.3755    -17.1887    -17.2445         396.5093    -17.1574    -17.2063
          2     -16.9758    357.8707      0.0465         -16.9486    368.8178     -0.0403
          3     -24.1132      6.0268    407.1747         -24.0846      5.9465    418.2080
          (     383.4736     72.8934      0.1555 ) (     394.5117     72.8920      0.1524 )
   39     1     341.0264      0.8773      0.0754         352.1602      0.9086      0.1137
          2       3.2204    382.2094    -22.5308           3.2476    393.1565    -22.6176
          3       0.6198    -28.3662    436.3768           0.6484    -28.4464    447.4101
          (     386.5375    105.5664      0.4057 ) (     397.5756    105.5174      0.4096 )
   40     1     341.0264      0.8773      0.0754         352.1602      0.9086      0.1137
          2       3.2204    382.2094    -22.5308           3.2476    393.1565    -22.6176
          3       0.6198    -28.3662    436.3768           0.6484    -28.4464    447.4101
          (     386.5375    105.5664      0.4057 ) (     397.5756    105.5174      0.4096 )
   41     1     386.8106     17.6042     14.0172         397.9444     17.6355     14.0554
          2      18.3352    356.2110      9.1312          18.3624    367.1581      9.0444
          3      23.7433     13.1968    403.6606          23.7719     13.1165    414.6939
          (     382.2274     73.8594      0.2035 ) (     393.2655     73.9556      0.2011 )
   42     1     388.8847    -18.3770    -16.3495         400.0185    -18.3456    -16.3113
          2     -16.4640    360.6798      3.0750         -16.4368    371.6269      2.9881
          3     -24.3078      7.6555    394.2741         -24.2792      7.5752    405.3075
          (     381.2796     64.6504      0.2738 ) (     392.3176     64.6488      0.2703 )
   43     1     386.8106     17.6042     14.0172         397.9444     17.6355     14.0554
          2      18.3352    356.2110      9.1312          18.3624    367.1581      9.0444
          3      23.7433     13.1968    403.6606          23.7719     13.1165    414.6939
          (     382.2274     73.8594      0.2035 ) (     393.2655     73.9556      0.2011 )
   44     1     388.8847    -18.3770    -16.3495         400.0185    -18.3456    -16.3113
          2     -16.4640    360.6798      3.0750         -16.4368    371.6269      2.9881
          3     -24.3078      7.6555    394.2741         -24.2792      7.5752    405.3075
          (     381.2796     64.6504      0.2738 ) (     392.3176     64.6488      0.2703 )
   45     1     343.1403     -0.2889     -3.6853         354.2741     -0.2576     -3.6470
          2      -2.7602    386.3055    -24.5820          -2.7329    397.2526    -24.6688
          3      -2.1431    -32.4154    434.0818          -2.1145    -32.4956    445.1152
          (     387.8425    104.5427      0.4192 ) (     398.8806    104.4844      0.4236 )
   46     1     343.1403     -0.2889     -3.6853         354.2741     -0.2576     -3.6470
          2      -2.7602    386.3055    -24.5820          -2.7329    397.2526    -24.6688
          3      -2.1431    -32.4154    434.0818          -2.1145    -32.4956    445.1152
          (     387.8425    104.5427      0.4192 ) (     398.8806    104.4844      0.4236 )
   47     1     389.0171     15.0464     13.1520         400.1509     15.0778     13.1902
          2      15.1006    359.1963      0.8280          15.1278    370.1434      0.7412
          3      21.8557      6.7402    409.1777          21.8843      6.6599    420.2111
          (     385.7970     68.5860      0.1037 ) (     396.8351     68.7104      0.1009 )
   48     1     385.3755    -17.1887    -17.2445         396.5093    -17.1574    -17.2063
          2     -16.9758    357.8707      0.0465         -16.9486    368.8178     -0.0403
          3     -24.1132      6.0268    407.1747         -24.0846      5.9465    418.2080
          (     383.4736     72.8934      0.1555 ) (     394.5117     72.8920      0.1524 )
   49     1    2997.3614      3.2601     -1.1790        3008.4951      3.2914     -1.1408
          2       6.3004   2935.9822     37.9328           6.3276   2946.9293     37.8460
          3       7.4968     63.0218   2936.4895           7.5255     62.9415   2947.5228
          (    2956.6110    114.0364     -0.7286 ) (    2967.6491    114.0932     -0.7248 )
   50     1    2997.3614      3.2601     -1.1790        3008.4951      3.2914     -1.1408
          2       6.3004   2935.9822     37.9328           6.3276   2946.9293     37.8460
          3       7.4968     63.0218   2936.4895           7.5255     62.9415   2947.5228
          (    2956.6110    114.0364     -0.7286 ) (    2967.6491    114.0932     -0.7248 )
   51     1    2844.1435    -12.6950      6.9373        2855.2772    -12.6637      6.9755
          2     -19.0517   2911.9652    -25.2617         -19.0244   2922.9123    -25.3486
          3      -1.1248    -41.9533   2910.1911          -1.0962    -42.0336   2921.2244
          (    2888.7666    106.2212      0.2596 ) (    2899.8047    106.1565      0.2635 )
   52     1    2844.1435    -12.6950      6.9373        2855.2772    -12.6637      6.9755
          2     -19.0517   2911.9652    -25.2617         -19.0244   2922.9123    -25.3486
          3      -1.1248    -41.9533   2910.1911          -1.0962    -42.0336   2921.2244
          (    2888.7666    106.2212      0.2596 ) (    2899.8047    106.1565      0.2635 )
   53     1    3884.8604     -7.6350    -17.9776        3895.9941     -7.6037    -17.9394
          2      -7.6230   3834.1632    -94.9951          -7.5958   3845.1103    -95.0820
          3     -17.0507   -106.4526   3868.6155         -17.0221   -106.5329   3879.6489
          (    3862.5464    207.5555     -0.3382 ) (    3873.5844    207.7199     -0.3391 )
   54     1    3884.8604     -7.6350    -17.9776        3895.9941     -7.6037    -17.9394
          2      -7.6230   3834.1632    -94.9951          -7.5958   3845.1103    -95.0820
          3     -17.0507   -106.4526   3868.6155         -17.0221   -106.5329   3879.6489
          (    3862.5464    207.5555     -0.3382 ) (    3873.5844    207.7199     -0.3391 )
   55     1    8352.4280     52.4069     78.0983        8363.5617     52.4383     78.1365
          2      79.1865   9014.2916   -158.0216          79.2137   9025.2387   -158.1085
          3      60.8522   -142.2476   8596.8309          60.8808   -142.3279   8607.8643
          (    8654.5168    747.2875      0.2968 ) (    8665.5549    747.2100      0.2968 )
   56     1    8140.4186      6.6082     40.8084        8151.5524      6.6395     40.8466
          2     -26.8117   9013.8354   -144.3250         -26.7845   9024.7826   -144.4118
          3      48.2345   -169.6586   8328.9543          48.2631   -169.7389   8339.9876
          (    8494.4028    918.8676      0.6183 ) (    8505.4408    918.7439      0.6184 )
   57     1    8140.4186      6.6082     40.8084        8151.5524      6.6395     40.8466
          2     -26.8117   9013.8354   -144.3250         -26.7845   9024.7826   -144.4118
          3      48.2345   -169.6586   8328.9543          48.2631   -169.7389   8339.9876
          (    8494.4028    918.8676      0.6183 ) (    8505.4408    918.7439      0.6184 )
   58     1    8352.4280     52.4069     78.0983        8363.5617     52.4383     78.1365
          2      79.1865   9014.2916   -158.0216          79.2137   9025.2387   -158.1085
          3      60.8522   -142.2476   8596.8309          60.8808   -142.3279   8607.8643
          (    8654.5168    747.2875      0.2968 ) (    8665.5549    747.2100      0.2968 )
   59     1    8849.6932     98.5592    -23.9975        8860.8270     98.5905    -23.9593
          2      67.0377   8799.5634    194.1625          67.0649   8810.5105    194.0757
          3     -43.5387    178.8603   8596.0666         -43.5101    178.7800   8607.1000
          (    8748.4411    473.2214     -0.5092 ) (    8759.4792    473.1343     -0.5092 )
   60     1    8849.6932     98.5592    -23.9975        8860.8270     98.5905    -23.9593
          2      67.0377   8799.5634    194.1625          67.0649   8810.5105    194.0757
          3     -43.5387    178.8603   8596.0666         -43.5101    178.7800   8607.1000
          (    8748.4411    473.2214     -0.5092 ) (    8759.4792    473.1343     -0.5092 )
```

The susceptibility's mean is -509.6. For a cell of 830.2 Å³ that is -1.019×10⁻⁶ by volume, so the sample's own field adds −(8π/3) × (-1.019) = 8.54 ppm. Atom 1's tensor without that term has the diagonal 177.68, 153.80, 171.52, whose mean is 167.66. With the term, and averaged over like atoms, O1 has 176.20 ppm. Like atoms differ by at most 0.00 ppm before they are averaged.

| Site | σ₁₁ | σ₂₂ | σ₃₃ | Isotropic |
| --- | --- | --- | --- | --- |
| O1 | 155.4 | 185.5 | 187.7 | 176.2 |
| O2 | 139.7 | 149.5 | 181.2 | 156.8 |
| O3 | 126.9 | 140.3 | 183.8 | 150.3 |
| O4 | 151.3 | 175.7 | 183.9 | 170.3 |
| O5 | 133.9 | 151.2 | 177.7 | 154.3 |
| O6 | 67.8 | 119.1 | 171.5 | 119.5 |
| O7 | 166.4 | 177.4 | 202.5 | 182.1 |
| O8 | 164.4 | 172.1 | 195.0 | 177.1 |
| O9 | 138.1 | 158.3 | 167.1 | 154.5 |
| O10 | 130.6 | 141.1 | 165.8 | 145.8 |
| O11 | 84.5 | 103.5 | 144.0 | 110.7 |
| O12 | 79.1 | 126.0 | 138.8 | 114.6 |
| O13 | 163.6 | 179.9 | 190.7 | 178.1 |
| O14 | 151.6 | 184.6 | 193.6 | 176.6 |
| O15 | 115.3 | 159.1 | 179.4 | 151.3 |
| O16 | 127.4 | 144.0 | 176.4 | 149.3 |
| O17 | 159.9 | 174.3 | 186.0 | 173.4 |
| O18 | 129.8 | 138.5 | 157.9 | 142.0 |
| Si1 | 361.1 | 392.0 | 429.9 | 394.3 |
| Si2 | 357.4 | 388.3 | 430.4 | 392.0 |
| Si3 | 349.5 | 380.7 | 455.1 | 395.1 |
| Si4 | 356.2 | 385.8 | 430.2 | 390.8 |
| Si5 | 360.4 | 384.0 | 425.1 | 389.8 |
| Si6 | 351.5 | 381.6 | 456.0 | 396.4 |
| Sr1 | 2894.3 | 2992.7 | 3008.4 | 2965.2 |
| Sr2 | 2848.9 | 2888.0 | 2955.0 | 2897.3 |
| Cd1 | 3755.5 | 3894.5 | 3963.2 | 3871.1 |
| Pb1 | 8326.4 | 8589.1 | 9073.6 | 8663.1 |
| Pb2 | 8138.3 | 8313.6 | 9057.0 | 8502.9 |
| Pb3 | 8480.3 | 8837.3 | 8953.4 | 8757.0 |

| Site | Atoms | Isotropic shielding (ppm) | Span (ppm) | Skew |
| --- | --- | --- | --- | --- |
| O1 | 2 | 177.6 ± 1.4 | 35.3 ± 3.0 | -0.63 |
| O2 | 2 | 160.6 ± 3.8 | 40.6 ± 0.9 | +0.41 |
| O3 | 2 | 143.2 ± 7.1 | 52.9 ± 4.0 | +0.32 |
| O4 | 2 | 170.5 ± 0.2 | 30.7 ± 2.0 | -0.41 |
| O5 | 2 | 161.3 ± 7.0 | 41.4 ± 2.4 | -0.33 |
| O6 | 2 | 127.5 ± 8.0 | 91.2 ± 12.6 | +0.04 |
| O7 | 2 | 182.9 ± 0.8 | 35.5 ± 0.5 | +0.20 |
| O8 | 2 | 179.2 ± 2.0 | 28.1 ± 2.4 | +0.28 |
| O9 | 2 | 148.2 ± 6.3 | 34.7 ± 5.8 | -0.08 |
| O10 | 2 | 148.8 ± 3.0 | 43.0 ± 7.9 | +0.76 |
| O11 | 2 | 108.4 ± 2.2 | 57.2 ± 2.4 | +0.35 |
| O12 | 2 | 114.8 ± 0.1 | 62.9 ± 3.3 | -0.32 |
| O13 | 2 | 178.7 ± 0.6 | 29.5 ± 2.3 | -0.13 |
| O14 | 2 | 177.3 ± 0.7 | 43.1 ± 1.0 | -0.51 |
| O15 | 2 | 160.4 ± 9.2 | 51.7 ± 12.5 | -0.12 |
| O16 | 2 | 142.3 ± 6.9 | 50.1 ± 1.0 | +0.20 |
| O17 | 2 | 174.8 ± 1.4 | 26.0 ± 0.1 | -0.14 |
| O18 | 2 | 137.4 ± 4.6 | 22.0 ± 6.1 | +0.59 |
| Si1 | 2 | 394.5 ± 0.2 | 71.0 ± 2.3 | +0.09 |
| Si2 | 2 | 391.6 ± 0.4 | 74.9 ± 1.9 | +0.14 |
| Si3 | 2 | 396.4 ± 1.3 | 104.2 ± 1.3 | +0.42 |
| Si4 | 2 | 390.8 ± 0.1 | 75.1 ± 1.1 | +0.19 |
| Si5 | 2 | 390.1 ± 0.3 | 66.6 ± 1.9 | +0.28 |
| Si6 | 2 | 397.3 ± 0.9 | 103.4 ± 1.1 | +0.42 |
| Sr1 | 2 | 2957.6 ± 7.6 | 108.5 ± 5.5 | -0.74 |
| Sr2 | 2 | 2895.3 ± 2.0 | 108.6 ± 2.4 | +0.51 |
| Cd1 | 2 | 3873.7 ± 2.6 | 201.4 ± 6.3 | -0.32 |
| Pb1 | 2 | 8664.1 ± 1.0 | 747.1 ± 0.1 | +0.31 |
| Pb2 | 2 | 8505.5 ± 2.6 | 921.4 ± 2.7 | +0.62 |
| Pb3 | 2 | 8743.1 ± 13.9 | 442.6 ± 30.5 | -0.49 |

### Sr2CdSi6Pb3O18, polymorph F1, ordering F1-7

Within 0.02 Å its space group is P1, and its cell of 60 atoms has these vectors in Å, which fix x, y and z: a₁ = (8.4392, 0.0000, 0.0000); a₂ = (-1.7000, 9.5006, 0.0000); a₃ = (-0.0319, -3.3534, 10.3339). Each atom's number in VASP's tables for this cell (a supercell has its own), its site and its fractional coordinates are:

```
  1 O1    0.18267 0.61988 0.42299
  2 O2    0.81893 0.38337 0.57917
  3 O3    0.35544 0.61367 0.87247
  4 O4    0.76841 0.09568 0.89120
  5 O5    0.00334 0.62427 0.88249
  6 O6    0.64623 0.37903 0.12134
  7 O7    0.00576 0.73760 0.62002
  8 O8    0.50131 0.38520 0.58979
  9 O9    0.06955 0.85986 0.43334
 10 O10   0.93031 0.14359 0.57020
 11 O11   0.87972 0.87434 0.92860
 12 O12   0.23555 0.93689 0.86309
 13 O13   0.61770 0.26096 0.36986
 14 O14   0.50034 0.26543 0.89053
 15 O15   0.89532 0.73596 0.10822
 16 O16   0.22375 0.90222 0.10381
 17 O17   0.76118 0.05883 0.13208
 18 O18   0.62006 0.13529 0.56158
 19 O19   0.68021 0.62629 0.90426
 20 O20   0.32226 0.37220 0.09123
 21 O21   0.85938 0.59611 0.39108
 22 O22   0.25958 0.08822 0.39414
 23 O23   0.49934 0.61707 0.41118
 24 O24   0.14292 0.40357 0.60750
 25 O25   0.49851 0.73320 0.10184
 26 O26   0.99858 0.37534 0.11631
 27 O27   0.57203 0.87024 0.92448
 28 O28   0.42716 0.12512 0.06497
 29 O29   0.38035 0.87051 0.44760
 30 O30   0.74443 0.94560 0.36736
 31 O31   0.10527 0.26647 0.88959
 32 O32   0.99232 0.26278 0.38021
 33 O33   0.38931 0.73863 0.63213
 34 O34   0.73346 0.91695 0.61037
 35 O35   0.25752 0.06290 0.63626
 36 O36   0.11965 0.12509 0.06707
 37 Si1   0.52245 0.70722 0.94992
 38 Si2   0.86875 0.71279 0.95565
 39 Si3   0.74699 0.98650 0.97805
 40 Si4   0.25019 0.01027 0.01616
 41 Si5   0.97647 0.30313 0.53492
 42 Si6   0.63505 0.29149 0.52452
 43 Si7   0.02423 0.69906 0.46594
 44 Si8   0.36630 0.71153 0.47876
 45 Si9   0.24408 0.98180 0.48357
 46 Si10  0.75550 0.02349 0.52115
 47 Si11  0.47795 0.28922 0.04203
 48 Si12  0.13287 0.28732 0.04142
 49 Sr1   0.00860 0.00208 0.74991
 50 Sr2   0.99433 0.99851 0.24931
 51 Sr3   0.48958 0.00250 0.75101
 52 Sr4   0.32060 0.34132 0.75627
 53 Cd1   0.17813 0.67075 0.73950
 54 Cd2   0.82603 0.33742 0.26271
 55 Pb1   0.30933 0.34478 0.40794
 56 Pb2   0.18620 0.65419 0.07049
 57 Pb3   0.81792 0.34790 0.92880
 58 Pb4   0.68640 0.65548 0.59366
 59 Pb5   0.52380 0.00205 0.24748
 60 Pb6   0.67675 0.65767 0.24010
```

| Site | Atoms in the cell | Neighbours (within 1.2 times either atom's nearest, as they are or scaled by covalent radii, with no atom but hydrogen between; a cation among anions lists only those) |
| --- | --- | --- |
| O1 | 1 | 2 Si at 1.65 Å |
| O2 | 1 | 2 Si at 1.65 Å |
| O3 | 1 | 1 Si at 1.61 Å; 1 Cd at 2.32 Å; 1 Sr at 2.51 Å; 1 Pb at 2.55 Å |
| O4 | 1 | 1 Si at 1.60 Å; 1 Pb at 2.30 Å; 2 Sr at 2.66–2.67 Å |
| O5 | 1 | 1 Si at 1.61 Å; 1 Cd at 2.23 Å; 1 Pb at 2.47 Å |
| O6 | 1 | 1 Si at 1.62 Å; 1 Cd at 2.32 Å; 2 Pb at 2.52–2.57 Å |
| O7 | 1 | 1 Si at 1.62 Å; 1 Cd at 2.25 Å; 1 Sr at 2.51 Å; 1 Pb at 2.66 Å |
| O8 | 1 | 1 Si at 1.60 Å; 2 Pb at 2.44–2.78 Å; 1 Sr at 2.46 Å |
| O9 | 1 | 2 Si at 1.67–1.69 Å; 1 Sr at 2.85 Å |
| O10 | 1 | 2 Si at 1.68 Å; 1 Sr at 2.84 Å |
| O11 | 1 | 2 Si at 1.66–1.67 Å; 1 Sr at 2.73 Å |
| O12 | 1 | 1 Si at 1.59 Å; 1 Cd at 2.47 Å; 2 Sr at 2.54–2.55 Å |
| O13 | 1 | 1 Si at 1.62 Å; 1 Cd at 2.25 Å; 1 Pb at 2.43 Å; 1 Pb at 2.85 Å |
| O14 | 1 | 1 Si at 1.61 Å; 2 Sr at 2.45–2.52 Å; 1 Pb at 2.65 Å |
| O15 | 1 | 1 Si at 1.61 Å; 2 Pb at 2.49–2.70 Å; 1 Sr at 2.52 Å |
| O16 | 1 | 1 Si at 1.60 Å; 1 Pb at 2.27 Å; 1 Sr at 2.62 Å; 1 Pb at 2.83 Å |
| O17 | 1 | 1 Si at 1.60 Å; 1 Pb at 2.44 Å; 1 Sr at 2.58 Å; 1 Cd at 2.59 Å |
| O18 | 1 | 2 Si at 1.66–1.68 Å; 1 Sr at 2.86 Å |
| O19 | 1 | 2 Si at 1.66–1.67 Å |
| O20 | 1 | 2 Si at 1.66 Å |
| O21 | 1 | 1 Si at 1.61 Å; 1 Cd at 2.43 Å; 2 Pb at 2.51–2.62 Å |
| O22 | 1 | 1 Si at 1.60 Å; 1 Pb at 2.40 Å; 1 Sr at 2.59 Å; 1 Pb at 2.84 Å |
| O23 | 1 | 1 Si at 1.61 Å; 3 Pb at 2.43–2.82 Å |
| O24 | 1 | 1 Si at 1.61 Å; 1 Sr at 2.47 Å; 1 Cd at 2.51 Å; 1 Pb at 2.56 Å |
| O25 | 1 | 1 Si at 1.61 Å; 3 Pb at 2.47–2.60 Å |
| O26 | 1 | 1 Si at 1.61 Å; 1 Cd at 2.23 Å; 1 Pb at 2.46 Å |
| O27 | 1 | 2 Si at 1.66–1.67 Å; 1 Sr at 2.73 Å |
| O28 | 1 | 2 Si at 1.66–1.67 Å; 1 Pb at 2.79 Å |
| O29 | 1 | 2 Si at 1.65–1.68 Å |
| O30 | 1 | 1 Si at 1.61 Å; 2 Pb at 2.50–2.66 Å; 1 Sr at 2.53 Å |
| O31 | 1 | 1 Si at 1.61 Å; 2 Sr at 2.47–2.53 Å; 1 Pb at 2.67 Å |
| O32 | 1 | 1 Si at 1.62 Å; 1 Cd at 2.24 Å; 1 Sr at 2.52 Å; 1 Pb at 2.64 Å |
| O33 | 1 | 1 Si at 1.61 Å; 1 Cd at 2.24 Å; 1 Sr at 2.47 Å; 1 Pb at 2.76 Å |
| O34 | 1 | 1 Si at 1.60 Å; 1 Pb at 2.43 Å; 2 Sr at 2.63–2.67 Å |
| O35 | 1 | 1 Si at 1.60 Å; 3 Sr at 2.51–2.56 Å |
| O36 | 1 | 2 Si at 1.66–1.68 Å; 1 Sr at 2.75 Å |
| Si1 | 1 | 4 O at 1.61–1.66 Å |
| Si2 | 1 | 4 O at 1.61–1.67 Å |
| Si3 | 1 | 4 O at 1.60–1.67 Å |
| Si4 | 1 | 4 O at 1.59–1.68 Å |
| Si5 | 1 | 4 O at 1.61–1.68 Å |
| Si6 | 1 | 4 O at 1.60–1.66 Å |
| Si7 | 1 | 4 O at 1.61–1.67 Å |
| Si8 | 1 | 4 O at 1.61–1.65 Å |
| Si9 | 1 | 4 O at 1.60–1.69 Å |
| Si10 | 1 | 4 O at 1.60–1.68 Å |
| Si11 | 1 | 4 O at 1.61–1.66 Å |
| Si12 | 1 | 4 O at 1.61–1.67 Å |
| Sr1 | 1 | 8 O at 2.51–2.84 Å |
| Sr2 | 1 | 8 O at 2.52–2.85 Å |
| Sr3 | 1 | 8 O at 2.47–2.86 Å |
| Sr4 | 1 | 6 O at 2.45–2.56 Å |
| Cd1 | 1 | 6 O at 2.23–2.51 Å |
| Cd2 | 1 | 6 O at 2.23–2.59 Å |
| Pb1 | 1 | 6 O at 2.40–2.85 Å |
| Pb2 | 1 | 5 O at 2.27–2.70 Å |
| Pb3 | 1 | 5 O at 2.30–2.67 Å |
| Pb4 | 1 | 6 O at 2.43–2.78 Å |
| Pb5 | 1 | 7 O at 2.43–2.84 Å |
| Pb6 | 1 | 6 O at 2.47–2.66 Å |

The main mesh makes the crystal repeat after at least 16.9 Å, with 8 k-points. On it r²SCAN-L's least direct gap is 3.85 eV. VASP's susceptibility, in 10⁻⁶ cm³ per mole of cells, and its tensors, in ppm, are:

```
Approximate magnetic susceptibility, vGv (10^-6 cm^3/mole)
     1       -509.098302         -1.010010         -1.135650
     2         -0.705241       -508.967059         -2.713249
     3         -0.674766         -2.625152       -511.565414

CSA tensor (J. Mason, Solid State Nucl. Magn. Reson. 2, 285 (1993))
  for chemical shielding  (including the isotropic core contribution)
  BDIR labels direction of applied magnetic field (i.e. B0)
  For BDIR==1, B0 along x-axis, etc.
  Induced field listed along cartesian directions for each BDIR
 ------------------------------------------------------------------------------------------
                 EXCLUDING G=0 CONTRIBUTION              INCLUDING G=0 CONTRIBUTION
 ------------------------------------------------------------------------------------------
  ion  BDIR            X           Y           Z                X           Y           Z
          (   iso_shield        span        skew ) (   iso_shield        span        skew )
 ------------------------------------------------------------------------------------------
    1     1     185.6091     -4.3350      0.4688         196.6497     -4.3226      0.5004
          2      -6.8449    159.4043      8.8198          -6.8445    170.4570      8.8666
          3       0.7887     10.6361    171.7196           0.8076     10.6875    182.7457
          (     172.2444     33.6912     -0.3899 ) (     183.2841     33.7217     -0.3930 )
    2     1     179.7151     -5.9146      2.6072         190.7557     -5.9022      2.6388
          2      -7.3200    155.1160     10.8357          -7.3197    166.1686     10.8825
          3       5.6247     10.7437    170.4481           5.6436     10.7951    181.4741
          (     168.4264     33.9997     -0.6642 ) (     179.4661     34.0391     -0.6660 )
    3     1     144.8396      6.5811     -5.5497         155.8801      6.5935     -5.5181
          2       5.2259    142.6201     16.7009           5.2262    153.6727     16.7477
          3       3.3123     18.1750    169.1284           3.3312     18.2264    180.1544
          (     152.1960     46.4004      0.3185 ) (     163.2357     46.4557      0.3189 )
    4     1     116.4373     -0.0945     -1.2398         127.4779     -0.0821     -1.2082
          2      -1.4918    171.4110     -6.5160          -1.4915    182.4636     -6.4692
          3      -0.4509    -11.6657    138.4872          -0.4320    -11.6143    149.5133
          (     142.1118     57.3801      0.3093 ) (     153.1516     57.3642      0.3089 )
    5     1     178.7992    -12.7270     -0.2632         189.8398    -12.7146     -0.2316
          2      -4.7629    140.2402     -2.0999          -4.7626    151.2928     -2.0531
          3       3.4361     -3.6065    174.2120           3.4549     -3.5551    185.2380
          (     164.4171     43.1704     -0.6463 ) (     175.4569     43.1535     -0.6446 )
    6     1     140.1665      4.1667      3.2397         151.2071      4.1791      3.2713
          2      -5.1072    143.1040     13.6951          -5.1069    154.1566     13.7419
          3       6.7224     14.3545    157.4605           6.7412     14.4059    168.4865
          (     146.9103     33.5001      0.5353 ) (     157.9501     33.5843      0.5341 )
    7     1     157.7558      7.9338    -13.9842         168.7964      7.9462    -13.9526
          2       3.2929    157.1914      5.3301           3.2932    168.2441      5.3769
          3     -11.8948     12.4964    151.9511         -11.8759     12.5478    162.9771
          (     155.6328     31.9852     -0.6209 ) (     166.6725     31.9840     -0.6246 )
    8     1     116.0774     25.4519    -22.4010         127.1180     25.4643    -22.3694
          2      33.4553    103.2453     -2.3964          33.4556    114.2979     -2.3496
          3     -38.2472      2.5555    137.1887         -38.2284      2.6069    148.2148
          (     118.8371     91.2287     -0.0148 ) (     129.8769     91.1928     -0.0167 )
    9     1     172.3999      4.5926      2.6879         183.4405      4.6050      2.7195
          2      13.7950    192.0819     -7.8570          13.7953    203.1345     -7.8102
          3       3.2439    -10.2061    165.0853           3.2627    -10.1547    176.1113
          (     176.5224     37.8414      0.3151 ) (     187.5621     37.8305      0.3144 )
   10     1     168.4544      4.3733      4.4375         179.4949      4.3857      4.4691
          2      12.6933    185.5327     -4.4542          12.6937    196.5854     -4.4074
          3       5.9373     -6.4591    165.0106           5.9561     -6.4077    176.0366
          (     172.9992     31.5454      0.1347 ) (     184.0390     31.5529      0.1341 )
   11     1     165.0679      0.2906     -3.9447         176.1085      0.3031     -3.9131
          2      -8.0282    179.9804     -4.6691          -8.0279    191.0330     -4.6223
          3      -0.5361     -2.7566    160.8188          -0.5172     -2.7052    171.8448
          (     168.6224     22.7186      0.3737 ) (     179.6621     22.6843      0.3778 )
   12     1     138.0086     -0.1131      2.7588         149.0492     -0.1007      2.7904
          2       0.2397    142.3665     -8.2336           0.2400    153.4191     -8.1868
          3       2.0676     -2.2589    169.6902           2.0864     -2.2075    180.7162
          (     150.0218     33.0632      0.7766 ) (     161.0615     33.0408      0.7743 )
   13     1     124.9761     10.9800      3.7723         136.0167     10.9924      3.8038
          2       4.2301    149.1022     18.8409           4.2305    160.1549     18.8877
          3      -1.4525     13.9127    160.0783          -1.4337     13.9642    171.1043
          (     144.7189     50.1133      0.3242 ) (     155.7586     50.1615      0.3267 )
   14     1     112.4134    -13.1816     28.6199         123.4540    -13.1692     28.6515
          2     -11.4915     95.4316      8.3518         -11.4912    106.4842      8.3986
          3      21.8112     -1.0158    108.3763          21.8301     -0.9644    119.4023
          (     105.4071     58.9654      0.1944 ) (     116.4468     59.0171      0.1923 )
   15     1     102.7027     12.1503    -20.8187         113.7433     12.1627    -20.7871
          2      13.3026    102.2876     18.4498          13.3029    113.3403     18.4966
          3     -18.1931      7.3391    106.2342         -18.1743      7.3905    117.2602
          (     103.7415     50.6157     -0.5844 ) (     114.7812     50.6052     -0.5872 )
   16     1     107.9335     -0.9092     -0.3225         118.9741     -0.8968     -0.2909
          2      -3.8755    156.4179     -4.9105          -3.8752    167.4706     -4.8637
          3      -1.8208    -13.5766    129.6306          -1.8020    -13.5251    140.6567
          (     131.3274     51.6725      0.2566 ) (     142.3671     51.6497      0.2560 )
   17     1     134.4811      7.9573    -12.2369         145.5217      7.9697    -12.2053
          2       7.0497    135.5085     -3.1135           7.0501    146.5611     -3.0667
          3     -12.5981     -0.2723    153.2912         -12.5793     -0.2208    164.3172
          (     141.0936     35.6819      0.2552 ) (     152.1333     35.6422      0.2512 )
   18     1     173.1001     -1.2744     -1.7673         184.1406     -1.2620     -1.7357
          2     -10.7473    187.6915     -4.0578         -10.7470    198.7441     -4.0110
          3      -3.4694     -8.0229    164.5306          -3.4505     -7.9714    175.5566
          (     175.1074     29.2085      0.2160 ) (     186.1471     29.1692      0.2189 )
   19     1     184.7204     -3.7878      0.6553         195.7610     -3.7754      0.6869
          2      -6.2456    148.3229      8.8253          -6.2453    159.3755      8.8721
          3      -1.9752      8.8437    173.2643          -1.9564      8.8951    184.2904
          (     168.7692     40.7408     -0.5034 ) (     179.8090     40.7512     -0.5050 )
   20     1     192.4191     -4.7773      2.4200         203.4597     -4.7649      2.4516
          2      -7.8786    149.9448      9.5371          -7.8783    160.9974      9.5839
          3       2.3724      9.2879    175.6174           2.3912      9.3394    186.6434
          (     172.6604     47.5254     -0.3808 ) (     183.7002     47.5463     -0.3817 )
   21     1     142.3064     -7.5084     10.8425         153.3470     -7.4960     10.8741
          2     -16.0729    121.4705     -0.7374         -16.0726    132.5231     -0.6906
          3      19.0412      6.0990    157.4300          19.0600      6.1504    168.4560
          (     140.4023     52.7381      0.0235 ) (     151.4420     52.7532      0.0233 )
   22     1     109.9935      3.3525     -7.6975         121.0341      3.3649     -7.6659
          2       1.4631    148.5751     -5.3750           1.4634    159.6277     -5.3282
          3      -5.8274    -14.8808    131.0457          -5.8085    -14.8294    142.0717
          (     129.8714     45.7879      0.1340 ) (     140.9112     45.7424      0.1330 )
   23     1     106.6280     22.9670    -19.5226         117.6686     22.9794    -19.4910
          2      31.3744     95.0485     -8.2824          31.3747    106.1011     -8.2356
          3     -29.1629     -3.9442    136.1369         -29.1441     -3.8928    147.1629
          (     112.6045     85.1758      0.0740 ) (     123.6442     85.1322      0.0721 )
   24     1     152.0641     -2.8687      7.2798         163.1047     -2.8563      7.3114
          2     -13.4148    121.1326      0.9668         -13.4145    132.1852      1.0136
          3      15.2539      8.2809    163.9322          15.2728      8.3323    174.9582
          (     145.7097     52.8067     -0.1567 ) (     156.7494     52.8218     -0.1562 )
   25     1     107.1140     -0.5315     15.2158         118.1546     -0.5191     15.2474
          2      -7.0602     91.6794      5.7501          -7.0599    102.7320      5.7969
          3      13.6683     -2.7164    106.6687          13.6872     -2.6650    117.6947
          (     101.8207     33.1724      0.5463 ) (     112.8604     33.2219      0.5436 )
   26     1     162.3220     -8.2140      1.9173         173.3625     -8.2016      1.9489
          2       4.3610    142.2156     -2.8613           4.3614    153.2682     -2.8145
          3      -4.2622     -1.4167    174.3294          -4.2434     -1.3652    185.3554
          (     159.6223     32.6831     -0.2576 ) (     170.6620     32.6387     -0.2582 )
   27     1     165.6391      1.9971      1.6112         176.6797      2.0095      1.6428
          2       7.9870    177.6965     -4.9500           7.9873    188.7491     -4.9032
          3       1.2398     -7.5072    165.8041           1.2587     -7.4558    176.8301
          (     169.7132     20.8308      0.3746 ) (     180.7530     20.8083      0.3718 )
   28     1     164.6450     -0.5620      8.6391         175.6856     -0.5496      8.6707
          2       8.3310    179.3246     -9.9166           8.3313    190.3773     -9.8698
          3       7.9568    -11.3726    162.8637           7.9756    -11.3212    173.8897
          (     168.9445     33.2173     -0.1810 ) (     179.9842     33.1892     -0.1842 )
   29     1     172.8342     -0.8405     -7.5632         183.8748     -0.8281     -7.5317
          2     -10.2095    187.3372     -9.0356         -10.2091    198.3898     -8.9888
          3      -6.5810    -10.1288    161.1330          -6.5622    -10.0774    172.1590
          (     173.7681     36.9079     -0.1907 ) (     184.8079     36.8573     -0.1890 )
   30     1     146.1783      4.7569    -17.9282         157.2189      4.7693    -17.8967
          2       5.0444    128.9710     -5.5758           5.0447    140.0236     -5.5290
          3      -1.4302      2.1265    141.2398          -1.4114      2.1779    152.2658
          (     138.7964     27.0503      0.5162 ) (     149.8361     27.0135      0.5130 )
   31     1     106.5893     14.3270    -30.7676         117.6299     14.3394    -30.7360
          2      13.0808     98.5434     20.0203          13.0811    109.5960     20.0671
          3     -20.3060      8.3882    106.0335         -20.2872      8.4396    117.0595
          (     103.7221     63.8376     -0.3561 ) (     114.7618     63.8257     -0.3585 )
   32     1     160.2346      9.0405    -15.9507         171.2752      9.0529    -15.9191
          2      10.9095    139.9614     12.9259          10.9098    151.0140     12.9727
          3      -9.3707      5.9199    153.9067          -9.3519      5.9713    164.9327
          (     151.3676     42.0874     -0.3006 ) (     162.4073     42.0816     -0.3047 )
   33     1     143.8318      0.7573      4.3310         154.8724      0.7697      4.3625
          2       0.3743    162.7117     14.9401           0.3746    173.7643     14.9869
          3       6.6730     17.9212    153.5597           6.6918     17.9726    164.5857
          (     153.3677     37.5927      0.5559 ) (     164.4075     37.6965      0.5548 )
   34     1     119.8767      0.5961     -5.6709         130.9172      0.6085     -5.6393
          2      -1.7588    165.1672     -6.8889          -1.7585    176.2198     -6.8421
          3      -4.7987    -15.9973    142.6120          -4.7799    -15.9459    153.6380
          (     142.5519     51.4892      0.1986 ) (     153.5917     51.4481      0.1980 )
   35     1     118.3410      1.8668     -7.2682         129.3815      1.8793     -7.2366
          2       1.5780    132.1048     14.7380           1.5783    143.1574     14.7848
          3      -5.5235      8.9040    131.4815          -5.5047      8.9554    142.5075
          (     127.3091     30.9301      0.2469 ) (     138.3488     30.9766      0.2501 )
   36     1     167.0560     -2.5880     -3.0927         178.0966     -2.5756     -3.0611
          2     -11.0227    186.9016     -4.7903         -11.0223    197.9543     -4.7435
          3      -2.5763     -4.8970    162.1424          -2.5575     -4.8456    173.1684
          (     172.0333     30.6958      0.4236 ) (     183.0731     30.6571      0.4273 )
   37     1     390.3920     17.5220     13.7137         401.4326     17.5344     13.7453
          2      18.3472    362.1282      4.0054          18.3475    373.1808      4.0522
          3      23.2478     10.4060    407.3814          23.2667     10.4574    418.4074
          (     386.6339     70.0895      0.1526 ) (     397.6736     70.1190      0.1544 )
   38     1     386.3526    -17.7514    -17.9258         397.3932    -17.7390    -17.8942
          2     -18.6688    358.1696      2.3846         -18.6685    369.2222      2.4314
          3     -26.2037     10.6613    405.3623         -26.1848     10.7127    416.3883
          (     383.2948     74.7749      0.2407 ) (     394.3346     74.7368      0.2412 )
   39     1     341.2239     -1.2303     -1.5241         352.2645     -1.2179     -1.4925
          2      -1.1687    381.1299    -21.0607          -1.1684    392.1825    -21.0139
          3       0.4831    -25.4494    441.1523           0.5019    -25.3980    452.1783
          (     387.8354    107.9371      0.4060 ) (     398.8751    107.8940      0.4051 )
   40     1     339.5372      1.3059      0.8306         350.5778      1.3183      0.8622
          2       2.0099    376.3270    -19.7999           2.0102    387.3796    -19.7531
          3       0.0787    -24.8654    448.3774           0.0976    -24.8139    459.4034
          (     388.0806    115.2976      0.4688 ) (     399.1203    115.2605      0.4680 )
   41     1     389.3478     18.9247     15.2322         400.3884     18.9371     15.2638
          2      19.9617    355.9346     10.3144          19.9620    366.9872     10.3612
          3      24.3776     14.5224    403.3788          24.3964     14.5738    414.4048
          (     382.8871     77.4049      0.2034 ) (     393.9268     77.4439      0.2049 )
   42     1     388.1721    -20.3242    -16.9124         399.2127    -20.3117    -16.8809
          2     -18.8421    359.0887      4.4325         -18.8417    370.1413      4.4793
          3     -24.2012      8.3913    395.9174         -24.1824      8.4427    406.9434
          (     381.0594     69.4135      0.2213 ) (     392.0991     69.3776      0.2221 )
   43     1     385.8202     18.0489     12.0259         396.8608     18.0613     12.0575
          2      16.9610    357.6840     10.1529          16.9613    368.7366     10.1997
          3      22.1749     13.3540    405.7300          22.1937     13.4055    416.7561
          (     383.0781     72.2778      0.1775 ) (     394.1178     72.3152      0.1791 )
   44     1     381.6678    -16.5685    -12.7308         392.7084    -16.5561    -12.6992
          2     -15.5005    360.3430      1.3235         -15.5002    371.3956      1.3703
          3     -20.5505      6.3752    399.8175         -20.5317      6.4266    410.8435
          (     380.6094     61.1449      0.1209 ) (     391.6492     61.1045      0.1216 )
   45     1     341.6374     -0.0883     -3.1298         352.6780     -0.0759     -3.0982
          2      -1.2369    381.9720    -21.3975          -1.2366    393.0246    -21.3507
          3      -1.3568    -28.4719    442.5164          -1.3380    -28.4205    453.5424
          (     388.7086    109.9514      0.4263 ) (     399.7484    109.9059      0.4254 )
   46     1     342.9967      1.8376     -2.7088         354.0373      1.8500     -2.6772
          2       2.2685    385.1061    -24.2949           2.2689    396.1587    -24.2481
          3      -1.7231    -31.5022    436.9833          -1.7043    -31.4507    448.0093
          (     388.3621    106.3279      0.4339 ) (     399.4018    106.2805      0.4328 )
   47     1     384.9110     14.9343     11.5918         395.9516     14.9467     11.6234
          2      15.4111    359.2361      0.0781          15.4114    370.2887      0.1249
          3      19.2799      4.7120    413.2061          19.2987      4.7634    424.2321
          (     385.7844     69.3206      0.0640 ) (     396.8241     69.3326      0.0654 )
   48     1     383.9188    -17.3761    -15.8833         394.9594    -17.3636    -15.8517
          2     -16.9782    358.5096      0.8570         -16.9779    369.5622      0.9038
          3     -23.9624      7.0308    404.9789         -23.9436      7.0822    416.0049
          (     382.4691     70.3642      0.1646 ) (     393.5088     70.3210      0.1652 )
   49     1    2974.2896      0.4068      5.6319        2985.3302      0.4193      5.6635
          2       4.1305   2952.1953     47.2869           4.1308   2963.2479     47.3337
          3       7.6506     63.1272   2940.7727           7.6694     63.1786   2951.7987
          (    2955.7525    112.4451     -0.4636 ) (    2966.7923    112.5533     -0.4630 )
   50     1    2975.6646     10.8030     -1.1599        2986.7052     10.8154     -1.1283
          2       7.3449   2918.0893     48.1966           7.3452   2929.1419     48.2434
          3       0.5362     66.5070   2941.1716           0.5550     66.5585   2952.1976
          (    2944.9752    119.6408     -0.7283 ) (    2956.0149    119.7408     -0.7274 )
   51     1    2969.3829      8.2438     -1.9107        2980.4235      8.2563     -1.8791
          2       3.2634   2968.0099     59.9314           3.2638   2979.0625     59.9782
          3      -2.4304     72.1257   2937.8253          -2.4115     72.1771   2948.8513
          (    2958.4060    135.9866     -0.2452 ) (    2969.4458    136.0884     -0.2449 )
   52     1    2851.1420    -14.2589      1.2086        2862.1826    -14.2465      1.2401
          2     -16.5276   2910.2290    -40.8530         -16.5272   2921.2817    -40.8062
          3      -0.9039    -38.1861   2894.5389          -0.8851    -38.1347   2905.5649
          (    2885.3033     99.8274      0.5422 ) (    2896.3430     99.7555      0.5423 )
   53     1    3889.0465     -3.2879    -15.6025        3900.0870     -3.2755    -15.5709
          2      -1.2148   3828.1053    -90.2895          -1.2144   3839.1579    -90.2427
          3     -16.9229   -101.2874   3858.3269         -16.9040   -101.2360   3869.3529
          (    3858.4929    197.2558     -0.4463 ) (    3869.5326    197.1473     -0.4466 )
   54     1    3898.7478     -1.9968    -20.4093        3909.7884     -1.9844    -20.3777
          2      -4.4070   3844.7932    -96.6109          -4.4067   3855.8458    -96.5641
          3     -20.8722   -107.8878   3885.7289         -20.8533   -107.8364   3896.7549
          (    3876.4233    212.9871     -0.3013 ) (    3887.4630    212.8775     -0.3014 )
   55     1    8349.5227     60.0223     38.7156        8360.5633     60.0347     38.7472
          2      88.2824   9005.9454   -157.4347          88.2827   9016.9980   -157.3879
          3      32.5923   -151.5383   8605.8749          32.6111   -151.4869   8616.9009
          (    8653.7810    733.6260      0.3511 ) (    8664.8207    733.6153      0.3510 )
   56     1    8118.1250     11.5615     44.4860        8129.1656     11.5739     44.5176
          2     -16.1827   9063.3782   -133.7941         -16.1823   9074.4308   -133.7473
          3      46.5095   -185.6777   8311.3758          46.5284   -185.6263   8322.4018
          (    8497.6263    989.3462      0.6291 ) (    8508.6661    989.3502      0.6290 )
   57     1    8171.8360     12.9969     56.8247        8182.8766     13.0093     56.8563
          2       5.8117   9010.5104   -139.6427           5.8121   9021.5630   -139.5959
          3      53.5911   -160.9686   8377.4104          53.6100   -160.9171   8388.4364
          (    8519.9189    889.1743      0.5391 ) (    8530.9587    889.1776      0.5390 )
   58     1    8398.1486     55.6212    111.2915        8409.1892     55.6336    111.3231
          2      47.3155   8919.6615   -112.6118          47.3158   8930.7141   -112.5650
          3      94.7718   -156.0269   8643.2211          94.7907   -155.9755   8654.2471
          (    8653.6771    630.2062      0.0528 ) (    8664.7168    630.1956      0.0526 )
   59     1    8831.6914     51.7035    -13.2267        8842.7320     51.7159    -13.1951
          2      66.8921   8802.3137    175.8912          66.8924   8813.3663    175.9380
          3     -32.1118    227.2985   8651.1096         -32.0930    227.3499   8662.1356
          (    8761.7049    450.1776     -0.4484 ) (    8772.7446    450.2784     -0.4482 )
   60     1    8561.2735    -33.2354      0.2135        8572.3141    -33.2230      0.2451
          2     -34.6734   8641.7621    -82.1458         -34.6731   8652.8147    -82.0990
          3      -5.8747   -120.4386   8635.1158          -5.8558   -120.3872   8646.1418
          (    8612.7171    222.4573      0.5034 ) (    8623.7569    222.3578      0.5038 )
```

The susceptibility's mean is -509.9. For a cell of 828.5 Å³ that is -1.022×10⁻⁶ by volume, so the sample's own field adds −(8π/3) × (-1.022) = 8.56 ppm. Atom 1's tensor without that term has the diagonal 185.61, 159.40, 171.72, whose mean is 172.24. With the term, and averaged over like atoms, O1 has 180.81 ppm. Like atoms differ by at most 0.00 ppm before they are averaged.

| Site | σ₁₁ | σ₂₂ | σ₃₃ | Isotropic |
| --- | --- | --- | --- | --- |
| O1 | 161.7 | 185.2 | 195.4 | 180.8 |
| O2 | 156.2 | 184.6 | 190.2 | 177.0 |
| O3 | 140.0 | 155.8 | 186.5 | 160.8 |
| O4 | 124.9 | 144.8 | 182.3 | 150.7 |
| O5 | 146.7 | 182.3 | 189.9 | 173.0 |
| O6 | 141.7 | 149.5 | 175.3 | 155.5 |
| O7 | 144.9 | 170.8 | 176.9 | 164.2 |
| O8 | 81.5 | 127.9 | 172.8 | 127.4 |
| O9 | 168.2 | 181.1 | 206.0 | 185.1 |
| O10 | 166.5 | 180.2 | 198.0 | 181.6 |
| O11 | 167.3 | 174.3 | 189.9 | 177.2 |
| O12 | 146.3 | 150.0 | 179.4 | 158.6 |
| O13 | 130.9 | 147.8 | 181.1 | 153.3 |
| O14 | 86.4 | 110.2 | 145.4 | 114.0 |
| O15 | 82.0 | 122.2 | 132.7 | 112.3 |
| O16 | 116.3 | 135.5 | 167.9 | 139.9 |
| O17 | 133.3 | 146.7 | 169.0 | 149.7 |
| O18 | 170.2 | 181.5 | 199.3 | 183.7 |
| O19 | 153.5 | 184.2 | 194.3 | 177.3 |
| O20 | 154.4 | 187.3 | 202.0 | 181.2 |
| O21 | 122.8 | 148.5 | 175.6 | 149.0 |
| O22 | 116.6 | 136.4 | 162.3 | 138.4 |
| O23 | 79.6 | 119.1 | 164.8 | 121.2 |
| O24 | 126.5 | 157.0 | 179.3 | 154.3 |
| O25 | 96.8 | 104.4 | 130.0 | 110.4 |
| O26 | 150.4 | 171.0 | 183.1 | 168.2 |
| O27 | 169.2 | 175.7 | 190.0 | 178.3 |
| O28 | 159.9 | 179.5 | 193.1 | 177.5 |
| O29 | 162.8 | 184.7 | 199.6 | 182.3 |
| O30 | 136.1 | 142.8 | 163.2 | 147.4 |
| O31 | 76.5 | 119.9 | 140.4 | 112.3 |
| O32 | 136.7 | 164.2 | 178.8 | 159.9 |
| O33 | 146.6 | 154.9 | 184.3 | 161.9 |
| O34 | 127.1 | 147.7 | 178.5 | 151.1 |
| O35 | 121.7 | 133.3 | 152.7 | 135.9 |
| O36 | 167.5 | 176.2 | 198.1 | 180.6 |
| Si1 | 361.9 | 391.6 | 432.1 | 395.2 |
| Si2 | 357.5 | 385.8 | 432.3 | 391.9 |
| Si3 | 349.7 | 381.8 | 457.7 | 396.4 |
| Si4 | 348.0 | 378.6 | 463.3 | 396.6 |
| Si5 | 355.3 | 386.2 | 432.8 | 391.4 |
| Si6 | 357.5 | 384.5 | 426.9 | 389.6 |
| Si7 | 357.6 | 387.3 | 430.0 | 391.6 |
| Si8 | 359.8 | 386.7 | 421.0 | 389.2 |
| Si9 | 350.1 | 381.7 | 460.1 | 397.3 |
| Si10 | 351.4 | 381.6 | 457.8 | 396.9 |
| Si11 | 360.4 | 392.8 | 429.8 | 394.3 |
| Si12 | 357.8 | 387.1 | 428.2 | 391.0 |
| Sr1 | 2899.4 | 2981.7 | 3011.9 | 2964.3 |
| Sr2 | 2879.2 | 2982.6 | 2998.9 | 2953.5 |
| Sr3 | 2893.4 | 2978.1 | 3029.5 | 2967.0 |
| Sr4 | 2853.0 | 2875.8 | 2952.8 | 2893.9 |
| Cd1 | 3753.8 | 3896.4 | 3951.0 | 3867.1 |
| Cd2 | 3767.8 | 3906.4 | 3980.8 | 3885.0 |
| Pb1 | 8338.4 | 8576.5 | 9072.0 | 8662.3 |
| Pb2 | 8115.2 | 8298.8 | 9104.6 | 8506.2 |
| Pb3 | 8163.8 | 8368.8 | 9052.9 | 8528.5 |
| Pb4 | 8352.7 | 8651.2 | 8982.8 | 8662.2 |
| Pb5 | 8511.5 | 8837.5 | 8961.8 | 8770.3 |
| Pb6 | 8528.8 | 8583.9 | 8751.1 | 8621.3 |

The coarser mesh makes the crystal repeat after at least 9.7 Å, with 2 k-points. On it r²SCAN-L's least direct gap is 3.87 eV. VASP's susceptibility, in 10⁻⁶ cm³ per mole of cells, and its tensors, in ppm, are:

```
Approximate magnetic susceptibility, vGv (10^-6 cm^3/mole)
     1       -519.056635         -1.813174          6.085933
     2         -2.470631       -509.141829         -2.077385
     3          6.232899         -1.243275       -537.891723

CSA tensor (J. Mason, Solid State Nucl. Magn. Reson. 2, 285 (1993))
  for chemical shielding  (including the isotropic core contribution)
  BDIR labels direction of applied magnetic field (i.e. B0)
  For BDIR==1, B0 along x-axis, etc.
  Induced field listed along cartesian directions for each BDIR
 ------------------------------------------------------------------------------------------
                 EXCLUDING G=0 CONTRIBUTION              INCLUDING G=0 CONTRIBUTION
 ------------------------------------------------------------------------------------------
  ion  BDIR            X           Y           Z                X           Y           Z
          (   iso_shield        span        skew ) (   iso_shield        span        skew )
 ------------------------------------------------------------------------------------------
    1     1     177.0236     -4.5184      2.4699         188.2959     -4.4867      2.4204
          2      -5.8817    154.3958      7.2198          -5.8453    165.4738      7.2662
          3       3.0821     10.4474    163.1554           3.0038     10.4828    174.8503
          (     164.8583     30.4855     -0.3703 ) (     176.2067     30.4966     -0.3915 )
    2     1     181.2699     -6.2727      2.0929         192.5422     -6.2410      2.0433
          2      -6.6268    156.4856     12.3280          -6.5905    167.5636     12.3743
          3       4.1853      9.2978    164.5471           4.1070      9.3331    176.2420
          (     167.4342     35.3774     -0.3830 ) (     178.7826     35.3613     -0.3996 )
    3     1     145.2486     -5.5423      3.2585         156.5209     -5.5106      3.2090
          2      -3.3513    135.1792     10.6568          -3.3149    146.2573     10.7032
          3      -0.3368     19.2965    163.6200          -0.4152     19.3319    175.3149
          (     148.0160     42.5382      0.1092 ) (     159.3644     42.9900      0.1158 )
    4     1      98.4979      0.1453      4.7883         109.7702      0.1769      4.7388
          2      -5.3269    171.0552     -4.8356          -5.2905    182.1332     -4.7893
          3       5.6433     -1.3850    100.0792           5.5650     -1.3496    111.7741
          (     123.2108     77.2876      0.7333 ) (     134.5592     76.8500      0.7331 )
    5     1     157.1200     -7.6703     -7.8544         168.3923     -7.6387     -7.9039
          2       1.2330    142.3704     -5.8939           1.2694    153.4484     -5.8475
          3     -19.5247     -2.1172    114.7679         -19.6031     -2.0819    126.4628
          (     138.0861     51.3371     -0.2792 ) (     149.4345     51.0417     -0.2656 )
    6     1      89.6611      0.0071    -36.0440         100.9334      0.0388    -36.0935
          2       3.3806    134.3408     13.4005           3.4170    145.4188     13.4468
          3     -10.6115     16.1000    139.6082         -10.6898     16.1353    151.3031
          (     121.2034     77.1797     -0.2399 ) (     132.5518     77.4603     -0.2339 )
    7     1     153.5045    -12.6882    -19.6031         164.7767    -12.6565    -19.6526
          2      -5.4365    156.5560      1.0600          -5.4002    167.6340      1.1063
          3     -15.1717      2.0990    134.3951         -15.2501      2.1344    146.0899
          (     148.1518     45.8103     -0.1937 ) (     159.5002     45.5900     -0.1860 )
    8     1      97.9708     34.0256    -17.0064         109.2431     34.0572    -17.0559
          2      32.8368     89.8658    -14.6356          32.8732    100.9439    -14.5893
          3     -44.4708      4.3004     50.0906         -44.5491      4.3357     61.7855
          (      79.3091    103.2911      0.2974 ) (      90.6575    103.1045      0.3001 )
    9     1     160.3666     -2.9118     -6.0027         171.6389     -2.8801     -6.0522
          2      11.9725    193.8232     -5.9942          12.0089    204.9012     -5.9479
          3     -23.2087    -41.6571     85.8210         -23.2870    -41.6217     97.5159
          (     146.6703    121.6841     -0.3562 ) (     158.0187    121.1428     -0.3559 )
   10     1     155.2464     -2.4975     -1.9095         166.5187     -2.4659     -1.9591
          2       9.5952    183.1334     -1.2776           9.6316    194.2115     -1.2312
          3     -20.9962    -28.8650     92.3203         -21.0746    -28.8297    104.0152
          (     143.5667     98.3566     -0.3801 ) (     154.9151     97.7975     -0.3801 )
   11     1     151.3918     -7.0554     -3.6493         162.6640     -7.0238     -3.6988
          2     -11.8124    175.4466     -3.2006         -11.7761    186.5246     -3.1542
          3       4.0685    -11.6387    148.9967           3.9901    -11.6034    160.6916
          (     158.6117     34.7535      0.7468 ) (     169.9601     34.3809      0.7409 )
   12     1     139.2429     -3.2867      4.1089         150.5152     -3.2550      4.0593
          2       0.2954    146.5337     -7.4382           0.3318    157.6118     -7.3918
          3       3.1213     -4.2003    166.0868           3.0430     -4.1650    177.7817
          (     150.6211     29.5223      0.5743 ) (     161.9695     29.8346      0.5888 )
   13     1      81.8136      8.2170      1.9446          93.0858      8.2487      1.8950
          2      -0.9474    139.9694     12.9852          -0.9110    151.0475     13.0315
          3       2.7702      1.9876    156.2396           2.6918      2.0229    167.9345
          (     126.0075     77.7814     -0.4303 ) (     137.3559     78.1459     -0.4202 )
   14     1     110.3913    -21.4032      6.3435         121.6636    -21.3716      6.2939
          2     -18.4858     97.4986      2.3022         -18.4494    108.5767      2.3485
          3      15.1436    -13.3158     94.6151          15.0653    -13.2804    106.3100
          (     100.8350     46.4644      0.6429 ) (     112.1834     46.4356      0.6241 )
   15     1      51.9264     13.1263    -24.9414          63.1986     13.1580    -24.9909
          2       0.8872    123.9376     19.5381           0.9236    135.0157     19.5845
          3     -14.6984      5.3230     87.5134         -14.7768      5.3583     99.2082
          (      87.7925     86.3209     -0.2201 ) (      99.1409     86.1926     -0.2295 )
   16     1      99.2196     -1.6554      3.7663         110.4919     -1.6237      3.7168
          2      -6.2338    149.5935     -4.2435          -6.1974    160.6716     -4.1972
          3      -1.4415     -1.5479     93.8552          -1.5198     -1.5125    105.5501
          (     114.2228     56.5226      0.8040 ) (     125.5712     55.8878      0.8174 )
   17     1     133.3372      8.4767     -9.9162         144.6094      8.5084     -9.9657
          2      14.2176    130.1386      1.4888          14.2540    141.2167      1.5351
          3     -12.9943     -4.3728    161.4873         -13.0726     -4.3375    173.1821
          (     141.6544     47.1517      0.1433 ) (     153.0028     47.6798      0.1476 )
   18     1     149.2585    -15.4376     -2.7776         160.5308    -15.4060     -2.8271
          2     -12.6106    181.6094     -1.1145         -12.5743    192.6875     -1.0682
          3       2.9456    -13.7297    154.3484           2.8672    -13.6943    166.0433
          (     161.7388     44.9030      0.5472 ) (     173.0872     44.7106      0.5265 )
   19     1     178.8301     -7.1592      0.4084         190.1024     -7.1276      0.3589
          2      -8.9112    149.6510      7.1705          -8.8748    160.7291      7.2168
          3       3.1730     12.3906    164.4047           3.0947     12.4259    176.0995
          (     164.2953     37.9443     -0.3692 ) (     175.6437     38.0059     -0.3889 )
   20     1     187.6583     -3.8648      3.7020         198.9306     -3.8331      3.6525
          2     -10.5571    151.5686      9.6069         -10.5207    162.6467      9.6532
          3       6.3187     12.1553    164.0773           6.2404     12.1906    175.7721
          (     167.7681     45.8842     -0.1687 ) (     179.1165     45.9077     -0.1833 )
   21     1     148.7414     12.2472     -2.1532         160.0137     12.2788     -2.2027
          2      14.2666    165.5336     25.6178          14.3029    176.6117     25.6641
          3       0.8582     28.0359    182.1946           0.7799     28.0713    193.8895
          (     165.4899     67.2484      0.3457 ) (     176.8383     67.5668      0.3425 )
   22     1     108.3055     -2.8356     -6.8627         119.5778     -2.8040     -6.9123
          2      -5.5212    140.5591     -2.5794          -5.4848    151.6371     -2.5331
          3      10.2047    -14.3145    108.6139          10.1263    -14.2792    120.3088
          (     119.1595     36.9599      0.9066 ) (     130.5079     36.3857      0.9251 )
   23     1     101.2674      7.7817    -26.4801         112.5397      7.8134    -26.5297
          2       8.9448    152.9106     11.2268           8.9812    163.9886     11.2731
          3     -52.8031     27.7585     73.7859         -52.8815     27.7939     85.4808
          (     109.3213    115.7723     -0.5046 ) (     120.6697    115.4409     -0.5087 )
   24     1     137.5597     -9.9914     -0.6431         148.8320     -9.9598     -0.6926
          2     -19.5449     99.8356     -5.9473         -19.5085    110.9136     -5.9010
          3       3.0921      5.0098    158.9465           3.0138      5.0451    170.6414
          (     132.1139     64.3094     -0.4868 ) (     143.4623     64.8707     -0.4778 )
   25     1     123.5075     24.0512    -23.6545         134.7798     24.0829    -23.7040
          2      -0.4995    104.8102      1.1060          -0.4632    115.8883      1.1523
          3     -12.7242    -26.3870    113.0916         -12.8026    -26.3516    124.7865
          (     113.8031     49.0156      0.7626 ) (     125.1515     49.0804      0.7683 )
   26     1     139.1000     -9.5251     -8.4421         150.3723     -9.4934     -8.4916
          2      -1.6366    135.4352     -6.4330          -1.6003    146.5132     -6.3867
          3     -27.1349      4.2383    109.1456         -27.2132      4.2736    120.8405
          (     127.8936     48.4228     -0.3890 ) (     139.2420     48.1980     -0.3770 )
   27     1     163.2457     -1.3515     -0.7862         174.5179     -1.3199     -0.8357
          2      12.4488    174.2894     -4.4100          12.4851    185.3674     -4.3636
          3     -30.6795    -26.0804     97.8922         -30.7579    -26.0450    109.5871
          (     145.1424     89.6306     -0.5564 ) (     156.4908     89.1607     -0.5547 )
   28     1     165.0547    -12.5579    -10.3947         176.3270    -12.5262    -10.4442
          2       5.4053    170.3097    -14.6745           5.4417    181.3878    -14.6282
          3     -28.3999    -21.3094    107.4576         -28.4783    -21.2740    119.1524
          (     147.6073     78.5593     -0.8661 ) (     158.9557     78.1089     -0.8678 )
   29     1     159.5787     -0.0470     -4.6198         170.8510     -0.0154     -4.6693
          2      -4.3427    185.4266     -6.3403          -4.3063    196.5047     -6.2940
          3      -2.7970    -17.8388    151.6852          -2.8754    -17.8034    163.3801
          (     165.5635     42.8889      0.3265 ) (     176.9119     42.4058      0.3305 )
   30     1     141.4830      4.2900    -22.0607         152.7553      4.3217    -22.1102
          2      -2.9931    121.9196     -2.7757          -2.9567    132.9977     -2.7294
          3      -8.7414     -2.4907    162.7536          -8.8197     -2.4553    174.4485
          (     142.0521     49.2338      0.5249 ) (     153.4005     49.7986      0.5216 )
   31     1      46.6255     17.4587    -29.6046          57.8978     17.4903    -29.6541
          2       8.7484     96.6361     17.2536           8.7848    107.7142     17.2999
          3      -6.3083     10.2558     90.6281          -6.3867     10.2911    102.3230
          (      77.9632     72.3015     -0.5292 ) (      89.3116     72.4330     -0.5313 )
   32     1     157.7004     -4.2879    -21.8330         168.9726     -4.2563    -21.8825
          2       7.6941    127.9796      6.0231           7.7305    139.0577      6.0695
          3     -16.0008     -8.9411    142.8602         -16.0791     -8.9058    154.5551
          (     142.8467     42.8817      0.8996 ) (     154.1951     43.2544      0.8824 )
   33     1     114.8313     -9.5580      1.9685         126.1036     -9.5263      1.9190
          2       4.7913    155.1769      0.6263           4.8277    166.2550      0.6727
          3      11.4752     23.9361    156.7061          11.3969     23.9714    168.4009
          (     142.2381     55.1400     -0.1476 ) (     153.5865     55.2840     -0.1434 )
   34     1     123.0071    -12.4026      1.6505         134.2793    -12.3709      1.6010
          2      -4.0238    161.5272     -1.0769          -3.9875    172.6053     -1.0305
          3       5.6576    -10.1430    120.6158           5.5793    -10.1077    132.3107
          (     135.0500     46.1360      0.7780 ) (     146.3984     45.6075      0.7852 )
   35     1     120.8805      0.2800    -10.9570         132.1528      0.3117    -11.0066
          2      -0.5607    136.1955     14.9135          -0.5243    147.2736     14.9599
          3     -11.4578      1.9300    132.3955         -11.5362      1.9653    144.0904
          (     129.8238     32.2015     -0.1029 ) (     141.1722     32.3368     -0.0958 )
   36     1     144.2855    -11.0869     -2.6545         155.5578    -11.0553     -2.7040
          2     -12.7160    182.7332     -3.0946         -12.6796    193.8112     -3.0483
          3       1.3587    -14.3024    148.8238           1.2804    -14.2671    160.5187
          (     158.6142     48.1247      0.6445 ) (     169.9626     47.9076      0.6272 )
   37     1     387.6373     16.1121     10.0704         398.9096     16.1438     10.0209
          2      18.4702    361.8537      4.7668          18.5066    372.9317      4.8131
          3      15.9263      9.3535    387.9518          15.8480      9.3888    399.6467
          (     379.1476     54.3286      0.1310 ) (     390.4960     54.6240      0.1178 )
   38     1     387.7358    -19.3284    -18.5436         399.0081    -19.2968    -18.5931
          2     -18.9947    357.7714      2.2172         -18.9584    368.8495      2.2635
          3     -27.5532     11.4669    411.9633         -27.6315     11.5023    423.6581
          (     385.8235     81.3697      0.2207 ) (     397.1719     81.8179      0.2216 )
   39     1     338.0271     -5.1360     -3.5106         349.2994     -5.1043     -3.5601
          2      -1.8135    381.9813    -20.1971          -1.7771    393.0594    -20.1508
          3      -8.4793    -34.7653    432.9596          -8.5576    -34.7300    444.6545
          (     384.3227    108.1821      0.3714 ) (     395.6711    108.4853      0.3745 )
   40     1     335.9271     -3.3692     -2.9227         347.1994     -3.3376     -2.9722
          2       1.1640    377.2700    -19.1365           1.2003    388.3480    -19.0901
          3      -9.3419    -34.2447    439.8259          -9.4202    -34.2094    451.5208
          (     384.3410    114.5555      0.4348 ) (     395.6894    114.8882      0.4381 )
   41     1     384.8969     14.9874     10.3637         396.1692     15.0191     10.3141
          2      18.8673    356.2760      9.9926          18.9037    367.3541     10.0389
          3      16.8882     11.6795    380.8388          16.8099     11.7148    392.5336
          (     374.0039     57.0419      0.2429 ) (     385.3523     57.3361      0.2286 )
   42     1     392.6379    -22.5805    -20.5166         403.9102    -22.5488    -20.5661
          2     -17.1317    359.1354      6.0408         -17.0953    370.2135      6.0871
          3     -24.4935      9.5579    405.5920         -24.5718      9.5933    417.2869
          (     385.7885     77.7585      0.2215 ) (     397.1369     78.1643      0.2203 )
   43     1     380.4948     13.6014      7.6296         391.7671     13.6330      7.5801
          2      17.4420    356.4211     11.8436          17.4784    367.4991     11.8899
          3      16.8019      8.3137    379.6356          16.7236      8.3491    391.3305
          (     372.1838     51.6568      0.2240 ) (     383.5323     51.9636      0.2091 )
   44     1     380.5750    -16.7524    -16.4885         391.8473    -16.7207    -16.5381
          2     -16.7439    357.5480      2.9774         -16.7076    368.6260      3.0237
          3     -22.6697      5.1833    407.1947         -22.7481      5.2187    418.8896
          (     381.7726     71.6503      0.1830 ) (     393.1210     72.1127      0.1858 )
   45     1     335.0959     -8.5621     -8.4183         346.3682     -8.5305     -8.4679
          2       0.1774    381.7640    -20.8182           0.2138    392.8420    -20.7719
          3     -13.5115    -36.1175    430.4241         -13.5899    -36.0821    442.1190
          (     382.4280    111.6276      0.3184 ) (     393.7764    111.9268      0.3214 )
   46     1     337.1579     -7.3532     -8.9038         348.4302     -7.3215     -8.9533
          2       4.2074    386.3954    -22.9274           4.2437    397.4734    -22.8811
          3     -13.0892    -40.0153    424.4274         -13.1675    -39.9799    436.1223
          (     382.6602    107.8512      0.3523 ) (     394.0086    108.1077      0.3543 )
   47     1     381.8852      8.3414      5.0147         393.1575      8.3731      4.9652
          2      13.0512    361.9179     -1.2920          13.0876    372.9960     -1.2457
          3      10.1726      2.2371    396.2989          10.0943      2.2725    407.9938
          (     380.0340     43.1089     -0.1933 ) (     391.3824     43.5771     -0.1937 )
   48     1     386.9740    -17.7400    -17.2799         398.2463    -17.7084    -17.3294
          2     -16.2545    359.7170      1.2923         -16.2181    370.7950      1.3387
          3     -24.7394      7.5866    410.6379         -24.8178      7.6220    422.3327
          (     385.7763     74.3394      0.1963 ) (     397.1247     74.7961      0.1980 )
   49     1    2993.7429     11.7813      7.4947        3005.0151     11.8129      7.4452
          2       0.0686   2970.2386     46.6831           0.1049   2981.3167     46.7294
          3       8.9526     58.8439   2931.6674           8.8743     58.8792   2943.3622
          (    2965.2163    117.4726     -0.6036 ) (    2976.5647    117.3216     -0.6026 )
   50     1    2985.4981     20.4982     -1.8755        2996.7704     20.5299     -1.9250
          2       2.4418   2941.2424     46.8669           2.4782   2952.3205     46.9133
          3       3.8142     53.9618   2933.5278           3.7359     53.9971   2945.2227
          (    2953.4228    109.7662     -0.6683 ) (    2964.7712    109.7239     -0.6694 )
   51     1    2990.9159     22.8158     10.1169        3002.1881     22.8475     10.0674
          2       2.0986   2982.9479     58.3137           2.1349   2994.0259     58.3601
          3      -7.7180     67.0611   2933.2010          -7.7963     67.0964   2944.8959
          (    2969.0216    138.4556     -0.4127 ) (    2980.3700    138.3039     -0.4120 )
   52     1    2861.1368    -15.7493     11.7446        2872.4090    -15.7176     11.6951
          2      -9.0433   2906.9379    -17.2273          -9.0069   2918.0160    -17.1809
          3      -0.5366    -40.4260   2911.4632          -0.6150    -40.3907   2923.1581
          (    2893.1793     82.1919      0.4264 ) (    2904.5277     82.2587      0.4229 )
   53     1    3904.9759     -1.8152    -15.3739        3916.2481     -1.7836    -15.4235
          2      -1.5613   3816.2097   -100.4900          -1.5249   3827.2877   -100.4437
          3     -13.0656   -105.9137   3868.0692         -13.1440   -105.8784   3879.7640
          (    3863.0849    215.6997     -0.5592 ) (    3874.4333    215.8013     -0.5575 )
   54     1    3907.1517      1.0616    -14.4103        3918.4240      1.0932    -14.4598
          2      -4.6690   3841.3943    -96.6491          -4.6327   3852.4724    -96.6028
          3     -15.1208   -113.1494   3902.1317         -15.1991   -113.1141   3913.8266
          (    3883.5592    220.6829     -0.3098 ) (    3894.9076    220.7976     -0.3084 )
   55     1    8374.8392     61.9983     51.6233        8386.1115     62.0299     51.5738
          2      88.0299   9010.5639   -158.3284          88.0663   9021.6420   -158.2821
          3      45.9559   -133.1245   8631.0292          45.8776   -133.0892   8642.7241
          (    8672.1441    715.3267      0.2916 ) (    8683.4925    715.1331      0.2906 )
   56     1    8103.6003      6.5682     43.0362        8114.8726      6.5998     42.9867
          2     -23.8825   9061.7460   -141.4698         -23.8462   9072.8241   -141.4235
          3      31.9297   -171.0785   8293.7631          31.8513   -171.0431   8305.4580
          (    8486.3698    996.6020      0.6496 ) (    8497.7182    996.3720      0.6489 )
   57     1    8134.2756      4.5408     46.1635        8145.5479      4.5724     46.1140
          2      -3.4549   8998.2728   -152.4953          -3.4185   9009.3509   -152.4489
          3      31.9964   -152.7981   8383.5624          31.9180   -152.7628   8395.2572
          (    8505.3703    906.5899      0.4997 ) (    8516.7187    906.3776      0.4988 )
   58     1    8403.4474     51.2058    110.7891        8414.7197     51.2375    110.7396
          2      48.6823   8920.5017   -109.1922          48.7187   8931.5798   -109.1459
          3     107.1844   -148.0086   8676.7767         107.1061   -147.9733   8688.4715
          (    8666.9086    625.3865     -0.0363 ) (    8678.2570    625.1684     -0.0372 )
   59     1    8845.4404     60.4960     11.4449        8856.7127     60.5277     11.3954
          2      54.4938   8830.5310    196.6661          54.5302   8841.6090    196.7125
          3     -54.1104    226.0312   8663.0994         -54.1887    226.0665   8674.7943
          (    8779.6902    471.7173     -0.4056 ) (    8791.0387    471.5773     -0.4056 )
   60     1    8560.2400    -30.7146      2.3828        8571.5123    -30.6829      2.3333
          2     -20.5921   8633.4761    -41.2029         -20.5557   8644.5541    -41.1566
          3       3.5204   -106.4233   8644.9029           3.4421   -106.3880   8656.5977
          (    8612.8730    171.3623      0.6011 ) (    8624.2214    171.4236      0.5996 )
```

The susceptibility's mean is -522.0. For a cell of 828.5 Å³ that is -1.046×10⁻⁶ by volume, so the sample's own field adds −(8π/3) × (-1.046) = 8.76 ppm. Atom 1's tensor without that term has the diagonal 177.02, 154.40, 163.16, whose mean is 164.86. With the term, and averaged over like atoms, O1 has 173.62 ppm. Like atoms differ by at most 0.00 ppm before they are averaged.

| Site | σ₁₁ | σ₂₂ | σ₃₃ | Isotropic |
| --- | --- | --- | --- | --- |
| O1 | 156.4 | 177.5 | 186.9 | 173.6 |
| O2 | 156.2 | 180.9 | 191.5 | 176.2 |
| O3 | 136.2 | 155.1 | 179.0 | 156.8 |
| O4 | 103.0 | 113.1 | 179.8 | 132.0 |
| O5 | 119.0 | 151.4 | 170.2 | 146.9 |
| O6 | 88.2 | 136.1 | 165.6 | 130.0 |
| O7 | 132.6 | 159.8 | 178.3 | 156.9 |
| O8 | 41.6 | 77.8 | 144.8 | 88.1 |
| O9 | 87.6 | 169.8 | 208.9 | 155.4 |
| O10 | 97.1 | 164.8 | 195.1 | 152.3 |
| O11 | 154.4 | 158.9 | 188.9 | 167.4 |
| O12 | 147.4 | 153.6 | 177.2 | 159.4 |
| O13 | 90.3 | 145.8 | 168.3 | 134.8 |
| O14 | 91.3 | 99.9 | 137.7 | 109.6 |
| O15 | 50.1 | 103.1 | 136.4 | 96.6 |
| O16 | 102.6 | 107.8 | 158.6 | 123.0 |
| O17 | 127.8 | 148.1 | 175.4 | 150.4 |
| O18 | 152.1 | 162.6 | 196.8 | 170.5 |
| O19 | 151.6 | 177.9 | 189.6 | 173.1 |
| O20 | 152.2 | 179.3 | 198.1 | 176.5 |
| O21 | 144.3 | 166.6 | 211.8 | 174.3 |
| O22 | 115.3 | 116.7 | 151.8 | 127.9 |
| O23 | 50.5 | 137.7 | 166.1 | 118.1 |
| O24 | 103.3 | 151.2 | 168.1 | 140.9 |
| O25 | 104.3 | 110.0 | 153.4 | 122.6 |
| O26 | 109.4 | 142.8 | 157.8 | 136.7 |
| O27 | 101.0 | 170.4 | 190.3 | 153.9 |
| O28 | 105.9 | 179.0 | 184.2 | 156.4 |
| O29 | 155.4 | 169.7 | 197.9 | 174.3 |
| O30 | 130.3 | 142.1 | 180.0 | 150.8 |
| O31 | 44.1 | 99.6 | 116.5 | 86.7 |
| O32 | 136.4 | 138.8 | 179.6 | 151.6 |
| O33 | 122.1 | 153.6 | 177.3 | 151.0 |
| O34 | 127.0 | 131.8 | 172.6 | 143.8 |
| O35 | 121.9 | 139.7 | 154.2 | 138.6 |
| O36 | 148.4 | 157.3 | 196.4 | 167.4 |
| Si1 | 361.7 | 385.8 | 416.2 | 387.9 |
| Si2 | 356.7 | 388.5 | 438.5 | 394.6 |
| Si3 | 345.6 | 379.6 | 454.1 | 393.1 |
| Si4 | 344.1 | 376.4 | 458.9 | 393.1 |
| Si5 | 356.3 | 378.4 | 413.6 | 382.8 |
| Si6 | 358.4 | 388.8 | 436.5 | 394.6 |
| Si7 | 356.8 | 377.3 | 408.7 | 380.9 |
| Si8 | 356.8 | 386.1 | 428.8 | 390.5 |
| Si9 | 341.2 | 379.2 | 453.1 | 391.2 |
| Si10 | 343.8 | 378.7 | 451.8 | 391.4 |
| Si11 | 365.7 | 391.7 | 409.1 | 388.8 |
| Si12 | 359.7 | 389.6 | 434.4 | 394.5 |
| Sr1 | 2903.5 | 2997.6 | 3020.8 | 2974.0 |
| Sr2 | 2895.1 | 2986.7 | 3004.8 | 2962.2 |
| Sr3 | 2899.1 | 2996.8 | 3037.4 | 2977.8 |
| Sr4 | 2866.6 | 2890.3 | 2948.9 | 2901.9 |
| Cd1 | 3743.9 | 3912.0 | 3959.7 | 3871.8 |
| Cd2 | 3770.6 | 3915.0 | 3991.4 | 3892.3 |
| Pb1 | 8358.0 | 8611.6 | 9073.2 | 8680.9 |
| Pb2 | 8104.7 | 8279.5 | 9101.1 | 8495.1 |
| Pb3 | 8136.3 | 8363.3 | 9042.7 | 8514.1 |
| Pb4 | 8359.3 | 8683.3 | 8984.4 | 8675.7 |
| Pb5 | 8520.8 | 8852.2 | 8992.4 | 8788.5 |
| Pb6 | 8553.1 | 8587.4 | 8724.5 | 8621.6 |

| Site | Atoms | Isotropic shielding (ppm) | Span (ppm) | Skew |
| --- | --- | --- | --- | --- |
| O1 | 1 | 180.8 ± 7.2 | 33.7 ± 3.2 | -0.40 |
| O2 | 1 | 177.0 ± 0.8 | 34.0 ± 1.3 | -0.67 |
| O3 | 1 | 160.8 ± 4.0 | 46.5 ± 3.6 | +0.32 |
| O4 | 1 | 150.7 ± 18.7 | 57.4 ± 19.5 | +0.31 |
| O5 | 1 | 173.0 ± 26.1 | 43.2 ± 8.0 | -0.65 |
| O6 | 1 | 155.5 ± 25.5 | 33.6 ± 43.8 | +0.54 |
| O7 | 1 | 164.2 ± 7.3 | 32.0 ± 13.7 | -0.62 |
| O8 | 1 | 127.4 ± 39.3 | 91.2 ± 12.0 | -0.02 |
| O9 | 1 | 185.1 ± 29.6 | 37.8 ± 83.5 | +0.32 |
| O10 | 1 | 181.6 ± 29.2 | 31.5 ± 66.4 | +0.13 |
| O11 | 1 | 177.2 ± 9.8 | 22.6 ± 11.9 | +0.38 |
| O12 | 1 | 158.6 ± 0.8 | 33.1 ± 3.4 | +0.78 |
| O13 | 1 | 153.3 ± 18.5 | 50.2 ± 27.8 | +0.33 |
| O14 | 1 | 114.0 ± 4.4 | 59.0 ± 12.6 | +0.19 |
| O15 | 1 | 112.3 ± 15.7 | 50.6 ± 35.6 | -0.59 |
| O16 | 1 | 139.9 ± 16.9 | 51.6 ± 4.4 | +0.25 |
| O17 | 1 | 149.7 ± 0.8 | 35.7 ± 11.9 | +0.25 |
| O18 | 1 | 183.7 ± 13.2 | 29.1 ± 15.6 | +0.22 |
| O19 | 1 | 177.3 ± 4.3 | 40.8 ± 2.8 | -0.51 |
| O20 | 1 | 181.2 ± 4.7 | 47.5 ± 1.7 | -0.38 |
| O21 | 1 | 149.0 ± 25.3 | 52.8 ± 14.7 | +0.02 |
| O22 | 1 | 138.4 ± 10.5 | 45.7 ± 9.3 | +0.13 |
| O23 | 1 | 121.2 ± 3.1 | 85.2 ± 30.4 | +0.07 |
| O24 | 1 | 154.3 ± 13.4 | 52.9 ± 11.9 | -0.16 |
| O25 | 1 | 110.4 ± 12.2 | 33.2 ± 15.9 | +0.54 |
| O26 | 1 | 168.2 ± 31.5 | 32.7 ± 15.6 | -0.26 |
| O27 | 1 | 178.3 ± 24.4 | 20.8 ± 68.5 | +0.37 |
| O28 | 1 | 177.5 ± 21.1 | 33.2 ± 45.1 | -0.18 |
| O29 | 1 | 182.3 ± 8.0 | 36.8 ± 5.7 | -0.19 |
| O30 | 1 | 147.4 ± 3.5 | 27.1 ± 22.7 | +0.51 |
| O31 | 1 | 112.3 ± 25.6 | 63.9 ± 8.6 | -0.36 |
| O32 | 1 | 159.9 ± 8.3 | 42.1 ± 1.1 | -0.30 |
| O33 | 1 | 161.9 ± 10.9 | 37.7 ± 17.5 | +0.56 |
| O34 | 1 | 151.1 ± 7.3 | 51.4 ± 5.8 | +0.20 |
| O35 | 1 | 135.9 ± 2.7 | 31.0 ± 1.4 | +0.25 |
| O36 | 1 | 180.6 ± 13.2 | 30.6 ± 17.4 | +0.43 |
| Si1 | 1 | 395.2 ± 7.3 | 70.2 ± 15.6 | +0.15 |
| Si2 | 1 | 391.9 ± 2.7 | 74.8 ± 7.0 | +0.24 |
| Si3 | 1 | 396.4 ± 3.3 | 107.9 ± 0.5 | +0.41 |
| Si4 | 1 | 396.6 ± 3.5 | 115.3 ± 0.5 | +0.47 |
| Si5 | 1 | 391.4 ± 8.7 | 77.5 ± 20.2 | +0.20 |
| Si6 | 1 | 389.6 ± 4.9 | 69.4 ± 8.7 | +0.22 |
| Si7 | 1 | 391.6 ± 10.7 | 72.4 ± 20.5 | +0.18 |
| Si8 | 1 | 389.2 ± 1.4 | 61.1 ± 10.9 | +0.12 |
| Si9 | 1 | 397.3 ± 6.1 | 110.0 ± 1.9 | +0.43 |
| Si10 | 1 | 396.9 ± 5.5 | 106.3 ± 1.7 | +0.43 |
| Si11 | 1 | 394.3 ± 5.5 | 69.4 ± 25.9 | +0.06 |
| Si12 | 1 | 391.0 ± 3.5 | 70.4 ± 4.4 | +0.17 |
| Sr1 | 1 | 2964.3 ± 9.7 | 112.5 ± 4.8 | -0.46 |
| Sr2 | 1 | 2953.5 ± 8.7 | 119.7 ± 10.0 | -0.73 |
| Sr3 | 1 | 2967.0 ± 10.8 | 136.1 ± 2.3 | -0.24 |
| Sr4 | 1 | 2893.9 ± 8.1 | 99.8 ± 17.5 | +0.54 |
| Cd1 | 1 | 3867.1 ± 4.8 | 197.2 ± 18.6 | -0.45 |
| Cd2 | 1 | 3885.0 ± 7.3 | 212.9 ± 7.9 | -0.30 |
| Pb1 | 1 | 8662.3 ± 18.6 | 733.6 ± 18.5 | +0.35 |
| Pb2 | 1 | 8506.2 ± 11.1 | 989.3 ± 7.1 | +0.63 |
| Pb3 | 1 | 8528.5 ± 14.3 | 889.2 ± 17.2 | +0.54 |
| Pb4 | 1 | 8662.2 ± 13.4 | 630.2 ± 5.0 | +0.05 |
| Pb5 | 1 | 8770.3 ± 18.2 | 450.2 ± 21.4 | -0.45 |
| Pb6 | 1 | 8621.3 ± 0.4 | 222.4 ± 51.0 | +0.50 |

### CdSi6Pb8O21, a competing phase

Within 0.02 Å its space group is R-3c, and its cell of 72 atoms has these vectors in Å, which fix x, y and z: a₁ = (-4.9121, 8.5081, 0.0000); a₂ = (4.9121, 8.5081, 0.0000); a₃ = (-4.9121, -2.8360, -12.8060). Each atom's number in VASP's tables for this cell (a supercell has its own), its site and its fractional coordinates are:

```
  1 O1    0.63863 0.11137 0.25000
  2 O2    0.61835 0.40891 0.32876
  3 O1    0.25000 0.88863 0.25000
  4 O3    0.48067 0.27122 0.13186
  5 O2    0.38165 0.59109 0.67125
  6 O4    0.63430 0.25268 0.95266
  7 O4    0.88698 0.41304 0.04734
  8 O2    0.11835 0.30149 0.82876
  9 O2    0.41984 0.05289 0.17125
 10 O3    0.24812 0.61252 0.13186
 11 O1    0.86137 0.50000 0.25000
 12 O4    0.38698 0.74732 0.54734
 13 O3    0.01933 0.62003 0.36814
 14 O3    0.51933 0.72878 0.86814
 15 O1    0.75000 0.11137 0.75000
 16 O2    0.58016 0.94711 0.82876
 17 O4    0.80002 0.58696 0.45266
 18 O4    0.11302 0.58696 0.95266
 19 O1    0.36137 0.88863 0.75000
 20 O3    0.63936 0.61252 0.63186
 21 O3    0.75188 0.38748 0.86814
 22 O4    0.36570 0.74732 0.04734
 23 O3    0.13936 0.37998 0.13186
 24 O3    0.25188 0.72878 0.36814
 25 O4    0.30002 0.06568 0.95266
 26 O4    0.13430 0.06568 0.45266
 27 O2    0.52727 0.59109 0.17125
 28 O2    0.88165 0.69851 0.17125
 29 O4    0.69998 0.93432 0.04734
 30 O2    0.02727 0.05289 0.67125
 31 O4    0.61302 0.25268 0.45266
 32 O3    0.86064 0.62003 0.86814
 33 O2    0.97273 0.94711 0.32876
 34 O3    0.36064 0.38748 0.36814
 35 O2    0.91984 0.69851 0.67125
 36 O4    0.19998 0.41304 0.54734
 37 O3    0.98067 0.37997 0.63186
 38 O1    0.13863 0.50000 0.75000
 39 O2    0.08016 0.30149 0.32876
 40 O2    0.47273 0.40891 0.82876
 41 O3    0.74812 0.27122 0.63186
 42 O4    0.86570 0.93432 0.54734
 43 Si1   0.94481 0.49962 0.14617
 44 Si1   0.05519 0.50038 0.85383
 45 Si1   0.55519 0.29825 0.35383
 46 Si1   0.55557 0.09098 0.14617
 47 Si1   0.94443 0.50038 0.35383
 48 Si1   0.64656 0.29825 0.85383
 49 Si1   0.05557 0.49962 0.64617
 50 Si1   0.14656 0.90902 0.35383
 51 Si1   0.35344 0.70175 0.14617
 52 Si1   0.85344 0.09098 0.64617
 53 Si1   0.44481 0.70175 0.64617
 54 Si1   0.44443 0.90902 0.85383
 55 Cd1   0.75000 0.50000 0.75000
 56 Cd1   0.25000 0.50000 0.25000
 57 Pb1   0.70514 0.31435 0.11862
 58 Pb2   0.83819 0.32362 0.48543
 59 Pb1   0.01949 0.17625 0.88139
 60 Pb1   0.79486 0.90087 0.38139
 61 Pb1   0.69574 0.82375 0.61862
 62 Pb2   0.16181 0.67638 0.51457
 63 Pb1   0.98051 0.82375 0.11862
 64 Pb1   0.20514 0.09913 0.61862
 65 Pb1   0.80426 0.90087 0.88139
 66 Pb1   0.30426 0.17625 0.38139
 67 Pb1   0.51949 0.68565 0.38139
 68 Pb2   0.66181 0.67638 0.01457
 69 Pb2   0.33819 0.32362 0.98543
 70 Pb1   0.48051 0.31435 0.61862
 71 Pb1   0.29487 0.68565 0.88139
 72 Pb1   0.19574 0.09913 0.11862
```

| Site | Atoms in the cell | Neighbours (within 1.2 times either atom's nearest, as they are or scaled by covalent radii, with no atom but hydrogen between; a cation among anions lists only those) |
| --- | --- | --- |
| O1 | 6 | 2 Si at 1.67 Å |
| O2 | 12 | 1 Si at 1.62 Å; 1 Pb at 2.20 Å |
| O3 | 12 | 1 Si at 1.63 Å; 1 Cd at 2.29 Å; 2 Pb at 2.46–2.54 Å |
| O4 | 12 | 1 Si at 1.62 Å; 2 Pb at 2.38–2.63 Å |
| Si1 | 12 | 4 O at 1.62–1.67 Å |
| Cd1 | 2 | 6 O at 2.29 Å |
| Pb1 | 12 | 3 O at 2.20–2.46 Å |
| Pb2 | 4 | 6 O at 2.54–2.63 Å |

The main mesh makes the crystal repeat after at least 19.6 Å, with 12 k-points. On it r²SCAN-L's least direct gap is 3.37 eV. VASP's susceptibility, in 10⁻⁶ cm³ per mole of cells, and its tensors, in ppm, are:

```
Approximate magnetic susceptibility, vGv (10^-6 cm^3/mole)
     1       -634.366576          0.000000          0.000000
     2          0.000000       -637.450932          0.379081
     3          0.000000          0.284240       -625.457003

CSA tensor (J. Mason, Solid State Nucl. Magn. Reson. 2, 285 (1993))
  for chemical shielding  (including the isotropic core contribution)
  BDIR labels direction of applied magnetic field (i.e. B0)
  For BDIR==1, B0 along x-axis, etc.
  Induced field listed along cartesian directions for each BDIR
 ------------------------------------------------------------------------------------------
                 EXCLUDING G=0 CONTRIBUTION              INCLUDING G=0 CONTRIBUTION
 ------------------------------------------------------------------------------------------
  ion  BDIR            X           Y           Z                X           Y           Z
          (   iso_shield        span        skew ) (   iso_shield        span        skew )
 ------------------------------------------------------------------------------------------
    1     1     165.0585      0.0000     -0.0000         176.7992      0.0000     -0.0000
          2      -0.0000    153.6633     -1.1539          -0.0000    165.4465     -1.1447
          3       0.0000     -2.6757    177.9639           0.0000     -2.6838    189.5319
          (     165.5619     24.6006      0.0614 ) (     177.2592     24.3878      0.0566 )
    2     1     126.0185     31.1443     -8.0161         137.7591     31.1443     -8.0161
          2      21.6561    118.8091    -14.1532          21.6561    130.5922    -14.1440
          3      -3.5554     -5.4550    132.4878          -3.5554     -5.4631    144.0558
          (     125.7718     59.0321     -0.0869 ) (     137.4690     58.9906     -0.0823 )
    3     1     157.0548      4.5897     -1.3526         168.7954      4.5897     -1.3526
          2       4.8783    162.0532      1.5165           4.8783    173.8364      1.5258
          3      -2.9551      1.6883    176.3678          -2.9551      1.6801    187.9357
          (     165.1586     22.8078      0.0338 ) (     176.8558     22.6292      0.0242 )
    4     1     115.4569    -13.1316      3.8628         127.1975    -13.1316      3.8628
          2      -7.1839    121.8920      5.9141          -7.1839    133.6752      5.9233
          3      11.4629     14.6014    134.4351          11.4629     14.5932    146.0030
          (     123.9280     37.2018     -0.3519 ) (     135.6252     37.0829     -0.3571 )
    5     1     126.0185     31.1443     -8.0161         137.7591     31.1443     -8.0161
          2      21.6561    118.8091    -14.1532          21.6561    130.5922    -14.1440
          3      -3.5554     -5.4550    132.4878          -3.5554     -5.4631    144.0558
          (     125.7718     59.0321     -0.0869 ) (     137.4690     58.9906     -0.0823 )
    6     1     114.3141     -5.2789     12.2882         126.0548     -5.2789     12.2882
          2      -6.6714    102.6074     -1.0456          -6.6714    114.3906     -1.0363
          3      -1.6743    -13.9761    103.9391          -1.6743    -13.9843    115.5071
          (     106.9536     25.0339      0.2994 ) (     118.6508     25.0576      0.3005 )
    7     1     111.0648      8.3797     -6.5736         122.8055      8.3797     -6.5736
          2       7.3428    106.3353    -10.3422           7.3428    118.1185    -10.3330
          3     -11.3292      8.4023    103.8814         -11.3292      8.3942    115.4493
          (     107.0938     24.5553      0.3296 ) (     118.7911     24.6015      0.3280 )
    8     1      97.3877      5.2972      8.2413         109.1283      5.2972      8.2413
          2      14.5960    146.3718     14.1736          14.5960    158.1550     14.1829
          3       2.5947      5.3488    132.0285           2.5947      5.3406    143.5964
          (     125.2626     58.4896     -0.0938 ) (     136.9599     58.4890     -0.0894 )
    9     1     126.0185    -31.1443      8.0161         137.7591    -31.1443      8.0161
          2     -21.6561    118.8091    -14.1532         -21.6561    130.5922    -14.1440
          3       3.5554     -5.4550    132.4878           3.5554     -5.4631    144.0558
          (     125.7718     59.0321     -0.0869 ) (     137.4690     58.9906     -0.0823 )
   10     1     129.4017     -1.6595      2.5495         141.1424     -1.6595      2.5495
          2       5.0395    109.3022     -5.8214           5.0395    121.0853     -5.8122
          3       6.9887    -16.8719    135.6083           6.9887    -16.8801    147.1762
          (     124.7707     36.4910     -0.3081 ) (     136.4680     36.3415     -0.3122 )
   11     1     157.0548     -4.5897      1.3526         168.7954     -4.5897      1.3526
          2      -4.8783    162.0532      1.5165          -4.8783    173.8364      1.5258
          3       2.9551      1.6883    176.3678           2.9551      1.6801    187.9357
          (     165.1586     22.8078      0.0338 ) (     176.8558     22.6292      0.0242 )
   12     1     100.7138      1.3929      5.5175         112.4544      1.3929      5.5175
          2       2.2468    116.5056     10.4614           2.2468    128.2888     10.4706
          3     -13.0541      6.3486    104.1165         -13.0541      6.3404    115.6844
          (     107.1120     24.6660      0.3181 ) (     118.8092     24.7375      0.3188 )
   13     1     129.4017      1.6595     -2.5495         141.1424      1.6595     -2.5495
          2      -5.0395    109.3022     -5.8214          -5.0395    121.0853     -5.8122
          3      -6.9887    -16.8719    135.6083          -6.9887    -16.8801    147.1762
          (     124.7707     36.4910     -0.3081 ) (     136.4680     36.3415     -0.3122 )
   14     1     115.4569    -13.1316      3.8628         127.1975    -13.1316      3.8628
          2      -7.1839    121.8920      5.9141          -7.1839    133.6752      5.9233
          3      11.4629     14.6014    134.4351          11.4629     14.5932    146.0030
          (     123.9280     37.2018     -0.3519 ) (     135.6252     37.0829     -0.3571 )
   15     1     157.0548      4.5897     -1.3526         168.7954      4.5897     -1.3526
          2       4.8783    162.0532      1.5165           4.8783    173.8364      1.5258
          3      -2.9551      1.6883    176.3678          -2.9551      1.6801    187.9357
          (     165.1586     22.8078      0.0338 ) (     176.8558     22.6292      0.0242 )
   16     1     126.0185    -31.1443      8.0161         137.7591    -31.1443      8.0161
          2     -21.6561    118.8091    -14.1532         -21.6561    130.5922    -14.1440
          3       3.5554     -5.4550    132.4878           3.5554     -5.4631    144.0558
          (     125.7718     59.0321     -0.0869 ) (     137.4690     58.9906     -0.0823 )
   17     1     114.3141      5.2789    -12.2882         126.0548      5.2789    -12.2882
          2       6.6714    102.6074     -1.0456           6.6714    114.3906     -1.0363
          3       1.6743    -13.9761    103.9391           1.6743    -13.9843    115.5071
          (     106.9536     25.0339      0.2994 ) (     118.6508     25.0576      0.3005 )
   18     1     111.0648      8.3797     -6.5736         122.8055      8.3797     -6.5736
          2       7.3428    106.3353    -10.3422           7.3428    118.1185    -10.3330
          3     -11.3292      8.4023    103.8814         -11.3292      8.3942    115.4493
          (     107.0938     24.5553      0.3296 ) (     118.7911     24.6015      0.3280 )
   19     1     165.0585      0.0000     -0.0000         176.7992      0.0000     -0.0000
          2      -0.0000    153.6633     -1.1539          -0.0000    165.4465     -1.1447
          3       0.0000     -2.6757    177.9639           0.0000     -2.6838    189.5319
          (     165.5619     24.6006      0.0614 ) (     177.2592     24.3878      0.0566 )
   20     1     115.4569     13.1316     -3.8628         127.1975     13.1316     -3.8628
          2       7.1839    121.8920      5.9141           7.1839    133.6752      5.9233
          3     -11.4629     14.6014    134.4351         -11.4629     14.5932    146.0030
          (     123.9280     37.2018     -0.3519 ) (     135.6252     37.0829     -0.3571 )
   21     1     129.4017     -1.6595      2.5495         141.1424     -1.6595      2.5495
          2       5.0395    109.3022     -5.8214           5.0395    121.0853     -5.8122
          3       6.9887    -16.8719    135.6083           6.9887    -16.8801    147.1762
          (     124.7707     36.4910     -0.3081 ) (     136.4680     36.3415     -0.3122 )
   22     1     114.3141     -5.2789     12.2882         126.0548     -5.2789     12.2882
          2      -6.6714    102.6074     -1.0456          -6.6714    114.3906     -1.0363
          3      -1.6743    -13.9761    103.9391          -1.6743    -13.9843    115.5071
          (     106.9536     25.0339      0.2994 ) (     118.6508     25.0576      0.3005 )
   23     1     112.2309      4.8004     -6.5710         123.9715      4.8004     -6.5710
          2      11.2567    125.5790      0.6236          11.2567    137.3622      0.6328
          3     -18.3865      2.6317    135.5942         -18.3865      2.6236    147.1621
          (     124.4680     37.3630     -0.3105 ) (     136.1653     37.2415     -0.3171 )
   24     1     112.2309     -4.8004      6.5710         123.9715     -4.8004      6.5710
          2     -11.2567    125.5790      0.6236         -11.2567    137.3622      0.6328
          3      18.3865      2.6317    135.5942          18.3865      2.6236    147.1621
          (     124.4680     37.3630     -0.3105 ) (     136.1653     37.2415     -0.3171 )
   25     1     100.7138     -1.3929     -5.5175         112.4544     -1.3929     -5.5175
          2      -2.2468    116.5056     10.4614          -2.2468    128.2888     10.4706
          3      13.0541      6.3486    104.1165          13.0541      6.3404    115.6844
          (     107.1120     24.6660      0.3181 ) (     118.8092     24.7375      0.3188 )
   26     1     111.0648     -8.3797      6.5736         122.8055     -8.3797      6.5736
          2      -7.3428    106.3353    -10.3422          -7.3428    118.1185    -10.3330
          3      11.3292      8.4023    103.8814          11.3292      8.3942    115.4493
          (     107.0938     24.5553      0.3296 ) (     118.7911     24.6015      0.3280 )
   27     1     143.1527     12.1510    -16.4048         154.8934     12.1510    -16.4048
          2      20.5163     98.9433     -0.8611          20.5163    110.7265     -0.8518
          3      -6.5500     -0.6032    132.4421          -6.5500     -0.6113    144.0100
          (     124.8460     60.9136     -0.1037 ) (     136.5433     60.8439     -0.0994 )
   28     1      97.3877      5.2972      8.2413         109.1283      5.2972      8.2413
          2      14.5960    146.3718     14.1736          14.5960    158.1550     14.1829
          3       2.5947      5.3488    132.0285           2.5947      5.3406    143.5964
          (     125.2626     58.4896     -0.0938 ) (     136.9599     58.4890     -0.0894 )
   29     1     100.7138     -1.3929     -5.5175         112.4544     -1.3929     -5.5175
          2      -2.2468    116.5056     10.4614          -2.2468    128.2888     10.4706
          3      13.0541      6.3486    104.1165          13.0541      6.3404    115.6844
          (     107.1120     24.6660      0.3181 ) (     118.8092     24.7375      0.3188 )
   30     1      97.3877     -5.2972     -8.2413         109.1283     -5.2972     -8.2413
          2     -14.5960    146.3718     14.1736         -14.5960    158.1550     14.1829
          3      -2.5947      5.3488    132.0285          -2.5947      5.3406    143.5964
          (     125.2626     58.4896     -0.0938 ) (     136.9599     58.4890     -0.0894 )
   31     1     100.7138      1.3929      5.5175         112.4544      1.3929      5.5175
          2       2.2468    116.5056     10.4614           2.2468    128.2888     10.4706
          3     -13.0541      6.3486    104.1165         -13.0541      6.3404    115.6844
          (     107.1120     24.6660      0.3181 ) (     118.8092     24.7375      0.3188 )
   32     1     112.2309      4.8004     -6.5710         123.9715      4.8004     -6.5710
          2      11.2567    125.5790      0.6236          11.2567    137.3622      0.6328
          3     -18.3865      2.6317    135.5942         -18.3865      2.6236    147.1621
          (     124.4680     37.3630     -0.3105 ) (     136.1653     37.2415     -0.3171 )
   33     1      97.3877     -5.2972     -8.2413         109.1283     -5.2972     -8.2413
          2     -14.5960    146.3718     14.1736         -14.5960    158.1550     14.1829
          3      -2.5947      5.3488    132.0285          -2.5947      5.3406    143.5964
          (     125.2626     58.4896     -0.0938 ) (     136.9599     58.4890     -0.0894 )
   34     1     115.4569     13.1316     -3.8628         127.1975     13.1316     -3.8628
          2       7.1839    121.8920      5.9141           7.1839    133.6752      5.9233
          3     -11.4629     14.6014    134.4351         -11.4629     14.5932    146.0030
          (     123.9280     37.2018     -0.3519 ) (     135.6252     37.0829     -0.3571 )
   35     1     143.1527    -12.1510     16.4048         154.8934    -12.1510     16.4048
          2     -20.5163     98.9433     -0.8611         -20.5163    110.7265     -0.8518
          3       6.5500     -0.6032    132.4421           6.5500     -0.6113    144.0100
          (     124.8460     60.9136     -0.1037 ) (     136.5433     60.8439     -0.0994 )
   36     1     114.3141      5.2789    -12.2882         126.0548      5.2789    -12.2882
          2       6.6714    102.6074     -1.0456           6.6714    114.3906     -1.0363
          3       1.6743    -13.9761    103.9391           1.6743    -13.9843    115.5071
          (     106.9536     25.0339      0.2994 ) (     118.6508     25.0576      0.3005 )
   37     1     129.4017      1.6595     -2.5495         141.1424      1.6595     -2.5495
          2      -5.0395    109.3022     -5.8214          -5.0395    121.0853     -5.8122
          3      -6.9887    -16.8719    135.6083          -6.9887    -16.8801    147.1762
          (     124.7707     36.4910     -0.3081 ) (     136.4680     36.3415     -0.3122 )
   38     1     157.0548     -4.5897      1.3526         168.7954     -4.5897      1.3526
          2      -4.8783    162.0532      1.5165          -4.8783    173.8364      1.5258
          3       2.9551      1.6883    176.3678           2.9551      1.6801    187.9357
          (     165.1586     22.8078      0.0338 ) (     176.8558     22.6292      0.0242 )
   39     1     143.1527    -12.1510     16.4048         154.8934    -12.1510     16.4048
          2     -20.5163     98.9433     -0.8611         -20.5163    110.7265     -0.8518
          3       6.5500     -0.6032    132.4421           6.5500     -0.6113    144.0100
          (     124.8460     60.9136     -0.1037 ) (     136.5433     60.8439     -0.0994 )
   40     1     143.1527     12.1510    -16.4048         154.8934     12.1510    -16.4048
          2      20.5163     98.9433     -0.8611          20.5163    110.7265     -0.8518
          3      -6.5500     -0.6032    132.4421          -6.5500     -0.6113    144.0100
          (     124.8460     60.9136     -0.1037 ) (     136.5433     60.8439     -0.0994 )
   41     1     112.2309     -4.8004      6.5710         123.9715     -4.8004      6.5710
          2     -11.2567    125.5790      0.6236         -11.2567    137.3622      0.6328
          3      18.3865      2.6317    135.5942          18.3865      2.6236    147.1621
          (     124.4680     37.3630     -0.3105 ) (     136.1653     37.2415     -0.3171 )
   42     1     111.0648     -8.3797      6.5736         122.8055     -8.3797      6.5736
          2      -7.3428    106.3353    -10.3422          -7.3428    118.1185    -10.3330
          3      11.3292      8.4023    103.8814          11.3292      8.3942    115.4493
          (     107.0938     24.5553      0.3296 ) (     118.7911     24.6015      0.3280 )
   43     1     390.6656     -1.4807     -2.7806         402.4063     -1.4807     -2.7806
          2       0.4729    380.7884    -33.9924           0.4729    392.5715    -33.9831
          3       2.7321    -21.2724    371.3512           2.7321    -21.2805    382.9191
          (     380.9351     56.0776     -0.5202 ) (     392.6323     56.1132     -0.5221 )
   44     1     390.6656     -1.4807     -2.7806         402.4063     -1.4807     -2.7806
          2       0.4729    380.7884    -33.9924           0.4729    392.5715    -33.9831
          3       2.7321    -21.2724    371.3512           2.7321    -21.2805    382.9191
          (     380.9351     56.0776     -0.5202 ) (     392.6323     56.1132     -0.5221 )
   45     1     384.0752     -3.2574     27.8667         395.8158     -3.2574     27.8667
          2      -5.2084    387.2653     19.3153          -5.2084    399.0485     19.3245
          3      19.7694      8.3794    371.4593          19.7694      8.3712    383.0272
          (     380.9333     55.9821     -0.4924 ) (     392.6305     56.0137     -0.4962 )
   46     1     384.0752      3.2574    -27.8667         395.8158      3.2574    -27.8667
          2       5.2084    387.2653     19.3153           5.2084    399.0485     19.3245
          3     -19.7694      8.3794    371.4593         -19.7694      8.3712    383.0272
          (     380.9333     55.9821     -0.4924 ) (     392.6305     56.0137     -0.4962 )
   47     1     383.0298      4.6688    -30.7911         394.7705      4.6688    -30.7911
          2       2.8514    387.5783     14.4527           2.8514    399.3615     14.4619
          3     -17.1036     12.8421    370.9830         -17.1036     12.8339    382.5509
          (     380.5304     56.0130     -0.4910 ) (     392.2276     56.0464     -0.4948 )
   48     1     383.0298     -4.6688     30.7911         394.7705     -4.6688     30.7911
          2      -2.8514    387.5783     14.4527          -2.8514    399.3615     14.4619
          3      17.1036     12.8421    370.9830          17.1036     12.8339    382.5509
          (     380.5304     56.0130     -0.4910 ) (     392.2276     56.0464     -0.4948 )
   49     1     383.0298      4.6688    -30.7911         394.7705      4.6688    -30.7911
          2       2.8514    387.5783     14.4527           2.8514    399.3615     14.4619
          3     -17.1036     12.8421    370.9830         -17.1036     12.8339    382.5509
          (     380.5304     56.0130     -0.4910 ) (     392.2276     56.0464     -0.4948 )
   50     1     390.6656      1.4807      2.7806         402.4063      1.4807      2.7806
          2      -0.4729    380.7884    -33.9924          -0.4729    392.5715    -33.9831
          3      -2.7321    -21.2724    371.3512          -2.7321    -21.2805    382.9191
          (     380.9351     56.0776     -0.5202 ) (     392.6323     56.1132     -0.5221 )
   51     1     383.0298     -4.6688     30.7911         394.7705     -4.6688     30.7911
          2      -2.8514    387.5783     14.4527          -2.8514    399.3615     14.4619
          3      17.1036     12.8421    370.9830          17.1036     12.8339    382.5509
          (     380.5304     56.0130     -0.4910 ) (     392.2276     56.0464     -0.4948 )
   52     1     390.6656      1.4807      2.7806         402.4063      1.4807      2.7806
          2      -0.4729    380.7884    -33.9924          -0.4729    392.5715    -33.9831
          3      -2.7321    -21.2724    371.3512          -2.7321    -21.2805    382.9191
          (     380.9351     56.0776     -0.5202 ) (     392.6323     56.1132     -0.5221 )
   53     1     384.0752     -3.2574     27.8667         395.8158     -3.2574     27.8667
          2      -5.2084    387.2653     19.3153          -5.2084    399.0485     19.3245
          3      19.7694      8.3794    371.4593          19.7694      8.3712    383.0272
          (     380.9333     55.9821     -0.4924 ) (     392.6305     56.0137     -0.4962 )
   54     1     384.0752      3.2574    -27.8667         395.8158      3.2574    -27.8667
          2       5.2084    387.2653     19.3153           5.2084    399.0485     19.3245
          3     -19.7694      8.3794    371.4593         -19.7694      8.3712    383.0272
          (     380.9333     55.9821     -0.4924 ) (     392.6305     56.0137     -0.4962 )
   55     1    3708.8773      0.0000     -0.0000        3720.6179      0.0000     -0.0000
          2       0.0000   3708.1367      0.4127           0.0000   3719.9199      0.4219
          3       0.0000     -0.2823   3806.3536           0.0000     -0.2905   3817.9216
          (    3741.1225     98.2170      0.9849 ) (    3752.8198     98.0017      0.9858 )
   56     1    3708.8773      0.0000     -0.0000        3720.6179      0.0000     -0.0000
          2       0.0000   3708.1367      0.4127           0.0000   3719.9199      0.4219
          3       0.0000     -0.2823   3806.3536           0.0000     -0.2905   3817.9216
          (    3741.1225     98.2170      0.9849 ) (    3752.8198     98.0017      0.9858 )
   57     1    8827.1573     58.2116   -137.5739        8838.8980     58.2116   -137.5739
          2     -16.3643   7806.8862     -5.3966         -16.3643   7818.6694     -5.3873
          3     -52.3012    -86.9554   7928.6853         -52.3012    -86.9635   7940.2533
          (    8187.5763   1046.4689      0.7276 ) (    8199.2735   1046.4470      0.7279 )
   58     1    8717.0123     46.6935     -0.2270        8728.7529     46.6935     -0.2270
          2     -46.7322   8716.4697      0.3128         -46.7322   8728.2529      0.3220
          3       0.8649     -0.0230   8808.3137           0.8649     -0.0311   8819.8817
          (    8747.2652     91.8463      0.9882 ) (    8758.9625     91.6311      0.9891 )
   59     1    8044.6178    468.2557     63.7503        8056.3585    468.2557     63.7503
          2     394.2601   8590.6731    120.7741         394.2601   8602.4562    120.7834
          3     -49.5996     89.0839   7928.0013         -49.5996     89.0758   7939.5692
          (    8187.7641   1046.3119      0.7291 ) (    8199.4613   1046.3515      0.7294 )
   60     1    8044.6178   -468.2557    -63.7503        8056.3585   -468.2557    -63.7503
          2    -394.2601   8590.6731    120.7741        -394.2601   8602.4562    120.7834
          3      49.5996     89.0839   7928.0013          49.5996     89.0758   7939.5692
          (    8187.7641   1046.3119      0.7291 ) (    8199.4613   1046.3515      0.7294 )
   61     1    8827.1573    -58.2116    137.5739        8838.8980    -58.2116    137.5739
          2      16.3643   7806.8862     -5.3966          16.3643   7818.6694     -5.3873
          3      52.3012    -86.9554   7928.6853          52.3012    -86.9635   7940.2533
          (    8187.5763   1046.4689      0.7276 ) (    8199.2735   1046.4470      0.7279 )
   62     1    8717.0123     46.6935     -0.2270        8728.7529     46.6935     -0.2270
          2     -46.7322   8716.4697      0.3128         -46.7322   8728.2529      0.3220
          3       0.8649     -0.0230   8808.3137           0.8649     -0.0311   8819.8817
          (    8747.2652     91.8463      0.9882 ) (    8758.9625     91.6311      0.9891 )
   63     1    8044.6178    468.2557     63.7503        8056.3585    468.2557     63.7503
          2     394.2601   8590.6731    120.7741         394.2601   8602.4562    120.7834
          3     -49.5996     89.0839   7928.0013         -49.5996     89.0758   7939.5692
          (    8187.7641   1046.3119      0.7291 ) (    8199.4613   1046.3515      0.7294 )
   64     1    8044.6178   -468.2557    -63.7503        8056.3585   -468.2557    -63.7503
          2    -394.2601   8590.6731    120.7741        -394.2601   8602.4562    120.7834
          3      49.5996     89.0839   7928.0013          49.5996     89.0758   7939.5692
          (    8187.7641   1046.3119      0.7291 ) (    8199.4613   1046.3515      0.7294 )
   65     1    8080.5737   -414.7096     72.9476        8092.3144   -414.7096     72.9476
          2    -488.9311   8553.7827   -117.8751        -488.9311   8565.5659   -117.8659
          3     100.7523     -2.4598   7926.1310         100.7523     -2.4679   7937.6990
          (    8186.8292   1045.1819      0.7348 ) (    8198.5264   1045.2200      0.7351 )
   66     1    8827.1573    -58.2116    137.5739        8838.8980    -58.2116    137.5739
          2      16.3643   7806.8862     -5.3966          16.3643   7818.6694     -5.3873
          3      52.3012    -86.9554   7928.6853          52.3012    -86.9635   7940.2533
          (    8187.5763   1046.4689      0.7276 ) (    8199.2735   1046.4470      0.7279 )
   67     1    8080.5737    414.7096    -72.9476        8092.3144    414.7096    -72.9476
          2     488.9311   8553.7827   -117.8751         488.9311   8565.5659   -117.8659
          3    -100.7523     -2.4598   7926.1310        -100.7523     -2.4679   7937.6990
          (    8186.8292   1045.1819      0.7348 ) (    8198.5264   1045.2200      0.7351 )
   68     1    8717.0123    -46.6935      0.2270        8728.7529    -46.6935      0.2270
          2      46.7322   8716.4697      0.3128          46.7322   8728.2529      0.3220
          3      -0.8649     -0.0230   8808.3137          -0.8649     -0.0311   8819.8817
          (    8747.2652     91.8463      0.9882 ) (    8758.9625     91.6311      0.9891 )
   69     1    8717.0123    -46.6935      0.2270        8728.7529    -46.6935      0.2270
          2      46.7322   8716.4697      0.3128          46.7322   8728.2529      0.3220
          3      -0.8649     -0.0230   8808.3137          -0.8649     -0.0311   8819.8817
          (    8747.2652     91.8463      0.9882 ) (    8758.9625     91.6311      0.9891 )
   70     1    8080.5737    414.7096    -72.9476        8092.3144    414.7096    -72.9476
          2     488.9311   8553.7827   -117.8751         488.9311   8565.5659   -117.8659
          3    -100.7523     -2.4598   7926.1310        -100.7523     -2.4679   7937.6990
          (    8186.8292   1045.1819      0.7348 ) (    8198.5264   1045.2200      0.7351 )
   71     1    8827.1573     58.2116   -137.5739        8838.8980     58.2116   -137.5739
          2     -16.3643   7806.8862     -5.3966         -16.3643   7818.6694     -5.3873
          3     -52.3012    -86.9554   7928.6853         -52.3012    -86.9635   7940.2533
          (    8187.5763   1046.4689      0.7276 ) (    8199.2735   1046.4470      0.7279 )
   72     1    8080.5737   -414.7096     72.9476        8092.3144   -414.7096     72.9476
          2    -488.9311   8553.7827   -117.8751        -488.9311   8565.5659   -117.8659
          3     100.7523     -2.4598   7926.1310         100.7523     -2.4679   7937.6990
          (    8186.8292   1045.1819      0.7348 ) (    8198.5264   1045.2200      0.7351 )
```

The susceptibility's mean is -632.4. For a cell of 1070.4 Å³ that is -0.981×10⁻⁶ by volume, so the sample's own field adds −(8π/3) × (-0.981) = 8.22 ppm. Atom 1's tensor without that term has the diagonal 165.06, 153.66, 177.96, whose mean is 165.56. With the term, and averaged over like atoms, O1 has 173.51 ppm. Like atoms differ by at most 0.93 ppm before they are averaged.

| Site | σ₁₁ | σ₂₂ | σ₃₃ | Isotropic |
| --- | --- | --- | --- | --- |
| O1 | 162.0 | 173.2 | 185.3 | 173.5 |
| O2 | 102.9 | 135.3 | 162.3 | 133.5 |
| O3 | 112.1 | 136.6 | 149.1 | 132.6 |
| O4 | 104.2 | 112.7 | 129.0 | 115.3 |
| Si1 | 356.3 | 398.4 | 412.3 | 389.0 |
| Cd1 | 3716.8 | 3716.8 | 3814.5 | 3749.3 |
| Pb1 | 7800.0 | 7940.8 | 8846.0 | 8195.6 |
| Pb2 | 8725.0 | 8725.0 | 8816.4 | 8755.5 |

The coarser mesh makes the crystal repeat after at least 9.8 Å, with 3 k-points. On it r²SCAN-L's least direct gap is 3.46 eV. VASP's susceptibility, in 10⁻⁶ cm³ per mole of cells, and its tensors, in ppm, are:

```
Approximate magnetic susceptibility, vGv (10^-6 cm^3/mole)
     1       -631.253007          0.000000          0.000000
     2          0.000000       -629.269469          1.954138
     3          0.000000          2.272798       -656.063659

CSA tensor (J. Mason, Solid State Nucl. Magn. Reson. 2, 285 (1993))
  for chemical shielding  (including the isotropic core contribution)
  BDIR labels direction of applied magnetic field (i.e. B0)
  For BDIR==1, B0 along x-axis, etc.
  Induced field listed along cartesian directions for each BDIR
 ------------------------------------------------------------------------------------------
                 EXCLUDING G=0 CONTRIBUTION              INCLUDING G=0 CONTRIBUTION
 ------------------------------------------------------------------------------------------
  ion  BDIR            X           Y           Z                X           Y           Z
          (   iso_shield        span        skew ) (   iso_shield        span        skew )
 ------------------------------------------------------------------------------------------
    1     1     214.4648      0.0000      0.0000         225.9950      0.0000      0.0000
          2       0.0000    164.5115     23.5026          -0.0000    176.2607     23.6813
          3       0.0000     -2.9710    167.6375           0.0000     -2.8355    179.1547
          (     182.2046     58.7744      0.2933 ) (     193.8034     58.8102      0.2843 )
    2     1     199.4488    -10.3724     38.2283         210.9790    -10.3724     38.2283
          2      20.8114     85.3996   -102.3921          20.8114     97.1488   -102.2134
          3      60.7393    -52.9735    228.3203          60.7393    -52.8380    239.8374
          (     171.0562    237.8676     -0.1273 ) (     182.6551    237.5090     -0.1265 )
    3     1     178.1766      7.7531      8.1275         189.7068      7.7531      8.1275
          2      18.5824    143.5398     37.2445          18.5824    155.2890     37.4231
          3       8.9534     -4.3576    187.3592           8.9534     -4.2220    198.8763
          (     169.6919     64.5403     -0.1644 ) (     181.2907     64.5303     -0.1606 )
    4     1     105.6641    -16.0338      0.3663         117.1943    -16.0338      0.3663
          2     -11.2346    165.2536     18.5085         -11.2346    177.0028     18.6872
          3     -38.3355     -7.4869    121.3761         -38.3355     -7.3514    132.8932
          (     130.7646     78.2343      0.0265 ) (     142.3634     78.4714      0.0317 )
    5     1     199.4488    -10.3724     38.2283         210.9790    -10.3724     38.2283
          2      20.8114     85.3996   -102.3921          20.8114     97.1488   -102.2134
          3      60.7393    -52.9735    228.3203          60.7393    -52.8380    239.8374
          (     171.0562    237.8676     -0.1273 ) (     182.6551    237.5090     -0.1265 )
    6     1      97.0390     14.4965    -17.1494         108.5692     14.4965    -17.1494
          2      -1.3218     32.8109    -31.3700          -1.3218     44.5601    -31.1913
          3     -59.3804     -3.9896    -81.1003         -59.3804     -3.8541    -69.5831
          (      16.2499    197.3448     -0.2621 ) (      27.8487    197.3090     -0.2639 )
    7     1     142.7444    -33.3131     65.4758         154.2746    -33.3131     65.4758
          2     -24.6918    104.8095     12.3023         -24.6918    116.5587     12.4810
          3      28.6634    -13.6206    198.9972          28.6634    -13.4851    210.5143
          (     148.8503    143.6596      0.2888 ) (     160.4492    143.5423      0.2869 )
    8     1     201.7342    -23.4635     34.2858         213.2644    -23.4635     34.2858
          2      38.4019    151.4520    -44.5982          38.4019    163.2012    -44.4196
          3     -45.1044   -118.2768    300.8692         -45.1044   -118.1412    312.3863
          (     218.0185    221.7493      0.2232 ) (     229.6173    221.3621      0.2245 )
    9     1     199.4488     10.3724    -38.2283         210.9790     10.3724    -38.2283
          2     -20.8114     85.3996   -102.3921         -20.8114     97.1488   -102.2134
          3     -60.7393    -52.9735    228.3203         -60.7393    -52.8380    239.8374
          (     171.0562    237.8676     -0.1273 ) (     182.6551    237.5090     -0.1265 )
   10     1      91.3225     19.0624     -9.2132         102.8527     19.0624     -9.2132
          2      23.7202    111.5387      3.1301          23.7202    123.2879      3.3088
          3      -4.1136    -47.9450    154.1204          -4.1136    -47.8094    165.6376
          (     118.9939     89.5664      0.1977 ) (     130.5927     89.3903      0.1934 )
   11     1     178.1766     -7.7531     -8.1275         189.7068     -7.7531     -8.1275
          2     -18.5824    143.5398     37.2445         -18.5824    155.2890     37.4231
          3      -8.9534     -4.3576    187.3592          -8.9534     -4.2220    198.8763
          (     169.6919     64.5403     -0.1644 ) (     181.2907     64.5303     -0.1606 )
   12     1     161.7456    -22.9626     54.9640         173.2758    -22.9626     54.9640
          2     -13.1288    156.5465     26.8702         -13.1288    168.2957     27.0489
          3      18.9149     57.2207    233.4717          18.9149     57.3563    244.9888
          (     183.9213    145.2454      0.1352 ) (     195.5201    145.3400      0.1345 )
   13     1      91.3225    -19.0624      9.2132         102.8527    -19.0624      9.2132
          2     -23.7202    111.5387      3.1301         -23.7202    123.2879      3.3088
          3       4.1136    -47.9450    154.1204           4.1136    -47.8094    165.6376
          (     118.9939     89.5664      0.1977 ) (     130.5927     89.3903      0.1934 )
   14     1     105.6641    -16.0338      0.3663         117.1943    -16.0338      0.3663
          2     -11.2346    165.2536     18.5085         -11.2346    177.0028     18.6872
          3     -38.3355     -7.4869    121.3761         -38.3355     -7.3514    132.8932
          (     130.7646     78.2343      0.0265 ) (     142.3634     78.4714      0.0317 )
   15     1     178.1766      7.7531      8.1275         189.7068      7.7531      8.1275
          2      18.5824    143.5398     37.2445          18.5824    155.2890     37.4231
          3       8.9534     -4.3576    187.3592           8.9534     -4.2220    198.8763
          (     169.6919     64.5403     -0.1644 ) (     181.2907     64.5303     -0.1606 )
   16     1     199.4488     10.3724    -38.2283         210.9790     10.3724    -38.2283
          2     -20.8114     85.3996   -102.3921         -20.8114     97.1488   -102.2134
          3     -60.7393    -52.9735    228.3203         -60.7393    -52.8380    239.8374
          (     171.0562    237.8676     -0.1273 ) (     182.6551    237.5090     -0.1265 )
   17     1      97.0390    -14.4965     17.1494         108.5692    -14.4965     17.1494
          2       1.3218     32.8109    -31.3700           1.3218     44.5601    -31.1913
          3      59.3804     -3.9896    -81.1003          59.3804     -3.8541    -69.5831
          (      16.2499    197.3448     -0.2621 ) (      27.8487    197.3090     -0.2639 )
   18     1     142.7444    -33.3131     65.4758         154.2746    -33.3131     65.4758
          2     -24.6918    104.8095     12.3023         -24.6918    116.5587     12.4810
          3      28.6634    -13.6206    198.9972          28.6634    -13.4851    210.5143
          (     148.8503    143.6596      0.2888 ) (     160.4492    143.5423      0.2869 )
   19     1     214.4648      0.0000      0.0000         225.9950      0.0000      0.0000
          2       0.0000    164.5115     23.5026          -0.0000    176.2607     23.6813
          3       0.0000     -2.9710    167.6375           0.0000     -2.8355    179.1547
          (     182.2046     58.7744      0.2933 ) (     193.8034     58.8102      0.2843 )
   20     1     105.6641     16.0338     -0.3663         117.1943     16.0338     -0.3663
          2      11.2346    165.2536     18.5085          11.2346    177.0028     18.6872
          3      38.3355     -7.4869    121.3761          38.3355     -7.3514    132.8932
          (     130.7646     78.2343      0.0265 ) (     142.3634     78.4714      0.0317 )
   21     1      91.3225     19.0624     -9.2132         102.8527     19.0624     -9.2132
          2      23.7202    111.5387      3.1301          23.7202    123.2879      3.3088
          3      -4.1136    -47.9450    154.1204          -4.1136    -47.8094    165.6376
          (     118.9939     89.5664      0.1977 ) (     130.5927     89.3903      0.1934 )
   22     1      97.0390     14.4965    -17.1494         108.5692     14.4965    -17.1494
          2      -1.3218     32.8109    -31.3700          -1.3218     44.5601    -31.1913
          3     -59.3804     -3.9896    -81.1003         -59.3804     -3.8541    -69.5831
          (      16.2499    197.3448     -0.2621 ) (      27.8487    197.3090     -0.2639 )
   23     1      67.7367    -26.8026     10.7963          79.2669    -26.8026     10.7963
          2       1.5602    111.5001     10.8018           1.5602    123.2493     10.9805
          3     -11.7457     -7.2403    143.8385         -11.7457     -7.1048    155.3556
          (     107.6918     79.5976     -0.2665 ) (     119.2906     79.5909     -0.2708 )
   24     1      67.7367     26.8026    -10.7963          79.2669     26.8026    -10.7963
          2      -1.5602    111.5001     10.8018          -1.5602    123.2493     10.9805
          3      11.7457     -7.2403    143.8385          11.7457     -7.1048    155.3556
          (     107.6918     79.5976     -0.2665 ) (     119.2906     79.5909     -0.2708 )
   25     1     161.7456     22.9626    -54.9640         173.2758     22.9626    -54.9640
          2      13.1288    156.5465     26.8702          13.1288    168.2957     27.0489
          3     -18.9149     57.2207    233.4717         -18.9149     57.3563    244.9888
          (     183.9213    145.2454      0.1352 ) (     195.5201    145.3400      0.1345 )
   26     1     142.7444     33.3131    -65.4758         154.2746     33.3131    -65.4758
          2      24.6918    104.8095     12.3023          24.6918    116.5587     12.4810
          3     -28.6634    -13.6206    198.9972         -28.6634    -13.4851    210.5143
          (     148.8503    143.6596      0.2888 ) (     160.4492    143.5423      0.2869 )
   27     1     171.3401      7.5485     14.9092         182.8703      7.5485     14.9092
          2       9.3008     53.9288    -91.7027           9.3008     65.6780    -91.5240
          3     -46.3982    -56.5747     66.9893         -46.3982    -56.4392     78.5064
          (      97.4194    192.4045     -0.4768 ) (     109.0182    192.1254     -0.4756 )
   28     1     201.7342    -23.4635     34.2858         213.2644    -23.4635     34.2858
          2      38.4019    151.4520    -44.5982          38.4019    163.2012    -44.4196
          3     -45.1044   -118.2768    300.8692         -45.1044   -118.1412    312.3863
          (     218.0185    221.7493      0.2232 ) (     229.6173    221.3621      0.2245 )
   29     1     161.7456     22.9626    -54.9640         173.2758     22.9626    -54.9640
          2      13.1288    156.5465     26.8702          13.1288    168.2957     27.0489
          3     -18.9149     57.2207    233.4717         -18.9149     57.3563    244.9888
          (     183.9213    145.2454      0.1352 ) (     195.5201    145.3400      0.1345 )
   30     1     201.7342     23.4635    -34.2858         213.2644     23.4635    -34.2858
          2     -38.4019    151.4520    -44.5982         -38.4019    163.2012    -44.4196
          3      45.1044   -118.2768    300.8692          45.1044   -118.1412    312.3863
          (     218.0185    221.7493      0.2232 ) (     229.6173    221.3621      0.2245 )
   31     1     161.7456    -22.9626     54.9640         173.2758    -22.9626     54.9640
          2     -13.1288    156.5465     26.8702         -13.1288    168.2957     27.0489
          3      18.9149     57.2207    233.4717          18.9149     57.3563    244.9888
          (     183.9213    145.2454      0.1352 ) (     195.5201    145.3400      0.1345 )
   32     1      67.7367    -26.8026     10.7963          79.2669    -26.8026     10.7963
          2       1.5602    111.5001     10.8018           1.5602    123.2493     10.9805
          3     -11.7457     -7.2403    143.8385         -11.7457     -7.1048    155.3556
          (     107.6918     79.5976     -0.2665 ) (     119.2906     79.5909     -0.2708 )
   33     1     201.7342     23.4635    -34.2858         213.2644     23.4635    -34.2858
          2     -38.4019    151.4520    -44.5982         -38.4019    163.2012    -44.4196
          3      45.1044   -118.2768    300.8692          45.1044   -118.1412    312.3863
          (     218.0185    221.7493      0.2232 ) (     229.6173    221.3621      0.2245 )
   34     1     105.6641     16.0338     -0.3663         117.1943     16.0338     -0.3663
          2      11.2346    165.2536     18.5085          11.2346    177.0028     18.6872
          3      38.3355     -7.4869    121.3761          38.3355     -7.3514    132.8932
          (     130.7646     78.2343      0.0265 ) (     142.3634     78.4714      0.0317 )
   35     1     171.3401     -7.5485    -14.9092         182.8703     -7.5485    -14.9092
          2      -9.3008     53.9288    -91.7027          -9.3008     65.6780    -91.5240
          3      46.3982    -56.5747     66.9893          46.3982    -56.4392     78.5064
          (      97.4194    192.4045     -0.4768 ) (     109.0182    192.1254     -0.4756 )
   36     1      97.0390    -14.4965     17.1494         108.5692    -14.4965     17.1494
          2       1.3218     32.8109    -31.3700           1.3218     44.5601    -31.1913
          3      59.3804     -3.9896    -81.1003          59.3804     -3.8541    -69.5831
          (      16.2499    197.3448     -0.2621 ) (      27.8487    197.3090     -0.2639 )
   37     1      91.3225    -19.0624      9.2132         102.8527    -19.0624      9.2132
          2     -23.7202    111.5387      3.1301         -23.7202    123.2879      3.3088
          3       4.1136    -47.9450    154.1204           4.1136    -47.8094    165.6376
          (     118.9939     89.5664      0.1977 ) (     130.5927     89.3903      0.1934 )
   38     1     178.1766     -7.7531     -8.1275         189.7068     -7.7531     -8.1275
          2     -18.5824    143.5398     37.2445         -18.5824    155.2890     37.4231
          3      -8.9534     -4.3576    187.3592          -8.9534     -4.2220    198.8763
          (     169.6919     64.5403     -0.1644 ) (     181.2907     64.5303     -0.1606 )
   39     1     171.3401     -7.5485    -14.9092         182.8703     -7.5485    -14.9092
          2      -9.3008     53.9288    -91.7027          -9.3008     65.6780    -91.5240
          3      46.3982    -56.5747     66.9893          46.3982    -56.4392     78.5064
          (      97.4194    192.4045     -0.4768 ) (     109.0182    192.1254     -0.4756 )
   40     1     171.3401      7.5485     14.9092         182.8703      7.5485     14.9092
          2       9.3008     53.9288    -91.7027           9.3008     65.6780    -91.5240
          3     -46.3982    -56.5747     66.9893         -46.3982    -56.4392     78.5064
          (      97.4194    192.4045     -0.4768 ) (     109.0182    192.1254     -0.4756 )
   41     1      67.7367     26.8026    -10.7963          79.2669     26.8026    -10.7963
          2      -1.5602    111.5001     10.8018          -1.5602    123.2493     10.9805
          3      11.7457     -7.2403    143.8385          11.7457     -7.1048    155.3556
          (     107.6918     79.5976     -0.2665 ) (     119.2906     79.5909     -0.2708 )
   42     1     142.7444     33.3131    -65.4758         154.2746     33.3131    -65.4758
          2      24.6918    104.8095     12.3023          24.6918    116.5587     12.4810
          3     -28.6634    -13.6206    198.9972         -28.6634    -13.4851    210.5143
          (     148.8503    143.6596      0.2888 ) (     160.4492    143.5423      0.2869 )
   43     1     388.7854     -8.4252     -4.9269         400.3156     -8.4252     -4.9269
          2       4.1834    381.4153    -35.7260           4.1834    393.1645    -35.5473
          3       3.5270    -37.5181    375.7294           3.5270    -37.3826    387.2466
          (     381.9767     73.5898     -0.2791 ) (     393.5756     73.2956     -0.2774 )
   44     1     388.7854     -8.4252     -4.9269         400.3156     -8.4252     -4.9269
          2       4.1834    381.4153    -35.7260           4.1834    393.1645    -35.5473
          3       3.5270    -37.5181    375.7294           3.5270    -37.3826    387.2466
          (     381.9767     73.5898     -0.2791 ) (     393.5756     73.2956     -0.2774 )
   45     1     380.7859     -2.9282     29.1596         392.3161     -2.9282     29.1596
          2       0.2162    386.9630     14.4653           0.2162    398.7122     14.6440
          3       5.2216     -6.5402    377.9856           5.2216     -6.4047    389.5027
          (     381.9115     35.3739     -0.4523 ) (     393.5104     35.4506     -0.4626 )
   46     1     380.7859      2.9282    -29.1596         392.3161      2.9282    -29.1596
          2      -0.2162    386.9630     14.4653          -0.2162    398.7122     14.6440
          3      -5.2216     -6.5402    377.9856          -5.2216     -6.4047    389.5027
          (     381.9115     35.3739     -0.4523 ) (     393.5104     35.4506     -0.4626 )
   47     1     379.9453      6.2865    -38.6151         391.4755      6.2865    -38.6151
          2       2.3129    392.9380     11.7097           2.3129    404.6872     11.8884
          3     -34.9315     18.5421    373.5571         -34.9315     18.6776    385.0743
          (     382.1468     79.7721     -0.4475 ) (     393.7456     79.9095     -0.4505 )
   48     1     379.9453     -6.2865     38.6151         391.4755     -6.2865     38.6151
          2      -2.3129    392.9380     11.7097          -2.3129    404.6872     11.8884
          3      34.9315     18.5421    373.5571          34.9315     18.6776    385.0743
          (     382.1468     79.7721     -0.4475 ) (     393.7456     79.9095     -0.4505 )
   49     1     379.9453      6.2865    -38.6151         391.4755      6.2865    -38.6151
          2       2.3129    392.9380     11.7097           2.3129    404.6872     11.8884
          3     -34.9315     18.5421    373.5571         -34.9315     18.6776    385.0743
          (     382.1468     79.7721     -0.4475 ) (     393.7456     79.9095     -0.4505 )
   50     1     388.7854      8.4252      4.9269         400.3156      8.4252      4.9269
          2      -4.1834    381.4153    -35.7260          -4.1834    393.1645    -35.5473
          3      -3.5270    -37.5181    375.7294          -3.5270    -37.3826    387.2466
          (     381.9767     73.5898     -0.2791 ) (     393.5756     73.2956     -0.2774 )
   51     1     379.9453     -6.2865     38.6151         391.4755     -6.2865     38.6151
          2      -2.3129    392.9380     11.7097          -2.3129    404.6872     11.8884
          3      34.9315     18.5421    373.5571          34.9315     18.6776    385.0743
          (     382.1468     79.7721     -0.4475 ) (     393.7456     79.9095     -0.4505 )
   52     1     388.7854      8.4252      4.9269         400.3156      8.4252      4.9269
          2      -4.1834    381.4153    -35.7260          -4.1834    393.1645    -35.5473
          3      -3.5270    -37.5181    375.7294          -3.5270    -37.3826    387.2466
          (     381.9767     73.5898     -0.2791 ) (     393.5756     73.2956     -0.2774 )
   53     1     380.7859     -2.9282     29.1596         392.3161     -2.9282     29.1596
          2       0.2162    386.9630     14.4653           0.2162    398.7122     14.6440
          3       5.2216     -6.5402    377.9856           5.2216     -6.4047    389.5027
          (     381.9115     35.3739     -0.4523 ) (     393.5104     35.4506     -0.4626 )
   54     1     380.7859      2.9282    -29.1596         392.3161      2.9282    -29.1596
          2      -0.2162    386.9630     14.4653          -0.2162    398.7122     14.6440
          3      -5.2216     -6.5402    377.9856          -5.2216     -6.4047    389.5027
          (     381.9115     35.3739     -0.4523 ) (     393.5104     35.4506     -0.4626 )
   55     1    3590.3864      0.0000      0.0000        3601.9166      0.0000      0.0000
          2       0.0000   3757.8804    -31.8323           0.0000   3769.6296    -31.6536
          3       0.0000     26.8694   3773.1640           0.0000     27.0049   3784.6811
          (    3707.1436    183.1704     -0.8245 ) (    3718.7424    183.1153     -0.8279 )
   56     1    3590.3864      0.0000      0.0000        3601.9166      0.0000      0.0000
          2       0.0000   3757.8804    -31.8323          -0.0000   3769.6296    -31.6536
          3       0.0000     26.8694   3773.1640           0.0000     27.0049   3784.6811
          (    3707.1436    183.1704     -0.8245 ) (    3718.7424    183.1153     -0.8279 )
   57     1    8838.2052     38.8843   -137.0519        8849.7354     38.8843   -137.0519
          2     -22.9410   7755.7798      5.8264         -22.9410   7767.5290      6.0050
          3     -54.9878    -71.1394   8024.9814         -54.9878    -71.0039   8036.4986
          (    8206.3221   1097.6505      0.5158 ) (    8217.9210   1097.3970      0.5163 )
   58     1    8703.0851     63.8075     20.9092        8714.6153     63.8075     20.9092
          2     -43.4049   8708.1994    -96.1114         -43.4049   8719.9486    -95.9327
          3     -19.9311    -34.2266   8847.6289         -19.9311    -34.0911   8859.1460
          (    8752.9711    194.7607      0.7103 ) (    8764.5700    194.4175      0.7120 )
   59     1    8074.1092    447.0753     24.1632        8085.6394    447.0753     24.1632
          2     389.1711   8592.7590    127.4693         389.1711   8604.5082    127.6480
          3      -5.3776      4.2948   7984.0745          -5.3776      4.4304   7995.5917
          (    8216.9809    992.5709      0.7057 ) (    8228.5798    992.7310      0.7058 )
   60     1    8074.1092   -447.0753    -24.1632        8085.6394   -447.0753    -24.1632
          2    -389.1711   8592.7590    127.4693        -389.1711   8604.5082    127.6480
          3       5.3776      4.2948   7984.0745           5.3776      4.4304   7995.5917
          (    8216.9809    992.5709      0.7057 ) (    8228.5798    992.7310      0.7058 )
   61     1    8838.2052    -38.8843    137.0519        8849.7354    -38.8843    137.0519
          2      22.9410   7755.7798      5.8264          22.9410   7767.5290      6.0050
          3      54.9878    -71.1394   8024.9814          54.9878    -71.0039   8036.4986
          (    8206.3221   1097.6505      0.5158 ) (    8217.9210   1097.3970      0.5163 )
   62     1    8703.0851     63.8075     20.9092        8714.6153     63.8075     20.9092
          2     -43.4049   8708.1994    -96.1114         -43.4049   8719.9486    -95.9327
          3     -19.9311    -34.2266   8847.6289         -19.9311    -34.0911   8859.1460
          (    8752.9711    194.7607      0.7103 ) (    8764.5700    194.4175      0.7120 )
   63     1    8074.1092    447.0753     24.1632        8085.6394    447.0753     24.1632
          2     389.1711   8592.7590    127.4693         389.1711   8604.5082    127.6480
          3      -5.3776      4.2948   7984.0745          -5.3776      4.4304   7995.5917
          (    8216.9809    992.5709      0.7057 ) (    8228.5798    992.7310      0.7058 )
   64     1    8074.1092   -447.0753    -24.1632        8085.6394   -447.0753    -24.1632
          2    -389.1711   8592.7590    127.4693        -389.1711   8604.5082    127.6480
          3       5.3776      4.2948   7984.0745           5.3776      4.4304   7995.5917
          (    8216.9809    992.5709      0.7057 ) (    8228.5798    992.7310      0.7058 )
   65     1    8113.5359   -387.7136     70.5762        8125.0661   -387.7136     70.5762
          2    -479.9023   8550.7661   -121.7607        -479.9023   8562.5153   -121.5820
          3     173.6670      5.9164   7887.4855         173.6670      6.0519   7899.0026
          (    8183.9292   1045.9096      0.7156 ) (    8195.5280   1046.0805      0.7153 )
   66     1    8838.2052    -38.8843    137.0519        8849.7354    -38.8843    137.0519
          2      22.9410   7755.7798      5.8264          22.9410   7767.5290      6.0050
          3      54.9878    -71.1394   8024.9814          54.9878    -71.0039   8036.4986
          (    8206.3221   1097.6505      0.5158 ) (    8217.9210   1097.3970      0.5163 )
   67     1    8113.5359    387.7136    -70.5762        8125.0661    387.7136    -70.5762
          2     479.9023   8550.7661   -121.7607         479.9023   8562.5153   -121.5820
          3    -173.6670      5.9164   7887.4855        -173.6670      6.0519   7899.0026
          (    8183.9292   1045.9096      0.7156 ) (    8195.5280   1046.0805      0.7153 )
   68     1    8703.0851    -63.8075    -20.9092        8714.6153    -63.8075    -20.9092
          2      43.4049   8708.1994    -96.1114          43.4049   8719.9486    -95.9327
          3      19.9311    -34.2266   8847.6289          19.9311    -34.0911   8859.1460
          (    8752.9711    194.7607      0.7103 ) (    8764.5700    194.4175      0.7120 )
   69     1    8703.0851    -63.8075    -20.9092        8714.6153    -63.8075    -20.9092
          2      43.4049   8708.1994    -96.1114          43.4049   8719.9486    -95.9327
          3      19.9311    -34.2266   8847.6289          19.9311    -34.0911   8859.1460
          (    8752.9711    194.7607      0.7103 ) (    8764.5700    194.4175      0.7120 )
   70     1    8113.5359    387.7136    -70.5762        8125.0661    387.7136    -70.5762
          2     479.9023   8550.7661   -121.7607         479.9023   8562.5153   -121.5820
          3    -173.6670      5.9164   7887.4855        -173.6670      6.0519   7899.0026
          (    8183.9292   1045.9096      0.7156 ) (    8195.5280   1046.0805      0.7153 )
   71     1    8838.2052     38.8843   -137.0519        8849.7354     38.8843   -137.0519
          2     -22.9410   7755.7798      5.8264         -22.9410   7767.5290      6.0050
          3     -54.9878    -71.1394   8024.9814         -54.9878    -71.0039   8036.4986
          (    8206.3221   1097.6505      0.5158 ) (    8217.9210   1097.3970      0.5163 )
   72     1    8113.5359   -387.7136     70.5762        8125.0661   -387.7136     70.5762
          2    -479.9023   8550.7661   -121.7607        -479.9023   8562.5153   -121.5820
          3     173.6670      5.9164   7887.4855         173.6670      6.0519   7899.0026
          (    8183.9292   1045.9096      0.7156 ) (    8195.5280   1046.0805      0.7153 )
```

The susceptibility's mean is -638.9. For a cell of 1070.4 Å³ that is -0.991×10⁻⁶ by volume, so the sample's own field adds −(8π/3) × (-0.991) = 8.30 ppm. Atom 1's tensor without that term has the diagonal 214.46, 164.51, 167.64, whose mean is 182.20. With the term, and averaged over like atoms, O1 has 182.17 ppm. Like atoms differ by at most 167.67 ppm before they are averaged.

| Site | σ₁₁ | σ₂₂ | σ₃₃ | Isotropic |
| --- | --- | --- | --- | --- |
| O1 | 168.0 | 188.7 | 189.7 | 182.2 |
| O2 | 135.3 | 164.7 | 211.5 | 170.5 |
| O3 | 105.9 | 127.8 | 148.7 | 127.5 |
| O4 | 115.6 | 118.3 | 140.0 | 124.6 |
| Si1 | 355.5 | 397.8 | 417.7 | 390.3 |
| Cd1 | 3682.3 | 3682.3 | 3781.7 | 3715.4 |
| Pb1 | 7810.7 | 7976.7 | 8844.7 | 8210.7 |
| Pb2 | 8713.8 | 8713.8 | 8856.2 | 8761.3 |

| Site | Atoms | Isotropic shielding (ppm) | Span (ppm) | Skew |
| --- | --- | --- | --- | --- |
| O1 | 6 | 173.5 ± 8.7 | 23.2 ± 1.6 | +0.04 |
| O2 | 12 | 133.5 ± 37.0 | 59.4 ± 16.8 | -0.09 |
| O3 | 12 | 132.6 ± 5.2 | 36.9 ± 5.8 | -0.33 |
| O4 | 12 | 115.3 ± 9.4 | 24.8 ± 0.4 | +0.32 |
| Si1 | 12 | 389.0 ± 1.3 | 56.0 ± 6.1 | -0.50 |
| Cd1 | 2 | 3749.3 ± 33.9 | 97.7 ± 1.7 | +1.00 |
| Pb1 | 12 | 8195.6 ± 15.1 | 1046.0 ± 12.0 | +0.73 |
| Pb2 | 4 | 8755.5 ± 5.8 | 91.4 ± 50.9 | +1.00 |

### SrSiO3, a competing phase

Within 0.02 Å its space group is C2/c, and its cell of 30 atoms has these vectors in Å, which fix x, y and z: a₁ = (6.1403, -3.5573, 0.0000); a₂ = (6.1403, 3.5573, 0.0000); a₃ = (-3.9905, 0.0000, 10.1097). Each atom's number in VASP's tables for this cell (a supercell has its own), its site and its fractional coordinates are:

```
  1 O1    0.46512 0.28078 0.89570
  2 O1    0.71922 0.53488 0.60430
  3 O1    0.53488 0.71922 0.10430
  4 O1    0.28078 0.46512 0.39570
  5 O2    0.37161 0.18214 0.61524
  6 O2    0.81786 0.62839 0.88476
  7 O2    0.62838 0.81786 0.38476
  8 O2    0.18214 0.37161 0.11524
  9 O3    0.20235 0.58289 0.75167
 10 O3    0.41711 0.79765 0.74833
 11 O3    0.79765 0.41711 0.24833
 12 O3    0.58289 0.20235 0.25167
 13 O4    0.01703 0.88836 0.61035
 14 O4    0.11163 0.98297 0.88965
 15 O4    0.98297 0.11164 0.38965
 16 O4    0.88836 0.01703 0.11035
 17 O5    0.63246 0.36754 0.75000
 18 O5    0.36754 0.63246 0.25000
 19 Si1   0.41799 0.33316 0.75377
 20 Si1   0.66684 0.58201 0.74623
 21 Si1   0.58201 0.66684 0.24623
 22 Si1   0.33316 0.41799 0.25377
 23 Si2   0.16719 0.83281 0.75000
 24 Si2   0.83281 0.16719 0.25000
 25 Sr1   0.67202 0.15505 0.50092
 26 Sr1   0.84495 0.32798 0.99908
 27 Sr1   0.32798 0.84495 0.49908
 28 Sr1   0.15505 0.67202 0.00092
 29 Sr2   0.50000 0.00000 0.00000
 30 Sr2   0.00000 0.50000 0.50000
```

| Site | Atoms in the cell | Neighbours (within 1.2 times either atom's nearest, as they are or scaled by covalent radii, with no atom but hydrogen between; a cation among anions lists only those) |
| --- | --- | --- |
| O1 | 4 | 1 Si at 1.59 Å; 3 Sr at 2.47–2.72 Å |
| O2 | 4 | 1 Si at 1.59 Å; 3 Sr at 2.45–2.72 Å |
| O3 | 4 | 2 Si at 1.67 Å; 2 Sr at 2.67–2.69 Å |
| O4 | 4 | 1 Si at 1.59 Å; 3 Sr at 2.44–2.69 Å |
| O5 | 2 | 2 Si at 1.67 Å; 2 Sr at 2.67 Å |
| Si1 | 4 | 4 O at 1.59–1.67 Å |
| Si2 | 2 | 4 O at 1.59–1.67 Å |
| Sr1 | 4 | 8 O at 2.44–2.72 Å |
| Sr2 | 2 | 8 O at 2.47–2.72 Å |

The main mesh makes the crystal repeat after at least 24.6 Å, with 48 k-points. On it r²SCAN-L's least direct gap is 5.26 eV. VASP's susceptibility, in 10⁻⁶ cm³ per mole of cells, and its tensors, in ppm, are:

```
Approximate magnetic susceptibility, vGv (10^-6 cm^3/mole)
     1       -265.358567          0.000000         -0.250155
     2          0.000000       -265.187747          0.000000
     3         -0.161483          0.000000       -259.046709

CSA tensor (J. Mason, Solid State Nucl. Magn. Reson. 2, 285 (1993))
  for chemical shielding  (including the isotropic core contribution)
  BDIR labels direction of applied magnetic field (i.e. B0)
  For BDIR==1, B0 along x-axis, etc.
  Induced field listed along cartesian directions for each BDIR
 ------------------------------------------------------------------------------------------
                 EXCLUDING G=0 CONTRIBUTION              INCLUDING G=0 CONTRIBUTION
 ------------------------------------------------------------------------------------------
  ion  BDIR            X           Y           Z                X           Y           Z
          (   iso_shield        span        skew ) (   iso_shield        span        skew )
 ------------------------------------------------------------------------------------------
    1     1     164.9544     21.3051    -24.0910         174.7776     21.3051    -24.0686
          2      21.4121    142.0220    -13.5637          21.4121    151.8490    -13.5637
          3     -10.2830     -5.3033    138.1167         -10.2698     -5.3033    147.7513
          (     148.3644     56.9169      0.9447 ) (     158.1260     56.9100      0.9478 )
    2     1     164.9544    -21.3051    -24.0910         174.7776    -21.3051    -24.0686
          2     -21.4121    142.0220     13.5637         -21.4121    151.8490     13.5637
          3     -10.2830      5.3033    138.1167         -10.2698      5.3033    147.7513
          (     148.3644     56.9169      0.9447 ) (     158.1260     56.9100      0.9478 )
    3     1     164.9544     21.3051    -24.0910         174.7776     21.3051    -24.0686
          2      21.4121    142.0220    -13.5637          21.4121    151.8490    -13.5637
          3     -10.2830     -5.3033    138.1167         -10.2698     -5.3033    147.7513
          (     148.3644     56.9169      0.9447 ) (     158.1260     56.9100      0.9478 )
    4     1     164.9544    -21.3051    -24.0910         174.7776    -21.3051    -24.0686
          2     -21.4121    142.0220     13.5637         -21.4121    151.8490     13.5637
          3     -10.2830      5.3033    138.1167         -10.2698      5.3033    147.7513
          (     148.3644     56.9169      0.9447 ) (     158.1260     56.9100      0.9478 )
    5     1     166.7487     20.3443     24.4646         176.5719     20.3443     24.4870
          2      18.9930    140.6060     14.3616          18.9930    150.4329     14.3616
          3      10.3053      6.5475    135.2681          10.3185      6.5475    144.9028
          (     147.5409     58.6485      0.8807 ) (     157.3025     58.7899      0.8761 )
    6     1     166.7487    -20.3443     24.4646         176.5719    -20.3443     24.4870
          2     -18.9930    140.6060    -14.3616         -18.9930    150.4329    -14.3616
          3      10.3053     -6.5475    135.2681          10.3185     -6.5475    144.9028
          (     147.5409     58.6485      0.8807 ) (     157.3025     58.7899      0.8761 )
    7     1     166.7487     20.3443     24.4646         176.5719     20.3443     24.4870
          2      18.9930    140.6060     14.3616          18.9930    150.4329     14.3616
          3      10.3053      6.5475    135.2681          10.3185      6.5475    144.9028
          (     147.5409     58.6485      0.8807 ) (     157.3025     58.7899      0.8761 )
    8     1     166.7487    -20.3443     24.4646         176.5719    -20.3443     24.4870
          2     -18.9930    140.6060    -14.3616         -18.9930    150.4329    -14.3616
          3      10.3053     -6.5475    135.2681          10.3185     -6.5475    144.9028
          (     147.5409     58.6485      0.8807 ) (     157.3025     58.7899      0.8761 )
    9     1     182.4556      4.8932     -0.8437         192.2788      4.8932     -0.8213
          2       4.7300    188.0955     -0.1570           4.7300    197.9225     -0.1570
          3      -0.5769     -0.2377    183.5961          -0.5636     -0.2377    193.2307
          (     184.7157     11.2601      0.2902 ) (     194.4773     11.2590      0.3237 )
   10     1     182.4556     -4.8932     -0.8437         192.2788     -4.8932     -0.8213
          2      -4.7300    188.0955      0.1570          -4.7300    197.9225      0.1570
          3      -0.5769      0.2377    183.5961          -0.5636      0.2377    193.2307
          (     184.7157     11.2601      0.2902 ) (     194.4773     11.2590      0.3237 )
   11     1     182.4556      4.8932     -0.8437         192.2788      4.8932     -0.8213
          2       4.7300    188.0955     -0.1570           4.7300    197.9225     -0.1570
          3      -0.5769     -0.2377    183.5961          -0.5636     -0.2377    193.2307
          (     184.7157     11.2601      0.2902 ) (     194.4773     11.2590      0.3237 )
   12     1     182.4556     -4.8932     -0.8437         192.2788     -4.8932     -0.8213
          2      -4.7300    188.0955      0.1570          -4.7300    197.9225      0.1570
          3      -0.5769      0.2377    183.5961          -0.5636      0.2377    193.2307
          (     184.7157     11.2601      0.2902 ) (     194.4773     11.2590      0.3237 )
   13     1     130.1650     -1.2386      1.5460         139.9882     -1.2386      1.5684
          2       0.0989    176.3236    -27.0389           0.0989    186.1506    -27.0389
          3       0.9622    -11.5311    132.9392           0.9754    -11.5311    142.5739
          (     146.4759     58.2666      0.8305 ) (     156.2375     58.4111      0.8253 )
   14     1     130.1650      1.2386      1.5460         139.9882      1.2386      1.5684
          2      -0.0989    176.3236     27.0389          -0.0989    186.1506     27.0389
          3       0.9622     11.5311    132.9392           0.9754     11.5311    142.5739
          (     146.4759     58.2666      0.8305 ) (     156.2375     58.4111      0.8253 )
   15     1     130.1650     -1.2386      1.5460         139.9882     -1.2386      1.5684
          2       0.0989    176.3236    -27.0389           0.0989    186.1506    -27.0389
          3       0.9622    -11.5311    132.9392           0.9754    -11.5311    142.5739
          (     146.4759     58.2666      0.8305 ) (     156.2375     58.4111      0.8253 )
   16     1     130.1650      1.2386      1.5460         139.9882      1.2386      1.5684
          2      -0.0989    176.3236     27.0389          -0.0989    186.1506     27.0389
          3       0.9622     11.5311    132.9392           0.9754     11.5311    142.5739
          (     146.4759     58.2666      0.8305 ) (     156.2375     58.4111      0.8253 )
   17     1     190.0432      0.0000     -0.2808         199.8664      0.0000     -0.2584
          2       0.0000    178.3063      0.0000           0.0000    188.1333      0.0000
          3      -0.0436      0.0000    183.8734          -0.0303      0.0000    193.5081
          (     184.0743     11.7412      0.0524 ) (     193.8359     11.7364      0.0846 )
   18     1     190.0432      0.0000     -0.2808         199.8664      0.0000     -0.2584
          2       0.0000    178.3063      0.0000           0.0000    188.1333      0.0000
          3      -0.0436      0.0000    183.8734          -0.0303      0.0000    193.5081
          (     184.0743     11.7412      0.0524 ) (     193.8359     11.7364      0.0846 )
   19     1     356.9196     18.3143      3.2147         366.7428     18.3143      3.2371
          2      18.5282    336.3417      0.4315          18.5282    346.1686      0.4315
          3       2.5133      0.3103    481.7001           2.5266      0.3103    491.3348
          (     391.6538    156.2477      0.4605 ) (     401.4154    156.0575      0.4599 )
   20     1     356.9196    -18.3143      3.2147         366.7428    -18.3143      3.2371
          2     -18.5282    336.3417     -0.4315         -18.5282    346.1686     -0.4315
          3       2.5133     -0.3103    481.7001           2.5266     -0.3103    491.3348
          (     391.6538    156.2477      0.4605 ) (     401.4154    156.0575      0.4599 )
   21     1     356.9196     18.3143      3.2147         366.7428     18.3143      3.2371
          2      18.5282    336.3417      0.4315          18.5282    346.1686      0.4315
          3       2.5133      0.3103    481.7001           2.5266      0.3103    491.3348
          (     391.6538    156.2477      0.4605 ) (     401.4154    156.0575      0.4599 )
   22     1     356.9196    -18.3143      3.2147         366.7428    -18.3143      3.2371
          2     -18.5282    336.3417     -0.4315         -18.5282    346.1686     -0.4315
          3       2.5133     -0.3103    481.7001           2.5266     -0.3103    491.3348
          (     391.6538    156.2477      0.4605 ) (     401.4154    156.0575      0.4599 )
   23     1     326.1547      0.0000      2.9633         335.9779      0.0000      2.9858
          2       0.0000    367.7144      0.0000           0.0000    377.5414      0.0000
          3       2.1888      0.0000    480.2634           2.2021      0.0000    489.8980
          (     391.3775    154.1947      0.4604 ) (     401.1391    154.0075      0.4597 )
   24     1     326.1547      0.0000      2.9633         335.9779      0.0000      2.9858
          2       0.0000    367.7144      0.0000           0.0000    377.5414      0.0000
          3       2.1888      0.0000    480.2634           2.2021      0.0000    489.8980
          (     391.3775    154.1947      0.4604 ) (     401.1391    154.0075      0.4597 )
   25     1    2985.1623     32.4624     23.7019        2994.9854     32.4624     23.7243
          2      32.2710   3030.1938    -12.5813          32.2710   3040.0208    -12.5813
          3      25.2153    -13.7511   2954.5901          25.2285    -13.7511   2964.2248
          (    2989.9821    114.2904     -0.0010 ) (    2999.7437    114.4252     -0.0012 )
   26     1    2985.1623    -32.4624     23.7019        2994.9854    -32.4624     23.7243
          2     -32.2710   3030.1938     12.5813         -32.2710   3040.0208     12.5813
          3      25.2153     13.7511   2954.5901          25.2285     13.7511   2964.2248
          (    2989.9821    114.2904     -0.0010 ) (    2999.7437    114.4252     -0.0012 )
   27     1    2985.1623     32.4624     23.7019        2994.9854     32.4624     23.7243
          2      32.2710   3030.1938    -12.5813          32.2710   3040.0208    -12.5813
          3      25.2153    -13.7511   2954.5901          25.2285    -13.7511   2964.2248
          (    2989.9821    114.2904     -0.0010 ) (    2999.7437    114.4252     -0.0012 )
   28     1    2985.1623    -32.4624     23.7019        2994.9854    -32.4624     23.7243
          2     -32.2710   3030.1938     12.5813         -32.2710   3040.0208     12.5813
          3      25.2153     13.7511   2954.5901          25.2285     13.7511   2964.2248
          (    2989.9821    114.2904     -0.0010 ) (    2999.7437    114.4252     -0.0012 )
   29     1    3064.0720     78.2514    -43.9501        3073.8951     78.2514    -43.9277
          2      78.2287   2965.6110    -30.2934          78.2287   2975.4379    -30.2934
          3     -48.4599    -33.5940   2953.5649         -48.4466    -33.5940   2963.1996
          (    2994.4159    204.9998      0.8357 ) (    3004.1775    204.9948      0.8368 )
   30     1    3064.0720    -78.2514    -43.9501        3073.8951    -78.2514    -43.9277
          2     -78.2287   2965.6110     30.2934         -78.2287   2975.4379     30.2934
          3     -48.4599     33.5940   2953.5649         -48.4466     33.5940   2963.1996
          (    2994.4159    204.9998      0.8357 ) (    3004.1775    204.9948      0.8368 )
```

The susceptibility's mean is -263.2. For a cell of 441.7 Å³ that is -0.990×10⁻⁶ by volume, so the sample's own field adds −(8π/3) × (-0.990) = 8.29 ppm. Atom 1's tensor without that term has the diagonal 164.95, 142.02, 138.12, whose mean is 148.36. With the term, and averaged over like atoms, O1 has 156.65 ppm. Like atoms differ by at most 0.00 ppm before they are averaged.

| Site | σ₁₁ | σ₂₂ | σ₃₃ | Isotropic |
| --- | --- | --- | --- | --- |
| O1 | 137.2 | 138.7 | 194.1 | 156.7 |
| O2 | 135.0 | 138.7 | 193.8 | 155.8 |
| O3 | 188.0 | 191.8 | 199.2 | 193.0 |
| O4 | 133.6 | 138.7 | 192.0 | 154.8 |
| O5 | 186.7 | 192.0 | 198.4 | 192.4 |
| Si1 | 333.9 | 376.0 | 489.9 | 399.9 |
| Si2 | 334.5 | 376.1 | 488.5 | 399.7 |
| Sr1 | 2941.0 | 2998.3 | 3055.5 | 2998.3 |
| Sr2 | 2928.8 | 2945.5 | 3133.8 | 3002.7 |

The coarser mesh makes the crystal repeat after at least 21.3 Å, with 24 k-points. On it r²SCAN-L's least direct gap is 5.37 eV. The ground state ran out of cycles before it met its tolerance, and is used because its last five changed the energy by at most 1.1 μeV per atom. VASP's susceptibility, in 10⁻⁶ cm³ per mole of cells, and its tensors, in ppm, are:

```
Approximate magnetic susceptibility, vGv (10^-6 cm^3/mole)
     1       -264.958432          0.000000          0.595741
     2          0.000000       -265.265925          0.000000
     3          0.562076          0.000000       -259.495156

CSA tensor (J. Mason, Solid State Nucl. Magn. Reson. 2, 285 (1993))
  for chemical shielding  (including the isotropic core contribution)
  BDIR labels direction of applied magnetic field (i.e. B0)
  For BDIR==1, B0 along x-axis, etc.
  Induced field listed along cartesian directions for each BDIR
 ------------------------------------------------------------------------------------------
                 EXCLUDING G=0 CONTRIBUTION              INCLUDING G=0 CONTRIBUTION
 ------------------------------------------------------------------------------------------
  ion  BDIR            X           Y           Z                X           Y           Z
          (   iso_shield        span        skew ) (   iso_shield        span        skew )
 ------------------------------------------------------------------------------------------
    1     1     165.0323     21.2998    -24.0784         174.7875     21.2998    -24.1199
          2      21.4090    142.0734    -13.5638          21.4090    151.8578    -13.5638
          3     -10.2736     -5.3134    138.1669         -10.3010     -5.3134    147.7611
          (     148.4242     56.9037      0.9456 ) (     158.1355     56.9520      0.9473 )
    2     1     165.0323    -21.2998    -24.0784         174.7875    -21.2998    -24.1199
          2     -21.4090    142.0734     13.5638         -21.4090    151.8578     13.5638
          3     -10.2736      5.3134    138.1669         -10.3010      5.3134    147.7611
          (     148.4242     56.9037      0.9456 ) (     158.1355     56.9520      0.9473 )
    3     1     165.0323     21.2998    -24.0784         174.7875     21.2998    -24.1199
          2      21.4090    142.0734    -13.5638          21.4090    151.8578    -13.5638
          3     -10.2736     -5.3134    138.1669         -10.3010     -5.3134    147.7611
          (     148.4242     56.9037      0.9456 ) (     158.1355     56.9520      0.9473 )
    4     1     165.0323    -21.2998    -24.0784         174.7875    -21.2998    -24.1199
          2     -21.4090    142.0734     13.5638         -21.4090    151.8578     13.5638
          3     -10.2736      5.3134    138.1669         -10.3010      5.3134    147.7611
          (     148.4242     56.9037      0.9456 ) (     158.1355     56.9520      0.9473 )
    5     1     166.7929     20.3413     24.4757         176.5481     20.3413     24.4341
          2      18.9942    140.6419     14.3621          18.9942    150.4263     14.3621
          3      10.3118      6.5433    135.3045          10.2844      6.5433    144.8987
          (     147.5798     58.6593      0.8806 ) (     157.2910     58.7337      0.8764 )
    6     1     166.7929    -20.3413     24.4757         176.5481    -20.3413     24.4341
          2     -18.9942    140.6419    -14.3621         -18.9942    150.4263    -14.3621
          3      10.3118     -6.5433    135.3045          10.2844     -6.5433    144.8987
          (     147.5798     58.6593      0.8806 ) (     157.2910     58.7337      0.8764 )
    7     1     166.7929     20.3413     24.4757         176.5481     20.3413     24.4341
          2      18.9942    140.6419     14.3621          18.9942    150.4263     14.3621
          3      10.3118      6.5433    135.3045          10.2844      6.5433    144.8987
          (     147.5798     58.6593      0.8806 ) (     157.2910     58.7337      0.8764 )
    8     1     166.7929    -20.3413     24.4757         176.5481    -20.3413     24.4341
          2     -18.9942    140.6419    -14.3621         -18.9942    150.4263    -14.3621
          3      10.3118     -6.5433    135.3045          10.2844     -6.5433    144.8987
          (     147.5798     58.6593      0.8806 ) (     157.2910     58.7337      0.8764 )
    9     1     182.4826      4.8936     -0.8416         192.2378      4.8936     -0.8832
          2       4.7342    188.0943     -0.1588           4.7342    197.8787     -0.1588
          3      -0.5706     -0.2401    183.6217          -0.5981     -0.2401    193.2159
          (     184.7329     11.2485      0.2887 ) (     194.4441     11.2760      0.3165 )
   10     1     182.4826     -4.8936     -0.8416         192.2378     -4.8936     -0.8832
          2      -4.7342    188.0943      0.1588          -4.7342    197.8787      0.1588
          3      -0.5706      0.2401    183.6217          -0.5981      0.2401    193.2159
          (     184.7329     11.2485      0.2887 ) (     194.4441     11.2760      0.3165 )
   11     1     182.4826      4.8936     -0.8416         192.2378      4.8936     -0.8832
          2       4.7342    188.0943     -0.1588           4.7342    197.8787     -0.1588
          3      -0.5706     -0.2401    183.6217          -0.5981     -0.2401    193.2159
          (     184.7329     11.2485      0.2887 ) (     194.4441     11.2760      0.3165 )
   12     1     182.4826     -4.8936     -0.8416         192.2378     -4.8936     -0.8832
          2      -4.7342    188.0943      0.1588          -4.7342    197.8787      0.1588
          3      -0.5706      0.2401    183.6217          -0.5981      0.2401    193.2159
          (     184.7329     11.2485      0.2887 ) (     194.4441     11.2760      0.3165 )
   13     1     130.2609     -1.2369      1.5538         140.0160     -1.2369      1.5123
          2       0.1010    176.3823    -27.0537           0.1010    186.1666    -27.0537
          3       0.9762    -11.5399    133.0115           0.9487    -11.5399    142.6057
          (     146.5516     58.2751      0.8292 ) (     156.2628     58.3996      0.8260 )
   14     1     130.2609      1.2369      1.5538         140.0160      1.2369      1.5123
          2      -0.1010    176.3823     27.0537          -0.1010    186.1666     27.0537
          3       0.9762     11.5399    133.0115           0.9487     11.5399    142.6057
          (     146.5516     58.2751      0.8292 ) (     156.2628     58.3996      0.8260 )
   15     1     130.2609     -1.2369      1.5538         140.0160     -1.2369      1.5123
          2       0.1010    176.3823    -27.0537           0.1010    186.1666    -27.0537
          3       0.9762    -11.5399    133.0115           0.9487    -11.5399    142.6057
          (     146.5516     58.2751      0.8292 ) (     156.2628     58.3996      0.8260 )
   16     1     130.2609      1.2369      1.5538         140.0160      1.2369      1.5123
          2      -0.1010    176.3823     27.0537          -0.1010    186.1666     27.0537
          3       0.9762     11.5399    133.0115           0.9487     11.5399    142.6057
          (     146.5516     58.2751      0.8292 ) (     156.2628     58.3996      0.8260 )
   17     1     190.0553      0.0000     -0.2748         199.8105      0.0000     -0.3164
          2      -0.0000    178.3050     -0.0000          -0.0000    188.0894     -0.0000
          3      -0.0368     -0.0000    183.8892          -0.0643     -0.0000    193.4834
          (     184.0832     11.7543      0.0505 ) (     193.7944     11.7269      0.0810 )
   18     1     190.0553      0.0000     -0.2748         199.8105      0.0000     -0.3164
          2      -0.0000    178.3050     -0.0000          -0.0000    188.0894     -0.0000
          3      -0.0368     -0.0000    183.8892          -0.0643     -0.0000    193.4834
          (     184.0832     11.7543      0.0505 ) (     193.7944     11.7269      0.0810 )
   19     1     356.7732     18.2425      3.2245         366.5284     18.2425      3.1830
          2      18.4774    336.2961      0.4373          18.4774    346.0805      0.4373
          3       2.5176      0.3073    481.4554           2.4902      0.3073    491.0496
          (     391.5082    156.0213      0.4617 ) (     401.2195    155.8368      0.4613 )
   20     1     356.7732    -18.2425      3.2245         366.5284    -18.2425      3.1830
          2     -18.4774    336.2961     -0.4373         -18.4774    346.0805     -0.4373
          3       2.5176     -0.3073    481.4554           2.4902     -0.3073    491.0496
          (     391.5082    156.0213      0.4617 ) (     401.2195    155.8368      0.4613 )
   21     1     356.7732     18.2425      3.2245         366.5284     18.2425      3.1830
          2      18.4774    336.2961      0.4373          18.4774    346.0805      0.4373
          3       2.5176      0.3073    481.4554           2.4902      0.3073    491.0496
          (     391.5082    156.0213      0.4617 ) (     401.2195    155.8368      0.4613 )
   22     1     356.7732    -18.2425      3.2245         366.5284    -18.2425      3.1830
          2     -18.4774    336.2961     -0.4373         -18.4774    346.0805     -0.4373
          3       2.5176     -0.3073    481.4554           2.4902     -0.3073    491.0496
          (     391.5082    156.0213      0.4617 ) (     401.2195    155.8368      0.4613 )
   23     1     326.2896      0.0000      2.9638         336.0447      0.0000      2.9222
          2       0.0000    367.6638     -0.0000           0.0000    377.4482     -0.0000
          3       2.1779     -0.0000    480.0827           2.1505     -0.0000    489.6769
          (     391.3453    153.8790      0.4617 ) (     401.0566    153.7159      0.4608 )
   24     1     326.2896      0.0000      2.9638         336.0447      0.0000      2.9222
          2       0.0000    367.6638     -0.0000           0.0000    377.4482     -0.0000
          3       2.1779     -0.0000    480.0827           2.1505     -0.0000    489.6769
          (     391.3453    153.8790      0.4617 ) (     401.0566    153.7159      0.4608 )
   25     1    2985.2009     32.4502     23.6895        2994.9560     32.4502     23.6479
          2      32.2637   3030.1921    -12.5607          32.2637   3039.9765    -12.5607
          3      25.2356    -13.7519   2954.7725          25.2081    -13.7519   2964.3667
          (    2990.0551    114.1609     -0.0015 ) (    2999.7664    114.2516     -0.0004 )
   26     1    2985.2009    -32.4502     23.6895        2994.9560    -32.4502     23.6479
          2     -32.2637   3030.1921     12.5607         -32.2637   3039.9765     12.5607
          3      25.2356     13.7519   2954.7725          25.2081     13.7519   2964.3667
          (    2990.0551    114.1609     -0.0015 ) (    2999.7664    114.2516     -0.0004 )
   27     1    2985.2009     32.4502     23.6895        2994.9560     32.4502     23.6479
          2      32.2637   3030.1921    -12.5607          32.2637   3039.9765    -12.5607
          3      25.2356    -13.7519   2954.7725          25.2081    -13.7519   2964.3667
          (    2990.0551    114.1609     -0.0015 ) (    2999.7664    114.2516     -0.0004 )
   28     1    2985.2009    -32.4502     23.6895        2994.9560    -32.4502     23.6479
          2     -32.2637   3030.1921     12.5607         -32.2637   3039.9765     12.5607
          3      25.2356     13.7519   2954.7725          25.2081     13.7519   2964.3667
          (    2990.0551    114.1609     -0.0015 ) (    2999.7664    114.2516     -0.0004 )
   29     1    3064.0915     78.2207    -43.9823        3073.8467     78.2207    -44.0239
          2      78.1902   2965.7374    -30.3473          78.1902   2975.5218    -30.3473
          3     -48.4852    -33.5708   2953.7419         -48.5127    -33.5708   2963.3361
          (    2994.5236    204.9127      0.8357 ) (    3004.2348    204.9078      0.8373 )
   30     1    3064.0915    -78.2207    -43.9823        3073.8467    -78.2207    -44.0239
          2     -78.1902   2965.7374     30.3473         -78.1902   2975.5218     30.3473
          3     -48.4852     33.5708   2953.7419         -48.5127     33.5708   2963.3361
          (    2994.5236    204.9127      0.8357 ) (    3004.2348    204.9078      0.8373 )
```

The susceptibility's mean is -263.2. For a cell of 441.7 Å³ that is -0.990×10⁻⁶ by volume, so the sample's own field adds −(8π/3) × (-0.990) = 8.29 ppm. Atom 1's tensor without that term has the diagonal 165.03, 142.07, 138.17, whose mean is 148.42. With the term, and averaged over like atoms, O1 has 156.72 ppm. Like atoms differ by at most 0.00 ppm before they are averaged.

| Site | σ₁₁ | σ₂₂ | σ₃₃ | Isotropic |
| --- | --- | --- | --- | --- |
| O1 | 137.2 | 138.7 | 194.2 | 156.7 |
| O2 | 135.1 | 138.7 | 193.8 | 155.9 |
| O3 | 188.0 | 191.8 | 199.3 | 193.0 |
| O4 | 133.7 | 138.8 | 192.1 | 154.8 |
| O5 | 186.7 | 192.1 | 198.4 | 192.4 |
| Si1 | 333.9 | 375.8 | 489.7 | 399.8 |
| Si2 | 334.6 | 376.0 | 488.3 | 399.6 |
| Sr1 | 2941.2 | 2998.4 | 3055.5 | 2998.3 |
| Sr2 | 2928.9 | 2945.6 | 3133.9 | 3002.8 |

| Site | Atoms | Isotropic shielding (ppm) | Span (ppm) | Skew |
| --- | --- | --- | --- | --- |
| O1 | 4 | 156.7 ± 0.1 | 56.9 ± <0.1 | +0.95 |
| O2 | 4 | 155.8 ± <0.1 | 58.8 ± <0.1 | +0.88 |
| O3 | 4 | 193.0 ± <0.1 | 11.3 ± <0.1 | +0.32 |
| O4 | 4 | 154.8 ± 0.1 | 58.4 ± <0.1 | +0.83 |
| O5 | 2 | 192.4 ± <0.1 | 11.7 ± <0.1 | +0.09 |
| Si1 | 4 | 399.9 ± 0.1 | 156.1 ± 0.2 | +0.46 |
| Si2 | 2 | 399.7 ± <0.1 | 154.0 ± 0.3 | +0.46 |
| Sr1 | 4 | 2998.3 ± 0.1 | 114.4 ± 0.2 | +0.00 |
| Sr2 | 2 | 3002.7 ± 0.1 | 205.0 ± 0.1 | +0.84 |

### SiO2, a competing phase

Within 0.02 Å its space group is P3221, and its cell of 9 atoms has these vectors in Å, which fix x, y and z: a₁ = (4.8644, 0.0000, 0.0000); a₂ = (-2.4322, 4.2127, 0.0000); a₃ = (0.0000, 0.0000, 5.3741). Each atom's number in VASP's tables for this cell (a supercell has its own), its site and its fractional coordinates are:

```
  1 O1    0.13230 0.72212 0.55595
  2 O1    0.58982 0.86770 0.88929
  3 O1    0.27788 0.41018 0.22262
  4 O1    0.41018 0.27788 0.77738
  5 O1    0.86770 0.58982 0.11071
  6 O1    0.72212 0.13230 0.44405
  7 Si1   0.00000 0.46366 0.33333
  8 Si1   0.53634 0.53634 0.00000
  9 Si1   0.46366 0.00000 0.66667
```

| Site | Atoms in the cell | Neighbours (within 1.2 times either atom's nearest, as they are or scaled by covalent radii, with no atom but hydrogen between; a cation among anions lists only those) |
| --- | --- | --- |
| O1 | 6 | 2 Si at 1.61–1.62 Å |
| Si1 | 3 | 4 O at 1.61–1.62 Å |

The main mesh makes the crystal repeat after at least 26.9 Å, with 180 k-points. On it r²SCAN-L's least direct gap is 6.64 eV. VASP's susceptibility, in 10⁻⁶ cm³ per mole of cells, and its tensors, in ppm, are:

```
Approximate magnetic susceptibility, vGv (10^-6 cm^3/mole)
     1        -61.782966          0.000000          0.000000
     2          0.000000        -61.777052          0.004785
     3          0.000000          0.023775        -62.222330

CSA tensor (J. Mason, Solid State Nucl. Magn. Reson. 2, 285 (1993))
  for chemical shielding  (including the isotropic core contribution)
  BDIR labels direction of applied magnetic field (i.e. B0)
  For BDIR==1, B0 along x-axis, etc.
  Induced field listed along cartesian directions for each BDIR
 ------------------------------------------------------------------------------------------
                 EXCLUDING G=0 CONTRIBUTION              INCLUDING G=0 CONTRIBUTION
 ------------------------------------------------------------------------------------------
  ion  BDIR            X           Y           Z                X           Y           Z
          (   iso_shield        span        skew ) (   iso_shield        span        skew )
 ------------------------------------------------------------------------------------------
    1     1     207.9060     18.7921     11.9372         215.9090     18.7921     11.9372
          2      19.7804    233.3168     27.9630          19.7804    241.3177     27.9682
          3      10.6234     28.4586    223.2433          10.6234     28.4512    231.3033
          (     221.4887     69.3630      0.7990 ) (     229.5100     69.3725      0.7984 )
    2     1     210.2644    -21.1452     18.2562         218.2674    -21.1452     18.2562
          2     -20.1666    230.9267    -24.3212         -20.1666    238.9275    -24.3160
          3      19.3448    -23.4267    223.2496          19.3448    -23.4341    231.3096
          (     221.4802     69.3708      0.7991 ) (     229.5015     69.3818      0.7986 )
    3     1     243.6879      0.8826    -30.1834         251.6909      0.8826    -30.1834
          2       1.8692    197.5878     -3.6521           1.8692    205.5886     -3.6468
          3     -29.9462     -5.0300    223.2622         -29.9462     -5.0374    231.3222
          (     221.5126     69.3459      0.7993 ) (     229.5339     69.3596      0.7986 )
    4     1     207.9060    -18.7921    -11.9372         215.9090    -18.7921    -11.9372
          2     -19.7804    233.3168     27.9630         -19.7804    241.3177     27.9682
          3     -10.6234     28.4586    223.2433         -10.6234     28.4512    231.3033
          (     221.4887     69.3630      0.7990 ) (     229.5100     69.3725      0.7984 )
    5     1     243.6879     -0.8826     30.1834         251.6909     -0.8826     30.1834
          2      -1.8692    197.5878     -3.6521          -1.8692    205.5886     -3.6468
          3      29.9462     -5.0300    223.2622          29.9462     -5.0374    231.3222
          (     221.5126     69.3459      0.7993 ) (     229.5339     69.3596      0.7986 )
    6     1     210.2644     21.1452    -18.2562         218.2674     21.1452    -18.2562
          2      20.1666    230.9267    -24.3212          20.1666    238.9275    -24.3160
          3     -19.3448    -23.4267    223.2496         -19.3448    -23.4341    231.3096
          (     221.4802     69.3708      0.7991 ) (     229.5015     69.3818      0.7986 )
    7     1     413.8597      0.9187      6.4621         421.8627      0.9187      6.4621
          2       0.9067    413.0088      3.7519           0.9067    421.0096      3.7572
          3     -12.0273     -6.9243    409.0578         -12.0273     -6.9317    417.1178
          (     411.9754      8.3672     -0.1631 ) (     419.9967      8.3310     -0.1566 )
    8     1     413.8597     -0.9187     -6.4621         421.8627     -0.9187     -6.4621
          2      -0.9067    413.0088      3.7519          -0.9067    421.0096      3.7572
          3      12.0273     -6.9243    409.0578          12.0273     -6.9317    417.1178
          (     411.9754      8.3672     -0.1631 ) (     419.9967      8.3310     -0.1566 )
    9     1     412.1237      0.0000      0.0000         420.1267      0.0000      0.0000
          2       0.0000    414.3972     -7.4435           0.0000    422.3981     -7.4382
          3       0.0000     13.9263    408.8675           0.0000     13.9190    416.9275
          (     411.7961      8.5209     -0.1153 ) (     419.8174      8.4810     -0.1094 )
```

The susceptibility's mean is -61.9. For a cell of 110.1 Å³ that is -0.934×10⁻⁶ by volume, so the sample's own field adds −(8π/3) × (-0.934) = 7.82 ppm. Atom 1's tensor without that term has the diagonal 207.91, 233.32, 223.24, whose mean is 221.49. With the term, and averaged over like atoms, O1 has 229.32 ppm. Like atoms differ by at most 0.18 ppm before they are averaged.

| Site | σ₁₁ | σ₂₂ | σ₃₃ | Isotropic |
| --- | --- | --- | --- | --- |
| O1 | 203.9 | 210.9 | 273.2 | 229.3 |
| Si1 | 415.4 | 420.1 | 423.7 | 419.7 |

The coarser mesh makes the crystal repeat after at least 19.5 Å, with 64 k-points. On it r²SCAN-L's least direct gap is 6.78 eV. VASP's susceptibility, in 10⁻⁶ cm³ per mole of cells, and its tensors, in ppm, are:

```
Approximate magnetic susceptibility, vGv (10^-6 cm^3/mole)
     1        -61.873882          0.000000          0.000000
     2          0.000000        -61.923585         -0.001825
     3          0.000000          0.009462        -62.363170

CSA tensor (J. Mason, Solid State Nucl. Magn. Reson. 2, 285 (1993))
  for chemical shielding  (including the isotropic core contribution)
  BDIR labels direction of applied magnetic field (i.e. B0)
  For BDIR==1, B0 along x-axis, etc.
  Induced field listed along cartesian directions for each BDIR
 ------------------------------------------------------------------------------------------
                 EXCLUDING G=0 CONTRIBUTION              INCLUDING G=0 CONTRIBUTION
 ------------------------------------------------------------------------------------------
  ion  BDIR            X           Y           Z                X           Y           Z
          (   iso_shield        span        skew ) (   iso_shield        span        skew )
 ------------------------------------------------------------------------------------------
    1     1     207.9421     18.7826     11.9429         215.9727     18.7826     11.9429
          2      19.7717    233.3088     27.9530          19.7717    241.3490     27.9629
          3      10.6302     28.4485    223.2787          10.6302     28.4432    231.3666
          (     221.5098     69.3309      0.7991 ) (     229.5628     69.3463      0.7986 )
    2     1     210.3133    -21.1518     18.2494         218.3439    -21.1518     18.2494
          2     -20.1634    230.9065    -24.3444         -20.1634    238.9468    -24.3345
          3      19.3487    -23.4640    223.2918          19.3487    -23.4694    231.3797
          (     221.5039     69.3607      0.8010 ) (     229.5568     69.3744      0.8003 )
    3     1     243.7184      0.8962    -30.1950         251.7490      0.8962    -30.1950
          2       1.8773    197.5683     -3.6578           1.8773    205.6085     -3.6479
          3     -29.9528     -5.0420    223.2895         -29.9528     -5.0473    231.3774
          (     221.5254     69.3991      0.7987 ) (     229.5783     69.4009      0.7983 )
    4     1     207.9421    -18.7826    -11.9429         215.9727    -18.7826    -11.9429
          2     -19.7717    233.3088     27.9530         -19.7717    241.3490     27.9629
          3     -10.6302     28.4485    223.2787         -10.6302     28.4432    231.3666
          (     221.5098     69.3309      0.7991 ) (     229.5628     69.3463      0.7986 )
    5     1     243.7184     -0.8962     30.1950         251.7490     -0.8962     30.1950
          2      -1.8773    197.5683     -3.6578          -1.8773    205.6085     -3.6479
          3      29.9528     -5.0420    223.2895          29.9528     -5.0473    231.3774
          (     221.5254     69.3991      0.7987 ) (     229.5783     69.4009      0.7983 )
    6     1     210.3133     21.1518    -18.2494         218.3439     21.1518    -18.2494
          2      20.1634    230.9065    -24.3444          20.1634    238.9468    -24.3345
          3     -19.3487    -23.4640    223.2918         -19.3487    -23.4694    231.3797
          (     221.5039     69.3607      0.8010 ) (     229.5568     69.3744      0.8003 )
    7     1     413.7840      0.9093      6.4602         421.8146      0.9093      6.4602
          2       0.9450    412.8543      3.7360           0.9450    420.8946      3.7459
          3     -12.0499     -6.9384    408.8558         -12.0499     -6.9437    416.9437
          (     411.8314      8.4706     -0.1601 ) (     419.8843      8.4334     -0.1554 )
    8     1     413.7840     -0.9093     -6.4602         421.8146     -0.9093     -6.4602
          2      -0.9450    412.8543      3.7360          -0.9450    420.8946      3.7459
          3      12.0499     -6.9384    408.8558          12.0499     -6.9437    416.9437
          (     411.8314      8.4706     -0.1601 ) (     419.8843      8.4334     -0.1554 )
    9     1     411.9606      0.0000      0.0000         419.9913      0.0000      0.0000
          2       0.0000    414.2969     -7.4533           0.0000    422.3372     -7.4434
          3       0.0000     13.9284    408.6932           0.0000     13.9231    416.7812
          (     411.6502      8.5632     -0.1087 ) (     419.7032      8.5355     -0.1013 )
```

The susceptibility's mean is -62.1. For a cell of 110.1 Å³ that is -0.936×10⁻⁶ by volume, so the sample's own field adds −(8π/3) × (-0.936) = 7.84 ppm. Atom 1's tensor without that term has the diagonal 207.94, 233.31, 223.28, whose mean is 221.51. With the term, and averaged over like atoms, O1 has 229.35 ppm. Like atoms differ by at most 0.18 ppm before they are averaged.

| Site | σ₁₁ | σ₂₂ | σ₃₃ | Isotropic |
| --- | --- | --- | --- | --- |
| O1 | 203.9 | 210.9 | 273.3 | 229.4 |
| Si1 | 415.2 | 420.0 | 423.6 | 419.6 |

| Site | Atoms | Isotropic shielding (ppm) | Span (ppm) | Skew |
| --- | --- | --- | --- | --- |
| O1 | 6 | 229.3 ± <0.1 | 69.4 ± <0.1 | +0.80 |
| Si1 | 3 | 419.7 ± 0.1 | 8.4 ± 0.1 | -0.14 |

### CdSiO3, a competing phase

Within 0.02 Å its space group is P21/c, and its cell of 60 atoms has these vectors in Å, which fix x, y and z: a₁ = (6.9464, 0.0000, 0.0000); a₂ = (0.0000, 7.2648, 0.0000); a₃ = (-1.2054, 0.0000, 14.9596). Each atom's number in VASP's tables for this cell (a supercell has its own), its site and its fractional coordinates are:

```
  1 O1    0.69639 0.37518 0.09820
  2 O1    0.30361 0.87518 0.40180
  3 O2    0.41699 0.55442 0.36526
  4 O2    0.58301 0.44558 0.63474
  5 O2    0.58301 0.05442 0.13474
  6 O1    0.30361 0.62482 0.90180
  7 O3    0.22549 0.61862 0.51388
  8 O4    0.95646 0.12470 0.15380
  9 O4    0.04354 0.87531 0.84620
 10 O3    0.77451 0.11862 0.98612
 11 O5    0.95738 0.87325 0.65213
 12 O6    0.31512 0.87369 0.20560
 13 O7    0.41649 0.19750 0.36641
 14 O8    0.69410 0.87490 0.28720
 15 O7    0.41649 0.30251 0.86641
 16 O8    0.30590 0.12511 0.71280
 17 O6    0.68488 0.12631 0.79440
 18 O4    0.95646 0.37531 0.65380
 19 O7    0.58351 0.69750 0.13359
 20 O1    0.69639 0.12482 0.59820
 21 O4    0.04354 0.62470 0.34620
 22 O6    0.68488 0.37369 0.29440
 23 O8    0.30590 0.37490 0.21280
 24 O3    0.77451 0.38138 0.48612
 25 O5    0.95738 0.62675 0.15213
 26 O8    0.69410 0.62511 0.78720
 27 O6    0.31512 0.62631 0.70560
 28 O7    0.58351 0.80251 0.63359
 29 O5    0.04262 0.12675 0.34787
 30 O9    0.77336 0.87062 0.48531
 31 O2    0.41699 0.94558 0.86526
 32 O3    0.22549 0.88138 0.01388
 33 O9    0.77336 0.62939 0.98531
 34 O9    0.22664 0.12939 0.51469
 35 O5    0.04262 0.37325 0.84787
 36 O9    0.22664 0.37062 0.01469
 37 Si1   0.23976 0.41185 0.91037
 38 Si2   0.23959 0.83864 0.91033
 39 Si3   0.54484 0.87554 0.19935
 40 Si1   0.76024 0.58815 0.08963
 41 Si2   0.76041 0.33864 0.58967
 42 Si3   0.54484 0.62446 0.69935
 43 Si1   0.76024 0.91185 0.58963
 44 Si2   0.23959 0.66136 0.41033
 45 Si1   0.23976 0.08815 0.41037
 46 Si3   0.45516 0.37554 0.30065
 47 Si3   0.45516 0.12446 0.80065
 48 Si2   0.76041 0.16136 0.08967
 49 Cd1   0.00999 0.62460 0.74810
 50 Cd2   0.25098 0.37117 0.60010
 51 Cd3   0.74678 0.37975 0.89863
 52 Cd1   0.99001 0.12460 0.75190
 53 Cd3   0.25322 0.62026 0.10137
 54 Cd2   0.74902 0.87117 0.89990
 55 Cd3   0.25322 0.87975 0.60137
 56 Cd3   0.74678 0.12026 0.39863
 57 Cd1   0.99001 0.37540 0.25190
 58 Cd2   0.25098 0.12883 0.10010
 59 Cd2   0.74902 0.62883 0.39990
 60 Cd1   0.00999 0.87540 0.24810
```

| Site | Atoms in the cell | Neighbours (within 1.2 times either atom's nearest, as they are or scaled by covalent radii, with no atom but hydrogen between; a cation among anions lists only those) |
| --- | --- | --- |
| O1 | 4 | 2 Si at 1.62–1.62 Å |
| O2 | 4 | 2 Si at 1.65–1.66 Å; 1 Cd at 2.39 Å |
| O3 | 4 | 1 Si at 1.60 Å; 2 Cd at 2.21–2.31 Å |
| O4 | 4 | 1 Si at 1.63 Å; 3 Cd at 2.26–2.34 Å |
| O5 | 4 | 1 Si at 1.62 Å; 3 Cd at 2.25–2.36 Å |
| O6 | 4 | 1 Si at 1.61 Å; 3 Cd at 2.26–2.46 Å |
| O7 | 4 | 2 Si at 1.64–1.66 Å; 1 Cd at 2.37 Å |
| O8 | 4 | 1 Si at 1.61 Å; 3 Cd at 2.32–2.47 Å |
| O9 | 4 | 1 Si at 1.60 Å; 2 Cd at 2.17–2.23 Å |
| Si1 | 4 | 4 O at 1.60–1.64 Å |
| Si2 | 4 | 4 O at 1.60–1.65 Å |
| Si3 | 4 | 4 O at 1.61–1.66 Å |
| Cd1 | 4 | 6 O at 2.26–2.36 Å |
| Cd2 | 4 | 6 O at 2.17–2.47 Å |
| Cd3 | 4 | 6 O at 2.23–2.45 Å |

The main mesh makes the crystal repeat after at least 13.9 Å, with 4 k-points. On it r²SCAN-L's least direct gap is 4.10 eV. VASP's susceptibility, in 10⁻⁶ cm³ per mole of cells, and its tensors, in ppm, are:

```
Approximate magnetic susceptibility, vGv (10^-6 cm^3/mole)
     1       -484.919320          0.000000          2.341457
     2          0.000000       -484.639376          0.000000
     3         -0.365920          0.000000       -480.753978

CSA tensor (J. Mason, Solid State Nucl. Magn. Reson. 2, 285 (1993))
  for chemical shielding  (including the isotropic core contribution)
  BDIR labels direction of applied magnetic field (i.e. B0)
  For BDIR==1, B0 along x-axis, etc.
  Induced field listed along cartesian directions for each BDIR
 ------------------------------------------------------------------------------------------
                 EXCLUDING G=0 CONTRIBUTION              INCLUDING G=0 CONTRIBUTION
 ------------------------------------------------------------------------------------------
  ion  BDIR            X           Y           Z                X           Y           Z
          (   iso_shield        span        skew ) (   iso_shield        span        skew )
 ------------------------------------------------------------------------------------------
    1     1     177.2482      1.3322      1.9159         188.2921      1.3322      1.8673
          2       0.2047    224.5937     -0.2353           0.2047    235.7850     -0.2353
          3       1.5037     -0.3847    185.0738           1.5302     -0.3847    196.0429
          (     195.6386     47.7312      0.6416 ) (     206.7067     47.8772      0.6459 )
    2     1     177.2482     -1.3322      1.9159         188.2921     -1.3322      1.8673
          2      -0.2047    224.5937      0.2353          -0.2047    235.7850      0.2353
          3       1.5037      0.3847    185.0738           1.5302      0.3847    196.0429
          (     195.6386     47.7312      0.6416 ) (     206.7067     47.8772      0.6459 )
    3     1     210.8575    -17.2793    -11.3440         221.9015    -17.2793    -11.3925
          2     -18.8357    197.7290     28.3865         -18.8357    208.9204     28.3865
          3      -4.8209     18.9144    176.1379          -4.7943     18.9144    187.1069
          (     194.9081     70.8111      0.1040 ) (     205.9762     70.8678      0.1040 )
    4     1     210.8575    -17.2793    -11.3440         221.9015    -17.2793    -11.3925
          2     -18.8357    197.7290     28.3865         -18.8357    208.9204     28.3865
          3      -4.8209     18.9144    176.1379          -4.7943     18.9144    187.1069
          (     194.9081     70.8111      0.1040 ) (     205.9762     70.8678      0.1040 )
    5     1     210.8575     17.2793    -11.3440         221.9015     17.2793    -11.3925
          2      18.8357    197.7290    -28.3865          18.8357    208.9204    -28.3865
          3      -4.8209    -18.9144    176.1379          -4.7943    -18.9144    187.1069
          (     194.9081     70.8111      0.1040 ) (     205.9762     70.8678      0.1040 )
    6     1     177.2482      1.3322      1.9159         188.2921      1.3322      1.8673
          2       0.2047    224.5937     -0.2353           0.2047    235.7850     -0.2353
          3       1.5037     -0.3847    185.0738           1.5302     -0.3847    196.0429
          (     195.6386     47.7312      0.6416 ) (     206.7067     47.8772      0.6459 )
    7     1     199.2984      4.4058     -8.1233         210.3423      4.4058     -8.1719
          2       3.0568    222.0300    -11.3285           3.0568    233.2214    -11.3285
          3      -5.9590    -12.6215    271.1184          -5.9325    -12.6215    282.0874
          (     230.8156     76.3583      0.4460 ) (     241.8837     76.2980      0.4421 )
    8     1     229.0901     -5.8498     23.4400         240.1341     -5.8498     23.3914
          2     -11.8675    212.3264      0.5816         -11.8675    223.5178      0.5816
          3      23.8219     -2.5749    223.8339          23.8485     -2.5749    234.8029
          (     221.7501     51.3398      0.4887 ) (     232.8183     51.2984      0.4845 )
    9     1     229.0901     -5.8498     23.4400         240.1341     -5.8498     23.3914
          2     -11.8675    212.3264      0.5816         -11.8675    223.5178      0.5816
          3      23.8219     -2.5749    223.8339          23.8485     -2.5749    234.8029
          (     221.7501     51.3398      0.4887 ) (     232.8183     51.2984      0.4845 )
   10     1     199.2984     -4.4058     -8.1233         210.3423     -4.4058     -8.1719
          2      -3.0568    222.0300     11.3285          -3.0568    233.2214     11.3285
          3      -5.9590     12.6215    271.1184          -5.9325     12.6215    282.0874
          (     230.8156     76.3583      0.4460 ) (     241.8837     76.2980      0.4421 )
   11     1     229.3045     -6.2444     22.2646         240.3484     -6.2444     22.2160
          2     -13.0464    212.8135     -0.3046         -13.0464    224.0049     -0.3046
          3      22.2760     -2.8864    222.9109          22.3025     -2.8864    233.8799
          (     221.6763     49.4094      0.4975 ) (     232.7444     49.3691      0.4935 )
   12     1     244.2656     -0.4477     -2.5675         255.3096     -0.4477     -2.6161
          2       0.4236    186.6843      0.8949           0.4236    197.8756      0.8949
          3       0.3149      1.0124    192.6498           0.3415      1.0124    203.6188
          (     207.8666     57.7552      0.7839 ) (     218.9347     57.6137      0.7908 )
   13     1     213.0182     18.7299    -11.7458         224.0622     18.7299    -11.7944
          2      19.2780    199.3301    -29.2753          19.2780    210.5214    -29.2753
          3      -4.9975    -19.5326    176.0382          -4.9709    -19.5326    187.0072
          (     196.1288     74.0545      0.1080 ) (     207.1970     74.1133      0.1079 )
   14     1     208.3708     -0.9096     17.6796         219.4148     -0.9096     17.6310
          2      -1.0319    211.5272     -0.5096          -1.0319    222.7185     -0.5096
          3      22.7398      0.1627    239.7955          22.7664      0.1627    250.7645
          (     219.8978     51.2554      0.4876 ) (     230.9659     51.1915      0.4811 )
   15     1     213.0182    -18.7299    -11.7458         224.0622    -18.7299    -11.7944
          2     -19.2780    199.3301     29.2753         -19.2780    210.5214     29.2753
          3      -4.9975     19.5326    176.0382          -4.9709     19.5326    187.0072
          (     196.1288     74.0545      0.1080 ) (     207.1970     74.1133      0.1079 )
   16     1     208.3708     -0.9096     17.6796         219.4148     -0.9096     17.6310
          2      -1.0319    211.5272     -0.5096          -1.0319    222.7185     -0.5096
          3      22.7398      0.1627    239.7955          22.7664      0.1627    250.7645
          (     219.8978     51.2554      0.4876 ) (     230.9659     51.1915      0.4811 )
   17     1     244.2656     -0.4477     -2.5675         255.3096     -0.4477     -2.6161
          2       0.4236    186.6843      0.8949           0.4236    197.8756      0.8949
          3       0.3149      1.0124    192.6498           0.3415      1.0124    203.6188
          (     207.8666     57.7552      0.7839 ) (     218.9347     57.6137      0.7908 )
   18     1     229.0901      5.8498     23.4400         240.1341      5.8498     23.3914
          2      11.8675    212.3264     -0.5816          11.8675    223.5178     -0.5816
          3      23.8219      2.5749    223.8339          23.8485      2.5749    234.8029
          (     221.7501     51.3398      0.4887 ) (     232.8183     51.2984      0.4845 )
   19     1     213.0182    -18.7299    -11.7458         224.0622    -18.7299    -11.7944
          2     -19.2780    199.3301     29.2753         -19.2780    210.5214     29.2753
          3      -4.9975     19.5326    176.0382          -4.9709     19.5326    187.0072
          (     196.1288     74.0545      0.1080 ) (     207.1970     74.1133      0.1079 )
   20     1     177.2482     -1.3322      1.9159         188.2921     -1.3322      1.8673
          2      -0.2047    224.5937      0.2353          -0.2047    235.7850      0.2353
          3       1.5037      0.3847    185.0738           1.5302      0.3847    196.0429
          (     195.6386     47.7312      0.6416 ) (     206.7067     47.8772      0.6459 )
   21     1     229.0901      5.8498     23.4400         240.1341      5.8498     23.3914
          2      11.8675    212.3264     -0.5816          11.8675    223.5178     -0.5816
          3      23.8219      2.5749    223.8339          23.8485      2.5749    234.8029
          (     221.7501     51.3398      0.4887 ) (     232.8183     51.2984      0.4845 )
   22     1     244.2656      0.4477     -2.5675         255.3096      0.4477     -2.6161
          2      -0.4236    186.6843     -0.8949          -0.4236    197.8756     -0.8949
          3       0.3149     -1.0124    192.6498           0.3415     -1.0124    203.6188
          (     207.8666     57.7552      0.7839 ) (     218.9347     57.6137      0.7908 )
   23     1     208.3708      0.9096     17.6796         219.4148      0.9096     17.6310
          2       1.0319    211.5272      0.5096           1.0319    222.7185      0.5096
          3      22.7398     -0.1627    239.7955          22.7664     -0.1627    250.7645
          (     219.8978     51.2554      0.4876 ) (     230.9659     51.1915      0.4811 )
   24     1     199.2984      4.4058     -8.1233         210.3423      4.4058     -8.1719
          2       3.0568    222.0300    -11.3285           3.0568    233.2214    -11.3285
          3      -5.9590    -12.6215    271.1184          -5.9325    -12.6215    282.0874
          (     230.8156     76.3583      0.4460 ) (     241.8837     76.2980      0.4421 )
   25     1     229.3045      6.2444     22.2646         240.3484      6.2444     22.2160
          2      13.0464    212.8135      0.3046          13.0464    224.0049      0.3046
          3      22.2760      2.8864    222.9109          22.3025      2.8864    233.8799
          (     221.6763     49.4094      0.4975 ) (     232.7444     49.3691      0.4935 )
   26     1     208.3708      0.9096     17.6796         219.4148      0.9096     17.6310
          2       1.0319    211.5272      0.5096           1.0319    222.7185      0.5096
          3      22.7398     -0.1627    239.7955          22.7664     -0.1627    250.7645
          (     219.8978     51.2554      0.4876 ) (     230.9659     51.1915      0.4811 )
   27     1     244.2656      0.4477     -2.5675         255.3096      0.4477     -2.6161
          2      -0.4236    186.6843     -0.8949          -0.4236    197.8756     -0.8949
          3       0.3149     -1.0124    192.6498           0.3415     -1.0124    203.6188
          (     207.8666     57.7552      0.7839 ) (     218.9347     57.6137      0.7908 )
   28     1     213.0182     18.7299    -11.7458         224.0622     18.7299    -11.7944
          2      19.2780    199.3301    -29.2753          19.2780    210.5214    -29.2753
          3      -4.9975    -19.5326    176.0382          -4.9709    -19.5326    187.0072
          (     196.1288     74.0545      0.1080 ) (     207.1970     74.1133      0.1079 )
   29     1     229.3045     -6.2444     22.2646         240.3484     -6.2444     22.2160
          2     -13.0464    212.8135     -0.3046         -13.0464    224.0049     -0.3046
          3      22.2760     -2.8864    222.9109          22.3025     -2.8864    233.8799
          (     221.6763     49.4094      0.4975 ) (     232.7444     49.3691      0.4935 )
   30     1     219.5770     -5.3064    -12.5373         230.6210     -5.3064    -12.5859
          2      -3.2161    236.5803     13.5681          -3.2161    247.7716     13.5681
          3      -9.6365     14.0868    297.8779          -9.6100     14.0868    308.8470
          (     251.3451     84.8051      0.6202 ) (     262.4132     84.7452      0.6168 )
   31     1     210.8575     17.2793    -11.3440         221.9015     17.2793    -11.3925
          2      18.8357    197.7290    -28.3865          18.8357    208.9204    -28.3865
          3      -4.8209    -18.9144    176.1379          -4.7943    -18.9144    187.1069
          (     194.9081     70.8111      0.1040 ) (     205.9762     70.8678      0.1040 )
   32     1     199.2984     -4.4058     -8.1233         210.3423     -4.4058     -8.1719
          2      -3.0568    222.0300     11.3285          -3.0568    233.2214     11.3285
          3      -5.9590     12.6215    271.1184          -5.9325     12.6215    282.0874
          (     230.8156     76.3583      0.4460 ) (     241.8837     76.2980      0.4421 )
   33     1     219.5770      5.3064    -12.5373         230.6210      5.3064    -12.5859
          2       3.2161    236.5803    -13.5681           3.2161    247.7716    -13.5681
          3      -9.6365    -14.0868    297.8779          -9.6100    -14.0868    308.8470
          (     251.3451     84.8051      0.6202 ) (     262.4132     84.7452      0.6168 )
   34     1     219.5770     -5.3064    -12.5373         230.6210     -5.3064    -12.5859
          2      -3.2161    236.5803     13.5681          -3.2161    247.7716     13.5681
          3      -9.6365     14.0868    297.8779          -9.6100     14.0868    308.8470
          (     251.3451     84.8051      0.6202 ) (     262.4132     84.7452      0.6168 )
   35     1     229.3045      6.2444     22.2646         240.3484      6.2444     22.2160
          2      13.0464    212.8135      0.3046          13.0464    224.0049      0.3046
          3      22.2760      2.8864    222.9109          22.3025      2.8864    233.8799
          (     221.6763     49.4094      0.4975 ) (     232.7444     49.3691      0.4935 )
   36     1     219.5770      5.3064    -12.5373         230.6210      5.3064    -12.5859
          2       3.2161    236.5803    -13.5681           3.2161    247.7716    -13.5681
          3      -9.6365    -14.0868    297.8779          -9.6100    -14.0868    308.8470
          (     251.3451     84.8051      0.6202 ) (     262.4132     84.7452      0.6168 )
   37     1     379.3886      5.3268     15.0044         390.4326      5.3268     14.9559
          2      10.9200    360.7598    -15.5202          10.9200    371.9512    -15.5202
          3       9.0380     -9.6572    427.3888           9.0646     -9.6572    438.3578
          (     389.1791     77.6583      0.2926 ) (     400.2472     77.4710      0.2931 )
   38     1     374.4393     -4.3556     12.8526         385.4832     -4.3556     12.8040
          2      -9.8262    356.2860     18.9096          -9.8262    367.4774     18.9096
          3       7.1196     12.7079    436.3880           7.1461     12.7079    447.3570
          (     389.0378     90.5189      0.4111 ) (     400.1059     90.3278      0.4121 )
   39     1     441.2154      1.4919     33.9243         452.2594      1.4919     33.8758
          2       1.0429    332.4108     -1.3901           1.0429    343.6021     -1.3901
          3      42.3268     -1.6445    383.3892          42.3534     -1.6445    394.3582
          (     385.6718    127.8588      0.4952 ) (     396.7399    127.6885      0.4976 )
   40     1     379.3886      5.3268     15.0044         390.4326      5.3268     14.9559
          2      10.9200    360.7598    -15.5202          10.9200    371.9512    -15.5202
          3       9.0380     -9.6572    427.3888           9.0646     -9.6572    438.3578
          (     389.1791     77.6583      0.2926 ) (     400.2472     77.4710      0.2931 )
   41     1     374.4393      4.3556     12.8526         385.4832      4.3556     12.8040
          2       9.8262    356.2860    -18.9096           9.8262    367.4774    -18.9096
          3       7.1196    -12.7079    436.3880           7.1461    -12.7079    447.3570
          (     389.0378     90.5189      0.4111 ) (     400.1059     90.3278      0.4121 )
   42     1     441.2154     -1.4919     33.9243         452.2594     -1.4919     33.8758
          2      -1.0429    332.4108      1.3901          -1.0429    343.6021      1.3901
          3      42.3268      1.6445    383.3892          42.3534      1.6445    394.3582
          (     385.6718    127.8588      0.4952 ) (     396.7399    127.6885      0.4976 )
   43     1     379.3886     -5.3268     15.0044         390.4326     -5.3268     14.9559
          2     -10.9200    360.7598     15.5202         -10.9200    371.9512     15.5202
          3       9.0380      9.6572    427.3888           9.0646      9.6572    438.3578
          (     389.1791     77.6583      0.2926 ) (     400.2472     77.4710      0.2931 )
   44     1     374.4393      4.3556     12.8526         385.4832      4.3556     12.8040
          2       9.8262    356.2860    -18.9096           9.8262    367.4774    -18.9096
          3       7.1196    -12.7079    436.3880           7.1461    -12.7079    447.3570
          (     389.0378     90.5189      0.4111 ) (     400.1059     90.3278      0.4121 )
   45     1     379.3886     -5.3268     15.0044         390.4326     -5.3268     14.9559
          2     -10.9200    360.7598     15.5202         -10.9200    371.9512     15.5202
          3       9.0380      9.6572    427.3888           9.0646      9.6572    438.3578
          (     389.1791     77.6583      0.2926 ) (     400.2472     77.4710      0.2931 )
   46     1     441.2154     -1.4919     33.9243         452.2594     -1.4919     33.8758
          2      -1.0429    332.4108      1.3901          -1.0429    343.6021      1.3901
          3      42.3268      1.6445    383.3892          42.3534      1.6445    394.3582
          (     385.6718    127.8588      0.4952 ) (     396.7399    127.6885      0.4976 )
   47     1     441.2154      1.4919     33.9243         452.2594      1.4919     33.8758
          2       1.0429    332.4108     -1.3901           1.0429    343.6021     -1.3901
          3      42.3268     -1.6445    383.3892          42.3534     -1.6445    394.3582
          (     385.6718    127.8588      0.4952 ) (     396.7399    127.6885      0.4976 )
   48     1     374.4393     -4.3556     12.8526         385.4832     -4.3556     12.8040
          2      -9.8262    356.2860     18.9096          -9.8262    367.4774     18.9096
          3       7.1196     12.7079    436.3880           7.1461     12.7079    447.3570
          (     389.0378     90.5189      0.4111 ) (     400.1059     90.3278      0.4121 )
   49     1    3834.2631      2.8687    -60.7882        3845.3070      2.8687    -60.8368
          2       2.3788   3840.4460      6.8137           2.3788   3851.6373      6.8137
          3     -57.4949      7.2914   3765.0867         -57.4684      7.2914   3776.0557
          (    3813.2652    137.5840     -0.6024 ) (    3824.3334    137.6401     -0.6048 )
   50     1    3736.9113     31.0774    -35.1256        3747.9552     31.0774    -35.1742
          2      38.4757   3931.2241     42.1728          38.4757   3942.4154     42.1728
          3     -42.2716     26.9638   3784.7383         -42.2451     26.9638   3795.7074
          (    3817.6246    236.9453      0.1579 ) (    3828.6927    237.1041      0.1587 )
   51     1    3836.0666     30.8066     -6.9525        3847.1105     30.8066     -7.0011
          2      39.5904   3923.4561     49.5253          39.5904   3934.6475     49.5253
          3     -22.8378     35.7251   3800.4120         -22.8113     35.7251   3811.3810
          (    3853.3116    168.9314      0.2522 ) (    3864.3797    169.0973      0.2525 )
   52     1    3834.2631     -2.8687    -60.7882        3845.3070     -2.8687    -60.8368
          2      -2.3788   3840.4460     -6.8137          -2.3788   3851.6373     -6.8137
          3     -57.4949     -7.2914   3765.0867         -57.4684     -7.2914   3776.0557
          (    3813.2652    137.5840     -0.6024 ) (    3824.3334    137.6401     -0.6048 )
   53     1    3836.0666     30.8066     -6.9525        3847.1105     30.8066     -7.0011
          2      39.5904   3923.4561     49.5253          39.5904   3934.6475     49.5253
          3     -22.8378     35.7251   3800.4120         -22.8113     35.7251   3811.3810
          (    3853.3116    168.9314      0.2522 ) (    3864.3797    169.0973      0.2525 )
   54     1    3736.9113    -31.0774    -35.1256        3747.9552    -31.0774    -35.1742
          2     -38.4757   3931.2241    -42.1728         -38.4757   3942.4154    -42.1728
          3     -42.2716    -26.9638   3784.7383         -42.2451    -26.9638   3795.7074
          (    3817.6246    236.9453      0.1579 ) (    3828.6927    237.1041      0.1587 )
   55     1    3836.0666    -30.8066     -6.9525        3847.1105    -30.8066     -7.0011
          2     -39.5904   3923.4561    -49.5253         -39.5904   3934.6475    -49.5253
          3     -22.8378    -35.7251   3800.4120         -22.8113    -35.7251   3811.3810
          (    3853.3116    168.9314      0.2522 ) (    3864.3797    169.0973      0.2525 )
   56     1    3836.0666    -30.8066     -6.9525        3847.1105    -30.8066     -7.0011
          2     -39.5904   3923.4561    -49.5253         -39.5904   3934.6475    -49.5253
          3     -22.8378    -35.7251   3800.4120         -22.8113    -35.7251   3811.3810
          (    3853.3116    168.9314      0.2522 ) (    3864.3797    169.0973      0.2525 )
   57     1    3834.2631      2.8687    -60.7882        3845.3070      2.8687    -60.8368
          2       2.3788   3840.4460      6.8137           2.3788   3851.6373      6.8137
          3     -57.4949      7.2914   3765.0867         -57.4684      7.2914   3776.0557
          (    3813.2652    137.5840     -0.6024 ) (    3824.3334    137.6401     -0.6048 )
   58     1    3736.9113    -31.0774    -35.1256        3747.9552    -31.0774    -35.1742
          2     -38.4757   3931.2241    -42.1728         -38.4757   3942.4154    -42.1728
          3     -42.2716    -26.9638   3784.7383         -42.2451    -26.9638   3795.7074
          (    3817.6246    236.9453      0.1579 ) (    3828.6927    237.1041      0.1587 )
   59     1    3736.9113     31.0774    -35.1256        3747.9552     31.0774    -35.1742
          2      38.4757   3931.2241     42.1728          38.4757   3942.4154     42.1728
          3     -42.2716     26.9638   3784.7383         -42.2451     26.9638   3795.7074
          (    3817.6246    236.9453      0.1579 ) (    3828.6927    237.1041      0.1587 )
   60     1    3834.2631     -2.8687    -60.7882        3845.3070     -2.8687    -60.8368
          2      -2.3788   3840.4460     -6.8137          -2.3788   3851.6373     -6.8137
          3     -57.4949     -7.2914   3765.0867         -57.4684     -7.2914   3776.0557
          (    3813.2652    137.5840     -0.6024 ) (    3824.3334    137.6401     -0.6048 )
```

The susceptibility's mean is -483.4. For a cell of 754.9 Å³ that is -1.063×10⁻⁶ by volume, so the sample's own field adds −(8π/3) × (-1.063) = 8.91 ppm. Atom 1's tensor without that term has the diagonal 177.25, 224.59, 185.07, whose mean is 195.64. With the term, and averaged over like atoms, O1 has 204.55 ppm. Like atoms differ by at most 0.00 ppm before they are averaged.

| Site | σ₁₁ | σ₂₂ | σ₃₃ | Isotropic |
| --- | --- | --- | --- | --- |
| O1 | 185.8 | 194.3 | 233.5 | 204.5 |
| O2 | 169.6 | 201.4 | 240.5 | 203.8 |
| O3 | 207.2 | 228.4 | 283.5 | 239.7 |
| O4 | 209.2 | 222.3 | 260.5 | 230.7 |
| O5 | 210.0 | 222.4 | 259.4 | 230.6 |
| O6 | 195.5 | 201.6 | 253.2 | 216.8 |
| O7 | 169.3 | 202.4 | 243.4 | 205.0 |
| O8 | 207.4 | 220.5 | 258.6 | 228.8 |
| O9 | 226.6 | 242.7 | 311.4 | 260.3 |
| Si1 | 363.1 | 390.5 | 440.7 | 398.1 |
| Si2 | 358.9 | 385.6 | 449.4 | 397.9 |
| Si3 | 341.2 | 373.5 | 469.1 | 394.6 |
| Cd1 | 3739.5 | 3849.8 | 3877.2 | 3822.2 |
| Cd2 | 3714.3 | 3814.0 | 3951.3 | 3826.5 |
| Cd3 | 3784.8 | 3848.0 | 3953.8 | 3862.2 |

The coarser mesh makes the crystal repeat after at least 6.9 Å, with 1 k-points. On it r²SCAN-L's least direct gap is 5.33 eV. VASP's susceptibility, in 10⁻⁶ cm³ per mole of cells, and its tensors, in ppm, are:

```
Approximate magnetic susceptibility, vGv (10^-6 cm^3/mole)
     1       -463.057055          0.000000          8.153974
     2          0.000000       -475.407448          0.000000
     3          7.441408          0.000000       -458.094128

CSA tensor (J. Mason, Solid State Nucl. Magn. Reson. 2, 285 (1993))
  for chemical shielding  (including the isotropic core contribution)
  BDIR labels direction of applied magnetic field (i.e. B0)
  For BDIR==1, B0 along x-axis, etc.
  Induced field listed along cartesian directions for each BDIR
 ------------------------------------------------------------------------------------------
                 EXCLUDING G=0 CONTRIBUTION              INCLUDING G=0 CONTRIBUTION
 ------------------------------------------------------------------------------------------
  ion  BDIR            X           Y           Z                X           Y           Z
          (   iso_shield        span        skew ) (   iso_shield        span        skew )
 ------------------------------------------------------------------------------------------
    1     1     322.9367     -0.4605     40.2202         333.6092     -0.4605     39.9731
          2       1.2134    222.2210      1.9539           1.2134    232.8354      1.9539
          3      47.1793      4.1267    311.2010          46.9053      4.1267    321.4676
          (     285.4529    139.0968      0.2673 ) (     295.9708    138.7215      0.2641 )
    2     1     322.9367      0.4605     40.2202         333.6092      0.4605     39.9731
          2      -1.2134    222.2210     -1.9539          -1.2134    232.8354     -1.9539
          3      47.1793     -4.1267    311.2010          46.9053     -4.1267    321.4676
          (     285.4529    139.0968      0.2673 ) (     295.9708    138.7215      0.2641 )
    3     1     240.6006    -29.8550     -3.9189         251.2731    -29.8550     -4.1660
          2     -17.7223    183.3850     39.1886         -17.7223    193.9994     39.1886
          3       3.5180     32.8871    195.9178           3.2440     32.8871    206.1844
          (     206.6345    103.4930     -0.3202 ) (     217.1523    103.6934     -0.3117 )
    4     1     240.6006    -29.8550     -3.9189         251.2731    -29.8550     -4.1660
          2     -17.7223    183.3850     39.1886         -17.7223    193.9994     39.1886
          3       3.5180     32.8871    195.9178           3.2440     32.8871    206.1844
          (     206.6345    103.4930     -0.3202 ) (     217.1523    103.6934     -0.3117 )
    5     1     240.6006     29.8550     -3.9189         251.2731     29.8550     -4.1660
          2      17.7223    183.3850    -39.1886          17.7223    193.9994    -39.1886
          3       3.5180    -32.8871    195.9178           3.2440    -32.8871    206.1844
          (     206.6345    103.4930     -0.3202 ) (     217.1523    103.6934     -0.3117 )
    6     1     322.9367     -0.4605     40.2202         333.6092     -0.4605     39.9731
          2       1.2134    222.2210      1.9539           1.2134    232.8354      1.9539
          3      47.1793      4.1267    311.2010          46.9053      4.1267    321.4676
          (     285.4529    139.0968      0.2673 ) (     295.9708    138.7215      0.2641 )
    7     1     225.2107      0.6345     -1.5646         235.8832      0.6345     -1.8117
          2       2.6737    261.3924    -12.9009           2.6737    272.0068    -12.9009
          3     -13.3914    -11.1400    367.3994         -13.6654    -11.1400    377.6660
          (     284.6675    144.3592      0.5113 ) (     295.1854    144.0142      0.5106 )
    8     1     226.8437     -0.9815     21.4709         237.5162     -0.9815     21.2238
          2      -4.9770    226.0896     12.9389          -4.9770    236.7040     12.9389
          3      48.6388     19.6272    318.6730          48.3648     19.6272    328.9396
          (     257.2021    122.1337      0.6993 ) (     267.7199    121.5422      0.6996 )
    9     1     226.8437     -0.9815     21.4709         237.5162     -0.9815     21.2238
          2      -4.9770    226.0896     12.9389          -4.9770    236.7040     12.9389
          3      48.6388     19.6272    318.6730          48.3648     19.6272    328.9396
          (     257.2021    122.1337      0.6993 ) (     267.7199    121.5422      0.6996 )
   10     1     225.2107     -0.6345     -1.5646         235.8832     -0.6345     -1.8117
          2      -2.6737    261.3924     12.9009          -2.6737    272.0068     12.9009
          3     -13.3914     11.1400    367.3994         -13.6654     11.1400    377.6660
          (     284.6675    144.3592      0.5113 ) (     295.1854    144.0142      0.5106 )
   11     1     235.8655     -1.5384     27.1682         246.5380     -1.5384     26.9211
          2      -8.9946    238.7040     10.0973          -8.9946    249.3184     10.0973
          3      50.6362     17.9314    325.9123          50.3622     17.9314    336.1789
          (     266.8273    124.8709      0.5947 ) (     277.3451    124.2591      0.5948 )
   12     1     240.3912     -2.0032     12.9546         251.0637     -2.0032     12.7075
          2      -0.4332    280.1466     -1.2356          -0.4332    290.7610     -1.2356
          3      40.2340     -1.3237    313.7857          39.9600     -1.3237    324.0523
          (     278.1078     90.7130     -0.0658 ) (     288.6257     90.0794     -0.0695 )
   13     1     243.9699     31.5971     -6.4656         254.6424     31.5971     -6.7127
          2      18.1061    188.4545    -38.5577          18.1061    199.0689    -38.5577
          3       3.3484    -32.8948    195.1671           3.0744    -32.8948    205.4337
          (     209.1972    105.1264     -0.2368 ) (     219.7150    105.3358     -0.2289 )
   14     1     231.8831     -1.9764     42.6244         242.5556     -1.9764     42.3772
          2      -0.4906    261.7982     -1.5949          -0.4906    272.4126     -1.5949
          3      67.2719     -1.5391    364.2523          66.9979     -1.5391    374.5189
          (     285.9779    172.0802      0.4219 ) (     296.4957    171.4353      0.4218 )
   15     1     243.9699    -31.5971     -6.4656         254.6424    -31.5971     -6.7127
          2     -18.1061    188.4545     38.5577         -18.1061    199.0689     38.5577
          3       3.3484     32.8948    195.1671           3.0744     32.8948    205.4337
          (     209.1972    105.1264     -0.2368 ) (     219.7150    105.3358     -0.2289 )
   16     1     231.8831     -1.9764     42.6244         242.5556     -1.9764     42.3772
          2      -0.4906    261.7982     -1.5949          -0.4906    272.4126     -1.5949
          3      67.2719     -1.5391    364.2523          66.9979     -1.5391    374.5189
          (     285.9779    172.0802      0.4219 ) (     296.4957    171.4353      0.4218 )
   17     1     240.3912     -2.0032     12.9546         251.0637     -2.0032     12.7075
          2      -0.4332    280.1466     -1.2356          -0.4332    290.7610     -1.2356
          3      40.2340     -1.3237    313.7857          39.9600     -1.3237    324.0523
          (     278.1078     90.7130     -0.0658 ) (     288.6257     90.0794     -0.0695 )
   18     1     226.8437      0.9815     21.4709         237.5162      0.9815     21.2238
          2       4.9770    226.0896    -12.9389           4.9770    236.7040    -12.9389
          3      48.6388    -19.6272    318.6730          48.3648    -19.6272    328.9396
          (     257.2021    122.1337      0.6993 ) (     267.7199    121.5422      0.6996 )
   19     1     243.9699    -31.5971     -6.4656         254.6424    -31.5971     -6.7127
          2     -18.1061    188.4545     38.5577         -18.1061    199.0689     38.5577
          3       3.3484     32.8948    195.1671           3.0744     32.8948    205.4337
          (     209.1972    105.1264     -0.2368 ) (     219.7150    105.3358     -0.2289 )
   20     1     322.9367      0.4605     40.2202         333.6092      0.4605     39.9731
          2      -1.2134    222.2210     -1.9539          -1.2134    232.8354     -1.9539
          3      47.1793     -4.1267    311.2010          46.9053     -4.1267    321.4676
          (     285.4529    139.0968      0.2673 ) (     295.9708    138.7215      0.2641 )
   21     1     226.8437      0.9815     21.4709         237.5162      0.9815     21.2238
          2       4.9770    226.0896    -12.9389           4.9770    236.7040    -12.9389
          3      48.6388    -19.6272    318.6730          48.3648    -19.6272    328.9396
          (     257.2021    122.1337      0.6993 ) (     267.7199    121.5422      0.6996 )
   22     1     240.3912      2.0032     12.9546         251.0637      2.0032     12.7075
          2       0.4332    280.1466      1.2356           0.4332    290.7610      1.2356
          3      40.2340      1.3237    313.7857          39.9600      1.3237    324.0523
          (     278.1078     90.7130     -0.0658 ) (     288.6257     90.0794     -0.0695 )
   23     1     231.8831      1.9764     42.6244         242.5556      1.9764     42.3772
          2       0.4906    261.7982      1.5949           0.4906    272.4126      1.5949
          3      67.2719      1.5391    364.2523          66.9979      1.5391    374.5189
          (     285.9779    172.0802      0.4219 ) (     296.4957    171.4353      0.4218 )
   24     1     225.2107      0.6345     -1.5646         235.8832      0.6345     -1.8117
          2       2.6737    261.3924    -12.9009           2.6737    272.0068    -12.9009
          3     -13.3914    -11.1400    367.3994         -13.6654    -11.1400    377.6660
          (     284.6675    144.3592      0.5113 ) (     295.1854    144.0142      0.5106 )
   25     1     235.8655      1.5384     27.1682         246.5380      1.5384     26.9211
          2       8.9946    238.7040    -10.0973           8.9946    249.3184    -10.0973
          3      50.6362    -17.9314    325.9123          50.3622    -17.9314    336.1789
          (     266.8273    124.8709      0.5947 ) (     277.3451    124.2591      0.5948 )
   26     1     231.8831      1.9764     42.6244         242.5556      1.9764     42.3772
          2       0.4906    261.7982      1.5949           0.4906    272.4126      1.5949
          3      67.2719      1.5391    364.2523          66.9979      1.5391    374.5189
          (     285.9779    172.0802      0.4219 ) (     296.4957    171.4353      0.4218 )
   27     1     240.3912      2.0032     12.9546         251.0637      2.0032     12.7075
          2       0.4332    280.1466      1.2356           0.4332    290.7610      1.2356
          3      40.2340      1.3237    313.7857          39.9600      1.3237    324.0523
          (     278.1078     90.7130     -0.0658 ) (     288.6257     90.0794     -0.0695 )
   28     1     243.9699     31.5971     -6.4656         254.6424     31.5971     -6.7127
          2      18.1061    188.4545    -38.5577          18.1061    199.0689    -38.5577
          3       3.3484    -32.8948    195.1671           3.0744    -32.8948    205.4337
          (     209.1972    105.1264     -0.2368 ) (     219.7150    105.3358     -0.2289 )
   29     1     235.8655     -1.5384     27.1682         246.5380     -1.5384     26.9211
          2      -8.9946    238.7040     10.0973          -8.9946    249.3184     10.0973
          3      50.6362     17.9314    325.9123          50.3622     17.9314    336.1789
          (     266.8273    124.8709      0.5947 ) (     277.3451    124.2591      0.5948 )
   30     1     253.9705     -3.4627    -21.0718         264.6430     -3.4627    -21.3189
          2      -2.3390    282.7427     15.9367          -2.3390    293.3571     15.9367
          3     -21.9378     14.7220    401.6286         -22.2118     14.7220    411.8952
          (     312.7806    155.7713      0.6159 ) (     323.2984    155.5316      0.6151 )
   31     1     240.6006     29.8550     -3.9189         251.2731     29.8550     -4.1660
          2      17.7223    183.3850    -39.1886          17.7223    193.9994    -39.1886
          3       3.5180    -32.8871    195.9178           3.2440    -32.8871    206.1844
          (     206.6345    103.4930     -0.3202 ) (     217.1523    103.6934     -0.3117 )
   32     1     225.2107     -0.6345     -1.5646         235.8832     -0.6345     -1.8117
          2      -2.6737    261.3924     12.9009          -2.6737    272.0068     12.9009
          3     -13.3914     11.1400    367.3994         -13.6654     11.1400    377.6660
          (     284.6675    144.3592      0.5113 ) (     295.1854    144.0142      0.5106 )
   33     1     253.9705      3.4627    -21.0718         264.6430      3.4627    -21.3189
          2       2.3390    282.7427    -15.9367           2.3390    293.3571    -15.9367
          3     -21.9378    -14.7220    401.6286         -22.2118    -14.7220    411.8952
          (     312.7806    155.7713      0.6159 ) (     323.2984    155.5316      0.6151 )
   34     1     253.9705     -3.4627    -21.0718         264.6430     -3.4627    -21.3189
          2      -2.3390    282.7427     15.9367          -2.3390    293.3571     15.9367
          3     -21.9378     14.7220    401.6286         -22.2118     14.7220    411.8952
          (     312.7806    155.7713      0.6159 ) (     323.2984    155.5316      0.6151 )
   35     1     235.8655      1.5384     27.1682         246.5380      1.5384     26.9211
          2       8.9946    238.7040    -10.0973           8.9946    249.3184    -10.0973
          3      50.6362    -17.9314    325.9123          50.3622    -17.9314    336.1789
          (     266.8273    124.8709      0.5947 ) (     277.3451    124.2591      0.5948 )
   36     1     253.9705      3.4627    -21.0718         264.6430      3.4627    -21.3189
          2       2.3390    282.7427    -15.9367           2.3390    293.3571    -15.9367
          3     -21.9378    -14.7220    401.6286         -22.2118    -14.7220    411.8952
          (     312.7806    155.7713      0.6159 ) (     323.2984    155.5316      0.6151 )
   37     1     381.4424      3.8823     20.8698         392.1149      3.8823     20.6227
          2      21.6551    367.9478    -27.0747          21.6551    378.5622    -27.0747
          3      13.8529    -22.7382    441.8447          13.5790    -22.7382    452.1113
          (     397.0783    101.6949      0.2357 ) (     407.5961    101.2286      0.2324 )
   38     1     374.9134     -1.9882     18.0834         385.5859     -1.9882     17.8362
          2     -19.7290    364.1989     29.1166         -19.7290    374.8134     29.1166
          3      11.3019     25.9719    449.3428          11.0280     25.9719    459.6094
          (     396.1517    111.0831      0.3923 ) (     406.6695    110.6421      0.3903 )
   39     1     457.3935      1.1502     45.7537         468.0660      1.1502     45.5066
          2       0.9335    323.7739     -1.2529           0.9335    334.3883     -1.2529
          3      49.4130     -1.2388    372.3747          49.1390     -1.2388    382.6413
          (     384.5141    155.0080      0.6454 ) (     395.0319    154.8051      0.6460 )
   40     1     381.4424      3.8823     20.8698         392.1149      3.8823     20.6227
          2      21.6551    367.9478    -27.0747          21.6551    378.5622    -27.0747
          3      13.8529    -22.7382    441.8447          13.5790    -22.7382    452.1113
          (     397.0783    101.6949      0.2357 ) (     407.5961    101.2286      0.2324 )
   41     1     374.9134      1.9882     18.0834         385.5859      1.9882     17.8362
          2      19.7290    364.1989    -29.1166          19.7290    374.8134    -29.1166
          3      11.3019    -25.9719    449.3428          11.0280    -25.9719    459.6094
          (     396.1517    111.0831      0.3923 ) (     406.6695    110.6421      0.3903 )
   42     1     457.3935     -1.1502     45.7537         468.0660     -1.1502     45.5066
          2      -0.9335    323.7739      1.2529          -0.9335    334.3883      1.2529
          3      49.4130      1.2388    372.3747          49.1390      1.2388    382.6413
          (     384.5141    155.0080      0.6454 ) (     395.0319    154.8051      0.6460 )
   43     1     381.4424     -3.8823     20.8698         392.1149     -3.8823     20.6227
          2     -21.6551    367.9478     27.0747         -21.6551    378.5622     27.0747
          3      13.8529     22.7382    441.8447          13.5790     22.7382    452.1113
          (     397.0783    101.6949      0.2357 ) (     407.5961    101.2286      0.2324 )
   44     1     374.9134      1.9882     18.0834         385.5859      1.9882     17.8362
          2      19.7290    364.1989    -29.1166          19.7290    374.8134    -29.1166
          3      11.3019    -25.9719    449.3428          11.0280    -25.9719    459.6094
          (     396.1517    111.0831      0.3923 ) (     406.6695    110.6421      0.3903 )
   45     1     381.4424     -3.8823     20.8698         392.1149     -3.8823     20.6227
          2     -21.6551    367.9478     27.0747         -21.6551    378.5622     27.0747
          3      13.8529     22.7382    441.8447          13.5790     22.7382    452.1113
          (     397.0783    101.6949      0.2357 ) (     407.5961    101.2286      0.2324 )
   46     1     457.3935     -1.1502     45.7537         468.0660     -1.1502     45.5066
          2      -0.9335    323.7739      1.2529          -0.9335    334.3883      1.2529
          3      49.4130      1.2388    372.3747          49.1390      1.2388    382.6413
          (     384.5141    155.0080      0.6454 ) (     395.0319    154.8051      0.6460 )
   47     1     457.3935      1.1502     45.7537         468.0660      1.1502     45.5066
          2       0.9335    323.7739     -1.2529           0.9335    334.3883     -1.2529
          3      49.4130     -1.2388    372.3747          49.1390     -1.2388    382.6413
          (     384.5141    155.0080      0.6454 ) (     395.0319    154.8051      0.6460 )
   48     1     374.9134     -1.9882     18.0834         385.5859     -1.9882     17.8362
          2     -19.7290    364.1989     29.1166         -19.7290    374.8134     29.1166
          3      11.3019     25.9719    449.3428          11.0280     25.9719    459.6094
          (     396.1517    111.0831      0.3923 ) (     406.6695    110.6421      0.3903 )
   49     1    3971.8198      1.2661   -122.2523        3982.4923      1.2661   -122.4995
          2       1.9238   3838.0981      5.0865           1.9238   3848.7125      5.0865
          3     -59.3105      6.3634   3777.0672         -59.5844      6.3634   3787.3338
          (    3862.3284    266.6205      0.2686 ) (    3872.8462    267.2710      0.2669 )
   50     1    3855.7321     22.2946    -42.5012        3866.4046     22.2946    -42.7484
          2      41.7078   3944.9246     49.5888          41.7078   3955.5390     49.5888
          3     -53.4297     21.9186   3818.6610         -53.7036     21.9186   3828.9276
          (    3873.1059    185.9643     -0.2425 ) (    3883.6237    186.3633     -0.2461 )
   51     1    4025.8609     18.7986    -26.2749        4036.5334     18.7986    -26.5220
          2      40.5802   3936.0250     55.8976          40.5802   3946.6395     55.8976
          3     -32.1199     29.8847   3850.2617         -32.3938     29.8847   3860.5283
          (    3937.3825    211.1798     -0.1903 ) (    3947.9004    211.6459     -0.1909 )
   52     1    3971.8198     -1.2661   -122.2523        3982.4923     -1.2661   -122.4995
          2      -1.9238   3838.0981     -5.0865          -1.9238   3848.7125     -5.0865
          3     -59.3105     -6.3634   3777.0672         -59.5844     -6.3634   3787.3338
          (    3862.3284    266.6205      0.2686 ) (    3872.8462    267.2710      0.2669 )
   53     1    4025.8609     18.7986    -26.2749        4036.5334     18.7986    -26.5220
          2      40.5802   3936.0250     55.8976          40.5802   3946.6395     55.8976
          3     -32.1199     29.8847   3850.2617         -32.3938     29.8847   3860.5283
          (    3937.3825    211.1798     -0.1903 ) (    3947.9004    211.6459     -0.1909 )
   54     1    3855.7321    -22.2946    -42.5012        3866.4046    -22.2946    -42.7484
          2     -41.7078   3944.9246    -49.5888         -41.7078   3955.5390    -49.5888
          3     -53.4297    -21.9186   3818.6610         -53.7036    -21.9186   3828.9276
          (    3873.1059    185.9643     -0.2425 ) (    3883.6237    186.3633     -0.2461 )
   55     1    4025.8609    -18.7986    -26.2749        4036.5334    -18.7986    -26.5220
          2     -40.5802   3936.0250    -55.8976         -40.5802   3946.6395    -55.8976
          3     -32.1199    -29.8847   3850.2617         -32.3938    -29.8847   3860.5283
          (    3937.3825    211.1798     -0.1903 ) (    3947.9004    211.6459     -0.1909 )
   56     1    4025.8609    -18.7986    -26.2749        4036.5334    -18.7986    -26.5220
          2     -40.5802   3936.0250    -55.8976         -40.5802   3946.6395    -55.8976
          3     -32.1199    -29.8847   3850.2617         -32.3938    -29.8847   3860.5283
          (    3937.3825    211.1798     -0.1903 ) (    3947.9004    211.6459     -0.1909 )
   57     1    3971.8198      1.2661   -122.2523        3982.4923      1.2661   -122.4995
          2       1.9238   3838.0981      5.0865           1.9238   3848.7125      5.0865
          3     -59.3105      6.3634   3777.0672         -59.5844      6.3634   3787.3338
          (    3862.3284    266.6205      0.2686 ) (    3872.8462    267.2710      0.2669 )
   58     1    3855.7321    -22.2946    -42.5012        3866.4046    -22.2946    -42.7484
          2     -41.7078   3944.9246    -49.5888         -41.7078   3955.5390    -49.5888
          3     -53.4297    -21.9186   3818.6610         -53.7036    -21.9186   3828.9276
          (    3873.1059    185.9643     -0.2425 ) (    3883.6237    186.3633     -0.2461 )
   59     1    3855.7321     22.2946    -42.5012        3866.4046     22.2946    -42.7484
          2      41.7078   3944.9246     49.5888          41.7078   3955.5390     49.5888
          3     -53.4297     21.9186   3818.6610         -53.7036     21.9186   3828.9276
          (    3873.1059    185.9643     -0.2425 ) (    3883.6237    186.3633     -0.2461 )
   60     1    3971.8198     -1.2661   -122.2523        3982.4923     -1.2661   -122.4995
          2      -1.9238   3838.0981     -5.0865          -1.9238   3848.7125     -5.0865
          3     -59.3105     -6.3634   3777.0672         -59.5844     -6.3634   3787.3338
          (    3862.3284    266.6205      0.2686 ) (    3872.8462    267.2710      0.2669 )
```

The susceptibility's mean is -465.5. For a cell of 754.9 Å³ that is -1.024×10⁻⁶ by volume, so the sample's own field adds −(8π/3) × (-1.024) = 8.58 ppm. Atom 1's tensor without that term has the diagonal 322.94, 222.22, 311.20, whose mean is 285.45. With the term, and averaged over like atoms, O1 has 294.03 ppm. Like atoms differ by at most 0.00 ppm before they are averaged.

| Site | σ₁₁ | σ₂₂ | σ₃₃ | Isotropic |
| --- | --- | --- | --- | --- |
| O1 | 230.9 | 281.7 | 369.5 | 294.0 |
| O2 | 158.0 | 226.1 | 261.5 | 215.2 |
| O3 | 233.3 | 268.8 | 377.6 | 293.2 |
| O4 | 219.0 | 237.4 | 340.9 | 265.8 |
| O5 | 225.4 | 250.8 | 350.0 | 275.4 |
| O6 | 240.4 | 288.9 | 330.8 | 286.7 |
| O7 | 161.1 | 225.9 | 266.3 | 217.8 |
| O8 | 220.7 | 270.5 | 392.5 | 294.6 |
| O9 | 259.4 | 289.6 | 415.1 | 321.4 |
| Si1 | 358.9 | 397.7 | 460.3 | 405.7 |
| Si2 | 356.6 | 390.2 | 467.4 | 404.7 |
| Si3 | 332.4 | 359.7 | 487.1 | 393.1 |
| Cd1 | 3749.3 | 3847.2 | 4016.2 | 3870.9 |
| Cd2 | 3781.0 | 3896.8 | 3967.3 | 3881.7 |
| Cd3 | 3833.5 | 3959.5 | 4044.8 | 3946.0 |

| Site | Atoms | Isotropic shielding (ppm) | Span (ppm) | Skew |
| --- | --- | --- | --- | --- |
| O1 | 4 | 204.5 ± 89.5 | 47.7 ± 91.0 | +0.65 |
| O2 | 4 | 203.8 ± 11.4 | 70.9 ± 32.6 | +0.10 |
| O3 | 4 | 239.7 ± 53.5 | 76.3 ± 68.0 | +0.45 |
| O4 | 4 | 230.7 ± 35.1 | 51.3 ± 70.5 | +0.49 |
| O5 | 4 | 230.6 ± 44.8 | 49.4 ± 75.2 | +0.50 |
| O6 | 4 | 216.8 ± 69.9 | 57.8 ± 32.7 | +0.79 |
| O7 | 4 | 205.0 ± 12.7 | 74.1 ± 31.0 | +0.11 |
| O8 | 4 | 228.8 ± 65.7 | 51.2 ± 120.6 | +0.49 |
| O9 | 4 | 260.3 ± 61.1 | 84.7 ± 71.0 | +0.62 |
| Si1 | 4 | 398.1 ± 7.6 | 77.6 ± 23.8 | +0.29 |
| Si2 | 4 | 397.9 ± 6.8 | 90.4 ± 20.3 | +0.41 |
| Si3 | 4 | 394.6 ± 1.5 | 127.8 ± 26.8 | +0.50 |
| Cd1 | 4 | 3822.2 ± 48.7 | 137.7 ± 129.2 | -0.60 |
| Cd2 | 4 | 3826.5 ± 55.2 | 237.0 ± 50.6 | +0.16 |
| Cd3 | 4 | 3862.2 ± 83.7 | 169.0 ± 42.3 | +0.25 |

### Shifts

O's mean shielding in CdSi6Pb8O21 is 133.8 ppm, so O1 has a shift of 133.8 − (177.6) = -43.8 ppm. The others follow in the same way.

| Element | Reference | Its mean shielding (ppm) |
| --- | --- | --- |
| O | CdSi6Pb8O21 | 133.8 |
| Si | CdSi6Pb8O21 | 389.0 |
| Sr | SrSiO3 | 2999.8 |
| Cd | CdSi6Pb8O21 | 3749.3 |
| Pb | CdSi6Pb8O21 | 8335.6 |

| Phase | Site | Reference | Shift (ppm) |
| --- | --- | --- | --- |
| F1-1 | O1 | CdSi6Pb8O21 | -43.8 ± 14.4 |
| F1-1 | O2 | CdSi6Pb8O21 | -26.9 ± 16.8 |
| F1-1 | O3 | CdSi6Pb8O21 | -9.4 ± 5.9 |
| F1-1 | O4 | CdSi6Pb8O21 | -36.7 ± 13.2 |
| F1-1 | O5 | CdSi6Pb8O21 | -27.5 ± 20.0 |
| F1-1 | O6 | CdSi6Pb8O21 | +6.3 ± 21.0 |
| F1-1 | O7 | CdSi6Pb8O21 | -49.1 ± 13.8 |
| F1-1 | O8 | CdSi6Pb8O21 | -45.4 ± 15.0 |
| F1-1 | O9 | CdSi6Pb8O21 | -14.5 ± 6.7 |
| F1-1 | O10 | CdSi6Pb8O21 | -15.0 ± 16.0 |
| F1-1 | O11 | CdSi6Pb8O21 | +25.3 ± 10.8 |
| F1-1 | O12 | CdSi6Pb8O21 | +19.0 ± 13.1 |
| F1-1 | O13 | CdSi6Pb8O21 | -44.9 ± 13.6 |
| F1-1 | O14 | CdSi6Pb8O21 | -43.6 ± 13.7 |
| F1-1 | O15 | CdSi6Pb8O21 | -26.7 ± 22.2 |
| F1-1 | O16 | CdSi6Pb8O21 | -8.6 ± 6.1 |
| F1-1 | O17 | CdSi6Pb8O21 | -41.0 ± 14.4 |
| F1-1 | O18 | CdSi6Pb8O21 | -3.7 ± 8.4 |
| F1-7 | O1 | CdSi6Pb8O21 | -47.0 ± 20.2 |
| F1-7 | O2 | CdSi6Pb8O21 | -43.2 ± 13.8 |
| F1-7 | O3 | CdSi6Pb8O21 | -27.0 ± 17.0 |
| F1-7 | O4 | CdSi6Pb8O21 | -16.9 ± 31.7 |
| F1-7 | O5 | CdSi6Pb8O21 | -39.2 ± 39.1 |
| F1-7 | O6 | CdSi6Pb8O21 | -21.7 ± 38.5 |
| F1-7 | O7 | CdSi6Pb8O21 | -30.4 ± 20.3 |
| F1-7 | O8 | CdSi6Pb8O21 | +6.4 ± 52.3 |
| F1-7 | O9 | CdSi6Pb8O21 | -51.3 ± 42.6 |
| F1-7 | O10 | CdSi6Pb8O21 | -47.8 ± 42.2 |
| F1-7 | O11 | CdSi6Pb8O21 | -43.4 ± 22.8 |
| F1-7 | O12 | CdSi6Pb8O21 | -24.8 ± 12.2 |
| F1-7 | O13 | CdSi6Pb8O21 | -19.5 ± 31.5 |
| F1-7 | O14 | CdSi6Pb8O21 | +19.8 ± 17.4 |
| F1-7 | O15 | CdSi6Pb8O21 | +21.5 ± 28.7 |
| F1-7 | O16 | CdSi6Pb8O21 | -6.1 ± 29.9 |
| F1-7 | O17 | CdSi6Pb8O21 | -15.9 ± 12.2 |
| F1-7 | O18 | CdSi6Pb8O21 | -49.9 ± 26.2 |
| F1-7 | O19 | CdSi6Pb8O21 | -43.6 ± 17.3 |
| F1-7 | O20 | CdSi6Pb8O21 | -47.5 ± 17.7 |
| F1-7 | O21 | CdSi6Pb8O21 | -15.2 ± 12.3 |
| F1-7 | O22 | CdSi6Pb8O21 | -4.7 ± 23.5 |
| F1-7 | O23 | CdSi6Pb8O21 | +12.6 ± 16.1 |
| F1-7 | O24 | CdSi6Pb8O21 | -20.5 ± 26.4 |
| F1-7 | O25 | CdSi6Pb8O21 | +23.4 ± 0.8 |
| F1-7 | O26 | CdSi6Pb8O21 | -34.4 ± 44.5 |
| F1-7 | O27 | CdSi6Pb8O21 | -44.5 ± 37.4 |
| F1-7 | O28 | CdSi6Pb8O21 | -43.7 ± 34.1 |
| F1-7 | O29 | CdSi6Pb8O21 | -48.6 ± 21.0 |
| F1-7 | O30 | CdSi6Pb8O21 | -13.6 ± 9.5 |
| F1-7 | O31 | CdSi6Pb8O21 | +21.5 ± 38.6 |
| F1-7 | O32 | CdSi6Pb8O21 | -26.2 ± 21.3 |
| F1-7 | O33 | CdSi6Pb8O21 | -28.2 ± 23.9 |
| F1-7 | O34 | CdSi6Pb8O21 | -17.4 ± 20.3 |
| F1-7 | O35 | CdSi6Pb8O21 | -2.1 ± 10.3 |
| F1-7 | O36 | CdSi6Pb8O21 | -46.8 ± 26.2 |
| CdSi6Pb8O21 | O1 | CdSi6Pb8O21 | -39.8 ± 4.3 |
| CdSi6Pb8O21 | O2 | CdSi6Pb8O21 | +0.2 ± 24.0 |
| CdSi6Pb8O21 | O3 | CdSi6Pb8O21 | +1.1 ± 18.2 |
| CdSi6Pb8O21 | O4 | CdSi6Pb8O21 | +18.5 ± 3.6 |
| SrSiO3 | O1 | CdSi6Pb8O21 | -22.9 ± 12.9 |
| SrSiO3 | O2 | CdSi6Pb8O21 | -22.1 ± 13.0 |
| SrSiO3 | O3 | CdSi6Pb8O21 | -59.2 ± 13.0 |
| SrSiO3 | O4 | CdSi6Pb8O21 | -21.0 ± 12.9 |
| SrSiO3 | O5 | CdSi6Pb8O21 | -58.6 ± 13.0 |
| SiO2 | O1 | CdSi6Pb8O21 | -95.6 ± 13.0 |
| CdSiO3 | O1 | CdSi6Pb8O21 | -70.8 ± 76.5 |
| CdSiO3 | O2 | CdSi6Pb8O21 | -70.1 ± 1.6 |
| CdSiO3 | O3 | CdSi6Pb8O21 | -106.0 ± 40.5 |
| CdSiO3 | O4 | CdSi6Pb8O21 | -96.9 ± 22.1 |
| CdSiO3 | O5 | CdSi6Pb8O21 | -96.8 ± 31.8 |
| CdSiO3 | O6 | CdSi6Pb8O21 | -83.0 ± 56.9 |
| CdSiO3 | O7 | CdSi6Pb8O21 | -71.3 ± 0.3 |
| CdSiO3 | O8 | CdSi6Pb8O21 | -95.0 ± 52.8 |
| CdSiO3 | O9 | CdSi6Pb8O21 | -126.5 ± 48.1 |
| F1-1 | Si1 | CdSi6Pb8O21 | -5.5 ± 1.5 |
| F1-1 | Si2 | CdSi6Pb8O21 | -2.6 ± 0.9 |
| F1-1 | Si3 | CdSi6Pb8O21 | -7.4 ± 2.6 |
| F1-1 | Si4 | CdSi6Pb8O21 | -1.8 ± 1.4 |
| F1-1 | Si5 | CdSi6Pb8O21 | -1.1 ± 1.6 |
| F1-1 | Si6 | CdSi6Pb8O21 | -8.3 ± 2.2 |
| F1-7 | Si1 | CdSi6Pb8O21 | -6.2 ± 8.6 |
| F1-7 | Si2 | CdSi6Pb8O21 | -2.8 ± 1.4 |
| F1-7 | Si3 | CdSi6Pb8O21 | -7.4 ± 4.6 |
| F1-7 | Si4 | CdSi6Pb8O21 | -7.6 ± 4.8 |
| F1-7 | Si5 | CdSi6Pb8O21 | -2.4 ± 10.0 |
| F1-7 | Si6 | CdSi6Pb8O21 | -0.6 ± 3.6 |
| F1-7 | Si7 | CdSi6Pb8O21 | -2.6 ± 12.0 |
| F1-7 | Si8 | CdSi6Pb8O21 | -0.2 ± 0.1 |
| F1-7 | Si9 | CdSi6Pb8O21 | -8.3 ± 7.4 |
| F1-7 | Si10 | CdSi6Pb8O21 | -7.9 ± 6.8 |
| F1-7 | Si11 | CdSi6Pb8O21 | -5.3 ± 6.8 |
| F1-7 | Si12 | CdSi6Pb8O21 | -2.0 ± 2.2 |
| SrSiO3 | Si1 | CdSi6Pb8O21 | -10.9 ± 1.4 |
| SrSiO3 | Si2 | CdSi6Pb8O21 | -10.6 ± 1.3 |
| SiO2 | Si1 | CdSi6Pb8O21 | -30.7 ± 1.4 |
| CdSiO3 | Si1 | CdSi6Pb8O21 | -9.1 ± 6.3 |
| CdSiO3 | Si2 | CdSi6Pb8O21 | -8.9 ± 5.5 |
| CdSiO3 | Si3 | CdSi6Pb8O21 | -5.6 ± 2.8 |
| F1-1 | Sr1 | SrSiO3 | +42.2 ± 7.5 |
| F1-1 | Sr2 | SrSiO3 | +104.5 ± 2.0 |
| F1-7 | Sr1 | SrSiO3 | +35.4 ± 9.6 |
| F1-7 | Sr2 | SrSiO3 | +46.2 ± 8.6 |
| F1-7 | Sr3 | SrSiO3 | +32.8 ± 10.7 |
| F1-7 | Sr4 | SrSiO3 | +105.9 ± 8.0 |
| SrSiO3 | Sr1 | SrSiO3 | +1.5 ± <0.1 |
| SrSiO3 | Sr2 | SrSiO3 | -3.0 ± <0.1 |
| F1-1 | Cd1 | CdSi6Pb8O21 | -124.3 ± 31.3 |
| F1-7 | Cd1 | CdSi6Pb8O21 | -117.7 ± 38.7 |
| F1-7 | Cd2 | CdSi6Pb8O21 | -135.6 ± 41.2 |
| CdSiO3 | Cd1 | CdSi6Pb8O21 | -72.8 ± 82.6 |
| CdSiO3 | Cd2 | CdSi6Pb8O21 | -77.2 ± 89.0 |
| CdSiO3 | Cd3 | CdSi6Pb8O21 | -112.9 ± 117.6 |
| F1-1 | Pb1 | CdSi6Pb8O21 | -328.5 ± 13.8 |
| F1-1 | Pb2 | CdSi6Pb8O21 | -170.0 ± 15.4 |
| F1-1 | Pb3 | CdSi6Pb8O21 | -407.5 ± 1.1 |
| F1-7 | Pb1 | CdSi6Pb8O21 | -326.8 ± 5.8 |
| F1-7 | Pb2 | CdSi6Pb8O21 | -170.6 ± 23.8 |
| F1-7 | Pb3 | CdSi6Pb8O21 | -192.9 ± 27.1 |
| F1-7 | Pb4 | CdSi6Pb8O21 | -326.7 ± 0.7 |
| F1-7 | Pb5 | CdSi6Pb8O21 | -434.7 ± 5.4 |
| F1-7 | Pb6 | CdSi6Pb8O21 | -285.7 ± 12.4 |
| CdSi6Pb8O21 | Pb1 | CdSi6Pb8O21 | +140.0 ± 2.3 |
| CdSi6Pb8O21 | Pb2 | CdSi6Pb8O21 | -419.9 ± 7.0 |

### Pictures

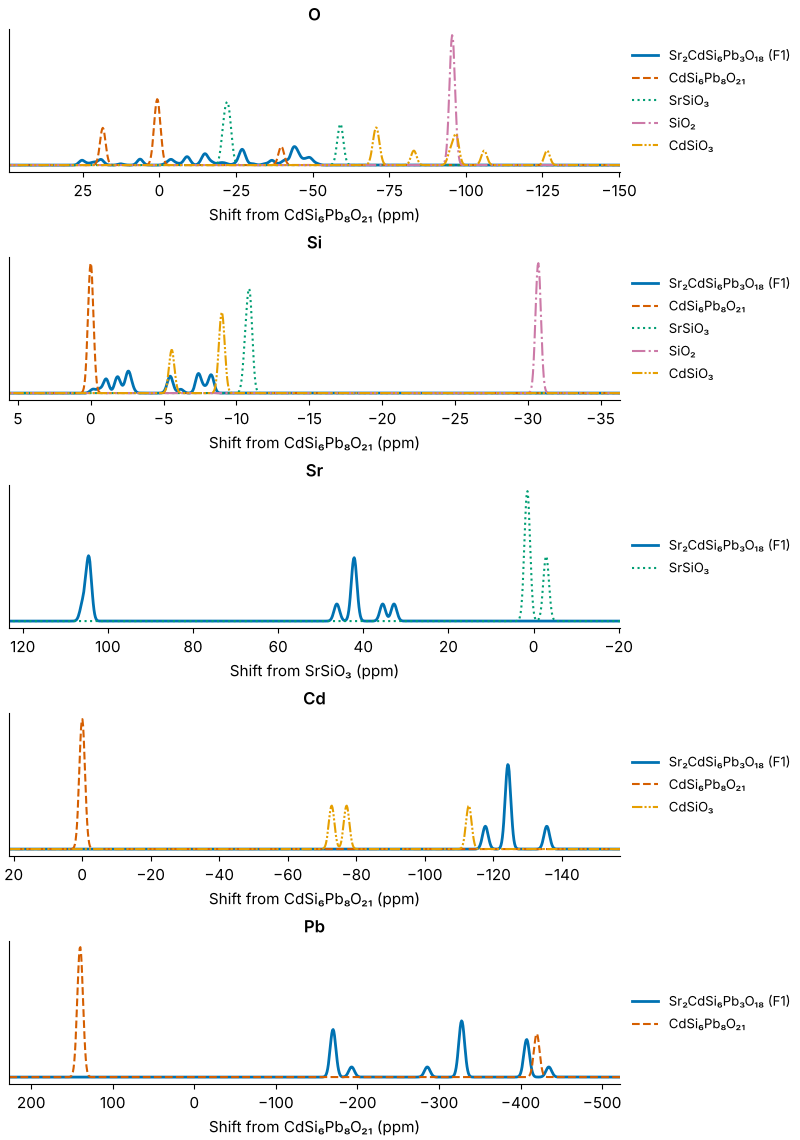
The isotropic NMR lines of Sr2CdSi6Pb3O18 (F1) and of its competing phases, as fast spinning would leave them, in r²SCAN-L. Areas follow the numbers of atoms. The widths are only for drawing, and quadrupolar shifts and broadening are left out.

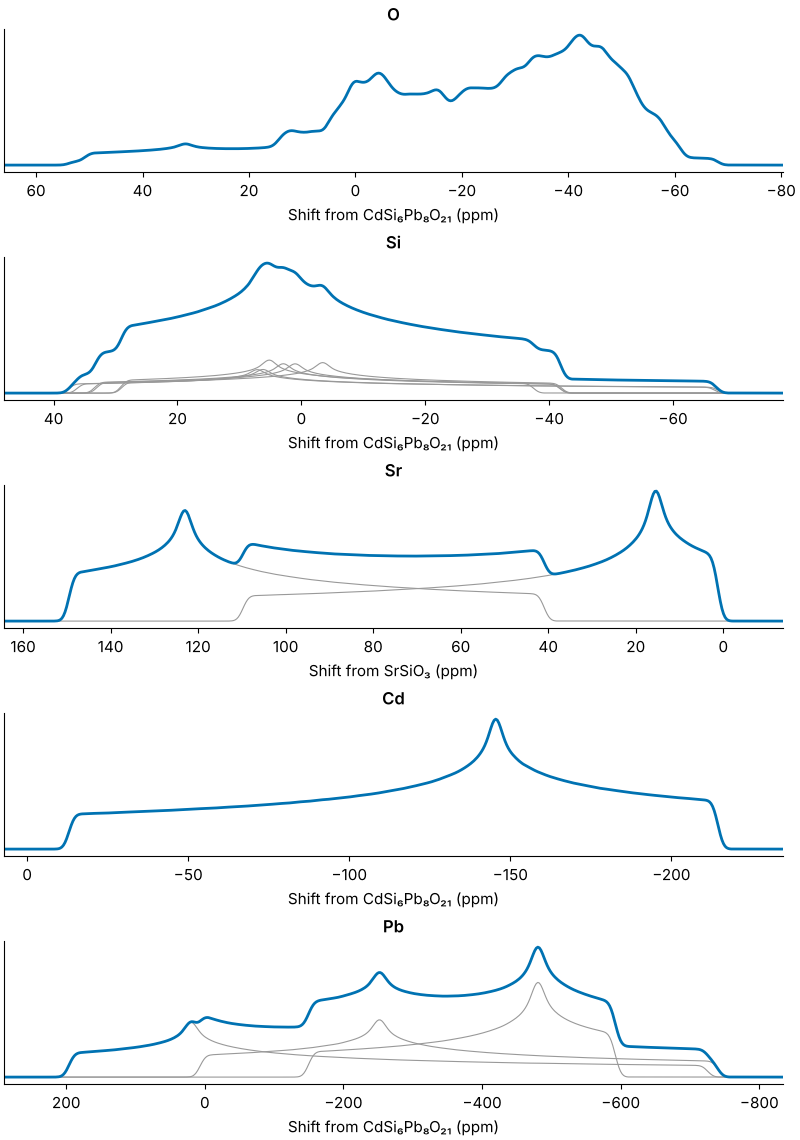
The lines of a powder of Sr2CdSi6Pb3O18 (F1-1) at rest, from the shieldings' anisotropy alone. Thick lines are the sums, and thin ones single sites. Quadrupolar and dipolar broadening are left out.

### Wall times

Each is the whole time from the start to the converged result. Like runs can differ several times over from one machine to another.

```
VASP, r²SCAN-L, NMR shieldings, Sr2CdSi6Pb3O18 (F1-1), 60 atoms, 600 eV, 8 k-points: 128.9 min on 60 virtual CPU cores (AMD EPYC)
VASP, r²SCAN-L, NMR shieldings, Sr2CdSi6Pb3O18 (F1-1), 60 atoms, 600 eV, 4 k-points: 147.5 min on 16 virtual CPU cores (AMD EPYC)
VASP, r²SCAN-L, NMR shieldings, Sr2CdSi6Pb3O18 (F1-7), 60 atoms, 600 eV, 8 k-points: 127.9 min on 60 virtual CPU cores (AMD EPYC)
VASP, r²SCAN-L, NMR shieldings, Sr2CdSi6Pb3O18 (F1-7), 60 atoms, 600 eV, 2 k-points: 50.0 min on 16 virtual CPU cores (AMD EPYC)
VASP, r²SCAN-L, NMR shieldings, CdSi6Pb8O21, 72 atoms, 600 eV, 12 k-points: 438.8 min on 60 virtual CPU cores (AMD EPYC)
VASP, r²SCAN-L, NMR shieldings, CdSi6Pb8O21, 72 atoms, 600 eV, 3 k-points: 335.2 min on 16 virtual CPU cores (AMD EPYC)
VASP, r²SCAN-L, NMR shieldings, SrSiO3, 30 atoms, 600 eV, 48 k-points: 90.5 min on 16 virtual CPU cores (AMD EPYC)
VASP, r²SCAN-L, NMR shieldings, SrSiO3, 30 atoms, 600 eV, 24 k-points: 37.2 min on 16 virtual CPU cores (AMD EPYC)
VASP, r²SCAN-L, NMR shieldings, SiO2, 9 atoms, 600 eV, 180 k-points: 7.7 min on 16 virtual CPU cores (AMD EPYC)
VASP, r²SCAN-L, NMR shieldings, SiO2, 9 atoms, 600 eV, 64 k-points: 4.3 min on 16 virtual CPU cores (Intel(R) Xeon(R) Processor)
VASP, r²SCAN-L, NMR shieldings, CdSiO3, 60 atoms, 600 eV, 4 k-points: 55.0 min on 16 virtual CPU cores (AMD EPYC)
VASP, r²SCAN-L, NMR shieldings, CdSiO3, 60 atoms, 600 eV, 1 k-points: 158.1 min on 16 virtual CPU cores (Intel(R) Xeon(R) Processor @ 2.80GHz)
```

## Core-level photoemission of Sr2CdSi6Pb3O18, polymorph F1

A core electron's binding energy is the cost of taking it out, and has two parts. The first is the depth of its level in the ground state, which follows the electrostatic potential at the atom. The second is the energy that the other electrons gain as they screen the hole. The second's change between crystals can outweigh the first's, so both are calculated. What the hole adds to the depth is E(hole) − E(ground) + the level in that supercell + the images' correction, or in a metal less the Fermi level in place of that correction. Softer PAW files move the zero of all levels, so a supercell's level differs from that in the crystal's own cell.

The depths come from the crystal's own cell, in r²SCAN at a cutoff of 500 eV, on the structure that r²SCAN+rVV10 relaxed. They are repeated in LAK, a meta-GGA of another design, for an error bar. A level includes exchange and correlation, and feels the potential over its own shell, so its shifts differ from shell to shell, and from those of the electrostatic potential at the core. The holes are made one at a time in supercells, in the same functional at 450 eV with the atoms held, and with softer PAW files for the atoms that only screen. They are made on sites that are picked to differ in depth and in neighbours, and each other site takes the screening of the one that is most like it in both.

Every energy with a hole holds a constant of that atom's PAW file, so the sums below aren't binding energies, and only their differences between crystals or sites have meaning. Each crystal's energies are counted from its own valence top, or from its Fermi level if it has no gap. A spectrometer counts from the Fermi level, whose place in a gap depends on the sample, so a measurement would shift all of one insulator's lines together, and their spacings are the safer test. Spin–orbit partners, multiplets and satellites aren't calculated.

Orderings of polymorph F1: F1-1, P-1, 60 atoms, standing for orderings with 58% of the polymorph's weight at 300 K; F1-7, P1, 60 atoms, standing for orderings with 31% of the polymorph's weight at 300 K.

For reference, CdSi6Pb8O21, SrSiO3, SiO2 and CdSiO3 are relaxed in the same way and put through the same calculation. They made up the lowest mixture of competing phases at 0 K in the learned potential of the structure search. DFT may favour another mixture, so a sample that split could hold other phases, with other spectra.

### Sr2CdSi6Pb3O18, polymorph F1, ordering F1-1

Within 0.02 Å its space group is P-1, and its cell of 60 atoms has these vectors in Å, which fix x, y and z: a₁ = (8.4459, 0.0128, 0.0048); a₂ = (-1.7153, 9.5012, -0.0033); a₃ = (-0.0443, -3.4420, 10.3441). Each atom's number in VASP's tables for this cell (a supercell has its own), its site and its fractional coordinates are:

(This output is printed above, under “Field gradients at the nuclei of Sr2CdSi6Pb3O18, polymorph F1”.)

(This table is printed above, under “NMR shieldings of Sr2CdSi6Pb3O18, polymorph F1”.)

The ground state in r²SCAN, on a 3×3×3 mesh, where the highest filled level is at 2.8680 and the lowest empty one at 7.1283 eV. Its core levels, by atom, are:

```
       N       E                     dE             d eps       ncg     rms          rms(c)
DAV:  10    -0.937447497249E+03   -0.34298E-05   -0.22041E-05  5776   0.229E-02
   1 F= -.93744750E+03 E0= -.93744750E+03  d E =-.141119E-77

the core state eigenenergies are
   1-  1s   -514.8222
   2-  1s   -514.8222
   3-  1s   -514.2840
   4-  1s   -514.0809
   5-  1s   -514.1690
   6-  1s   -514.2840
   7-  1s   -513.8954
   8-  1s   -514.0614
   9-  1s   -514.8478
  10-  1s   -514.8478
  11-  1s   -514.9057
  12-  1s   -513.9930
  13-  1s   -514.0711
  14-  1s   -513.7737
  15-  1s   -513.6819
  16-  1s   -514.0809
  17-  1s   -513.9930
  18-  1s   -514.8326
  19-  1s   -514.8856
  20-  1s   -514.8856
  21-  1s   -514.1644
  22-  1s   -513.9204
  23-  1s   -514.0614
  24-  1s   -514.1644
  25-  1s   -513.7737
  26-  1s   -514.1690
  27-  1s   -514.9055
  28-  1s   -514.9055
  29-  1s   -514.8326
  30-  1s   -513.8624
  31-  1s   -513.6819
  32-  1s   -513.8954
  33-  1s   -514.0711
  34-  1s   -513.9204
  35-  1s   -513.8624
  36-  1s   -514.9057
  37-  1s  -1803.1948  2s   -137.7840  2p    -93.4445
  38-  1s  -1803.1147  2s   -137.7131  2p    -93.3731
  39-  1s  -1803.1912  2s   -137.7874  2p    -93.4475
  40-  1s  -1803.1912  2s   -137.7873  2p    -93.4474
  41-  1s  -1803.1670  2s   -137.7496  2p    -93.4103
  42-  1s  -1803.0590  2s   -137.6911  2p    -93.3495
  43-  1s  -1803.1670  2s   -137.7496  2p    -93.4103
  44-  1s  -1803.0590  2s   -137.6911  2p    -93.3495
  45-  1s  -1803.1695  2s   -137.7367  2p    -93.3981
  46-  1s  -1803.1695  2s   -137.7367  2p    -93.3981
  47-  1s  -1803.1948  2s   -137.7840  2p    -93.4445
  48-  1s  -1803.1147  2s   -137.7132  2p    -93.3732
  49-  1s -16008.7485  2s  -2175.6395  2p  -1936.8359  3s   -335.1150  3p   -256.7666
       3d   -127.0237
  50-  1s -16008.7485  2s  -2175.6395  2p  -1936.8359  3s   -335.1150  3p   -256.7666
       3d   -127.0237
  51-  1s -16008.4196  2s  -2175.3247  2p  -1936.5191  3s   -334.8266  3p   -256.4787
       3d   -126.7359
  52-  1s -16008.4196  2s  -2175.3247  2p  -1936.5191  3s   -334.8266  3p   -256.4787
       3d   -126.7359
  53-  1s -26622.6442  2s  -3968.2317  2p  -3565.6406  3s   -742.5174  3p   -609.2165
       3d   -400.5664  4s   -103.5798  4p    -64.0167
  54-  1s -26622.6442  2s  -3968.2317  2p  -3565.6406  3s   -742.5174  3p   -609.2165
       3d   -400.5664  4s   -103.5798  4p    -64.0167
  55-  1s -88306.7629  2s -15832.0146  2p -13586.7892  3s  -3814.9540  3p  -3169.5142
       3d  -2513.3652  4s   -869.6762  4p   -657.0787  4d   -410.8513  4f   -138.9807
       5p    -83.5762  5p    -83.5762
  56-  1s -88306.7066  2s -15831.9594  2p -13586.7337  3s  -3814.9009  3p  -3169.4612
       3d  -2513.3120  4s   -869.6257  4p   -657.0284  4d   -410.8012  4f   -138.9309
       5p    -83.5293  5p    -83.5293
  57-  1s -88306.7066  2s -15831.9594  2p -13586.7337  3s  -3814.9009  3p  -3169.4612
       3d  -2513.3120  4s   -869.6257  4p   -657.0284  4d   -410.8012  4f   -138.9309
       5p    -83.5293  5p    -83.5293
  58-  1s -88306.7629  2s -15832.0146  2p -13586.7892  3s  -3814.9540  3p  -3169.5142
       3d  -2513.3652  4s   -869.6762  4p   -657.0787  4d   -410.8513  4f   -138.9807
       5p    -83.5762  5p    -83.5762
  59-  1s -88306.2695  2s -15831.5274  2p -13586.3017  3s  -3814.4705  3p  -3169.0308
       3d  -2512.8815  4s   -869.1993  4p   -656.6027  4d   -410.3762  4f   -138.5063
       5p    -83.1194  5p    -83.1194
  60-  1s -88306.2695  2s -15831.5274  2p -13586.3017  3s  -3814.4705  3p  -3169.0308
       3d  -2512.8815  4s   -869.1993  4p   -656.6027  4d   -410.3762  4f   -138.5063
       5p    -83.1194  5p    -83.1194
```

The ground state in LAK, on a 3×3×3 mesh, where the highest filled level is at 2.9912 and the lowest empty one at 7.3100 eV. Its core levels, by atom, are:

```
       N       E                     dE             d eps       ncg     rms          rms(c)
DAV:  13     0.609819801943E+02    0.70012E-05   -0.64072E-05  7944   0.261E-02
   1 F= 0.60981980E+02 E0= 0.60981980E+02  d E =-.545772-110

the core state eigenenergies are
   1-  1s   -515.4339
   2-  1s   -515.4339
   3-  1s   -514.8023
   4-  1s   -514.5919
   5-  1s   -514.6729
   6-  1s   -514.8023
   7-  1s   -514.3958
   8-  1s   -514.5772
   9-  1s   -515.4652
  10-  1s   -515.4652
  11-  1s   -515.5206
  12-  1s   -514.5083
  13-  1s   -514.5612
  14-  1s   -514.2816
  15-  1s   -514.2120
  16-  1s   -514.5919
  17-  1s   -514.5083
  18-  1s   -515.4472
  19-  1s   -515.4974
  20-  1s   -515.4974
  21-  1s   -514.6866
  22-  1s   -514.4304
  23-  1s   -514.5772
  24-  1s   -514.6866
  25-  1s   -514.2816
  26-  1s   -514.6729
  27-  1s   -515.5155
  28-  1s   -515.5155
  29-  1s   -515.4472
  30-  1s   -514.3816
  31-  1s   -514.2120
  32-  1s   -514.3958
  33-  1s   -514.5612
  34-  1s   -514.4304
  35-  1s   -514.3816
  36-  1s   -515.5206
  37-  1s  -1806.0838  2s   -139.8570  2p    -95.1602
  38-  1s  -1806.0065  2s   -139.7894  2p    -95.0922
  39-  1s  -1806.0851  2s   -139.8663  2p    -95.1693
  40-  1s  -1806.0850  2s   -139.8663  2p    -95.1692
  41-  1s  -1806.0548  2s   -139.8223  2p    -95.1257
  42-  1s  -1805.9502  2s   -139.7643  2p    -95.0661
  43-  1s  -1806.0549  2s   -139.8224  2p    -95.1258
  44-  1s  -1805.9504  2s   -139.7645  2p    -95.0663
  45-  1s  -1806.0555  2s   -139.8095  2p    -95.1134
  46-  1s  -1806.0556  2s   -139.8095  2p    -95.1134
  47-  1s  -1806.0837  2s   -139.8569  2p    -95.1601
  48-  1s  -1806.0065  2s   -139.7894  2p    -95.0922
  49-  1s -16025.1477  2s  -2184.1657  2p  -1946.2726  3s   -339.0297  3p   -260.4678
       3d   -130.2372
  50-  1s -16025.1477  2s  -2184.1657  2p  -1946.2726  3s   -339.0297  3p   -260.4678
       3d   -130.2372
  51-  1s -16024.8053  2s  -2183.8367  2p  -1945.9417  3s   -338.7259  3p   -260.1645
       3d   -129.9341
  52-  1s -16024.8053  2s  -2183.8367  2p  -1945.9417  3s   -338.7259  3p   -260.1645
       3d   -129.9341
  53-  1s -26643.5542  2s  -3979.6215  2p  -3578.0390  3s   -746.8397  3p   -613.5732
       3d   -405.2583  4s   -105.1769  4p    -65.5133
  54-  1s -26643.5542  2s  -3979.6215  2p  -3578.0390  3s   -746.8397  3p   -613.5732
       3d   -405.2583  4s   -105.1769  4p    -65.5133
  55-  1s -88341.3611  2s -15854.3709  2p -13611.3843  3s  -3825.1260  3p  -3180.2833
       3d  -2525.4703  4s   -874.4844  4p   -661.8209  4d   -415.7062  4f   -143.3557
       5p    -85.0815  5p    -85.0815
  56-  1s -88341.2979  2s -15854.3085  2p -13611.3216  3s  -3825.0667  3p  -3180.2241
       3d  -2525.4108  4s   -874.4294  4p   -661.7661  4d   -415.6516  4f   -143.3018
       5p    -85.0374  5p    -85.0374
  57-  1s -88341.2979  2s -15854.3085  2p -13611.3216  3s  -3825.0667  3p  -3180.2241
       3d  -2525.4108  4s   -874.4294  4p   -661.7661  4d   -415.6516  4f   -143.3018
       5p    -85.0374  5p    -85.0374
  58-  1s -88341.3611  2s -15854.3709  2p -13611.3843  3s  -3825.1260  3p  -3180.2833
       3d  -2525.4703  4s   -874.4844  4p   -661.8209  4d   -415.7062  4f   -143.3557
       5p    -85.0815  5p    -85.0815
  59-  1s -88340.8729  2s -15853.8903  2p -13610.9034  3s  -3824.6484  3p  -3179.8057
       3d  -2524.9926  4s   -874.0123  4p   -661.3498  4d   -415.2361  4f   -142.8860
       5p    -84.6252  5p    -84.6252
  60-  1s -88340.8729  2s -15853.8903  2p -13610.9034  3s  -3824.6484  3p  -3179.8057
       3d  -2524.9926  4s   -874.0123  4p   -661.3498  4d   -415.2361  4f   -142.8860
       5p    -84.6252  5p    -84.6252
```

A level's depth is the highest filled level less its own energy:

| Site | Shell | Depth in r²SCAN (eV) | Depth in LAK (eV) |
| --- | --- | --- | --- |
| O1 | 1s | 517.690 | 518.425 |
| O2 | 1s | 517.152 | 517.793 |
| O3 | 1s | 516.949 | 517.583 |
| O4 | 1s | 517.037 | 517.664 |
| O5 | 1s | 516.763 | 517.387 |
| O6 | 1s | 516.929 | 517.568 |
| O7 | 1s | 517.716 | 518.456 |
| O8 | 1s | 517.774 | 518.512 |
| O9 | 1s | 516.861 | 517.500 |
| O10 | 1s | 516.939 | 517.552 |
| O11 | 1s | 516.642 | 517.273 |
| O12 | 1s | 516.550 | 517.203 |
| O13 | 1s | 517.701 | 518.438 |
| O14 | 1s | 517.754 | 518.489 |
| O15 | 1s | 517.032 | 517.678 |
| O16 | 1s | 516.788 | 517.422 |
| O17 | 1s | 517.774 | 518.507 |
| O18 | 1s | 516.730 | 517.373 |
| Si1 | 2p | 96.312 | 98.151 |
| Si2 | 2p | 96.241 | 98.083 |
| Si3 | 2p | 96.315 | 98.160 |
| Si4 | 2p | 96.278 | 98.117 |
| Si5 | 2p | 96.218 | 98.057 |
| Si6 | 2p | 96.266 | 98.105 |
| Sr1 | 3d | 129.892 | 133.228 |
| Sr2 | 3d | 129.604 | 132.925 |
| Cd1 | 3d | 403.434 | 408.250 |
| Pb1 | 4f | 141.849 | 146.347 |
| Pb2 | 4f | 141.799 | 146.293 |
| Pb3 | 4f | 141.374 | 145.877 |

Its holes are made in a supercell of 60 atoms, in which a hole's images lie at least 8.4 Å away. The electron leaves the cell, whose charge a uniform background cancels.

The charge's images are screened by the electrons' permittivity, which r²SCAN gives, for independent particles and at zero frequency, as:

```
  frequency dependent      REAL DIELECTRIC FUNCTION (independent particle, no local field effects) density-density
     E(ev)        X           Y           Z          XY          YZ          ZX
  --------------------------------------------------------------------------------------------------------------
    0.000000    3.436793    3.345483    3.340651    0.013564    0.013062    0.003945
```

With it, Ewald's sum for a point charge in this supercell gives 0.639 eV, which the images have taken off the hole's energy and is added back.

A hole in O1's 1s shell, on a 2×2×2 mesh. The settings with the hole are below, and then the last cycles without it and with it.

```
ENCUT = 450
LREAL = Auto
NBANDS = 185
ISMEAR = 0
SIGMA = 0.03
METAGGA = R2SCAN
ICORELEVEL = 2
CLNT = 1
CLN = 1
CLL = 0
CLZ = 1
NELECT = 352.0

       N       E                     dE             d eps       ncg     rms          rms(c)
DAV:   7    -0.920021806100E+03   -0.52218E-04   -0.10006E-03  3904   0.114E-01    0.735E-02
DAV:   8    -0.920021766619E+03    0.39482E-04   -0.14310E-04  1816   0.528E-02
   1 F= -.92002177E+03 E0= -.92002177E+03  d E =-.981534E-25
the core state eigenenergies are
   1-  1s   -515.5141

       N       E                     dE             d eps       ncg     rms          rms(c)
DAV:  14    -0.104902599587E+04    0.14058E-05   -0.85670E-04  3128   0.911E-02    0.803E-02
DAV:  15    -0.104902598859E+04    0.72848E-05   -0.69294E-05  1704   0.365E-02
   1 F= -.10490260E+04 E0= -.10490260E+04  d E =-.369109E-17
```

VASP's list of core levels for the supercell without the hole has it at -515.5141 eV. So the hole adds (-1049.026) − (-920.022) + (-515.514) + 0.639 = -643.879 eV to the level's depth.

A hole in O2's 1s shell, on a 2×2×2 mesh. The settings with the hole are below, and then the last cycles without it and with it.

```
ENCUT = 450
LREAL = Auto
NBANDS = 185
ISMEAR = 0
SIGMA = 0.03
METAGGA = R2SCAN
ICORELEVEL = 2
CLNT = 1
CLN = 1
CLL = 0
CLZ = 1
NELECT = 352.0

       N       E                     dE             d eps       ncg     rms          rms(c)
DAV:   7    -0.920016000058E+03   -0.53955E-04   -0.10253E-03  3568   0.109E-01    0.747E-02
DAV:   8    -0.920015970431E+03    0.29628E-04   -0.16663E-04  1936   0.558E-02
   1 F= -.92001597E+03 E0= -.92001597E+03  d E =-.241772E-25
the core state eigenenergies are
   1-  1s   -514.9223

       N       E                     dE             d eps       ncg     rms          rms(c)
DAV:  13    -0.105015093723E+04    0.24198E-04   -0.24447E-03  3920   0.197E-01    0.102E-01
DAV:  14    -0.105015094512E+04   -0.78868E-05   -0.50610E-04  3088   0.737E-02
   1 F= -.10501509E+04 E0= -.10501509E+04  d E =-.903173E-28
```

VASP's list of core levels for the supercell without the hole has it at -514.9223 eV. So the hole adds (-1050.151) − (-920.016) + (-514.922) + 0.639 = -644.418 eV to the level's depth.

A hole in O8's 1s shell, on a 2×2×2 mesh. The settings with the hole are below, and then the last cycles without it and with it.

```
ENCUT = 450
LREAL = Auto
NBANDS = 185
ISMEAR = 0
SIGMA = 0.03
METAGGA = R2SCAN
ICORELEVEL = 2
CLNT = 1
CLN = 1
CLL = 0
CLZ = 1
NELECT = 352.0

       N       E                     dE             d eps       ncg     rms          rms(c)
DAV:   7    -0.920014843928E+03   -0.43715E-04   -0.10409E-03  3576   0.114E-01    0.742E-02
DAV:   8    -0.920014812517E+03    0.31410E-04   -0.17798E-04  1952   0.525E-02
   1 F= -.92001481E+03 E0= -.92001481E+03  d E =-.502854E-26
the core state eigenenergies are
   1-  1s   -515.5940

       N       E                     dE             d eps       ncg     rms          rms(c)
DAV:  14    -0.104894288013E+04   -0.25632E-05   -0.83856E-04  3128   0.928E-02    0.796E-02
DAV:  15    -0.104894286287E+04    0.17266E-04   -0.99780E-05  1696   0.397E-02
   1 F= -.10489429E+04 E0= -.10489429E+04  d E =-.145303E-17
```

VASP's list of core levels for the supercell without the hole has it at -515.5940 eV. So the hole adds (-1048.943) − (-920.015) + (-515.594) + 0.639 = -643.883 eV to the level's depth.

A hole in O10's 1s shell, on a 2×2×2 mesh. The settings with the hole are below, and then the last cycles without it and with it.

```
ENCUT = 450
LREAL = Auto
NBANDS = 185
ISMEAR = 0
SIGMA = 0.03
METAGGA = R2SCAN
ICORELEVEL = 2
CLNT = 1
CLN = 1
CLL = 0
CLZ = 1
NELECT = 352.0

       N       E                     dE             d eps       ncg     rms          rms(c)
DAV:   7    -0.920018562715E+03   -0.37337E-04   -0.99169E-04  3534   0.109E-01    0.745E-02
DAV:   8    -0.920018541924E+03    0.20791E-04   -0.14198E-04  1784   0.513E-02
   1 F= -.92001854E+03 E0= -.92001854E+03  d E =-.125316E-25
the core state eigenenergies are
   1-  1s   -514.7108

       N       E                     dE             d eps       ncg     rms          rms(c)
DAV:  14    -0.105053341301E+04    0.84399E-04   -0.11748E-03  3816   0.136E-01    0.897E-02
DAV:  15    -0.105053342798E+04   -0.14973E-04   -0.16463E-04  2064   0.328E-02
   1 F= -.10505334E+04 E0= -.10505334E+04  d E =-.362748E-29
```

VASP's list of core levels for the supercell without the hole has it at -514.7108 eV. So the hole adds (-1050.533) − (-920.019) + (-514.711) + 0.639 = -644.587 eV to the level's depth.

A hole in O11's 1s shell, on a 2×2×2 mesh. The settings with the hole are below, and then the last cycles without it and with it.

```
ENCUT = 450
LREAL = Auto
NBANDS = 185
ISMEAR = 0
SIGMA = 0.03
METAGGA = R2SCAN
ICORELEVEL = 2
CLNT = 1
CLN = 1
CLL = 0
CLZ = 1
NELECT = 352.0

       N       E                     dE             d eps       ncg     rms          rms(c)
DAV:   7    -0.920020331254E+03   -0.48093E-04   -0.97704E-04  3600   0.107E-01    0.718E-02
DAV:   8    -0.920020303456E+03    0.27797E-04   -0.14409E-04  1784   0.528E-02
   1 F= -.92002030E+03 E0= -.92002030E+03  d E =-.457651E-24
the core state eigenenergies are
   1-  1s   -514.4191

       N       E                     dE             d eps       ncg     rms          rms(c)
DAV:  14    -0.105069510478E+04    0.48068E-04   -0.60002E-04  3576   0.910E-02    0.111E-01
DAV:  15    -0.105069515109E+04   -0.46309E-04   -0.35123E-04  3000   0.735E-02
   1 F= -.10506952E+04 E0= -.10506952E+04  d E =-.166378E-15
```

VASP's list of core levels for the supercell without the hole has it at -514.4191 eV. So the hole adds (-1050.695) − (-920.020) + (-514.419) + 0.639 = -644.455 eV to the level's depth.

A hole in O12's 1s shell, on a 2×2×2 mesh. The settings with the hole are below, and then the last cycles without it and with it.

```
ENCUT = 450
LREAL = Auto
NBANDS = 185
ISMEAR = 0
SIGMA = 0.03
METAGGA = R2SCAN
ICORELEVEL = 2
CLNT = 1
CLN = 1
CLL = 0
CLZ = 1
NELECT = 352.0

       N       E                     dE             d eps       ncg     rms          rms(c)
DAV:   7    -0.920019923604E+03   -0.53825E-04   -0.98292E-04  3638   0.106E-01    0.723E-02
DAV:   8    -0.920019893942E+03    0.29662E-04   -0.15031E-04  1856   0.517E-02
   1 F= -.92001989E+03 E0= -.92001989E+03  d E =-.563094E-24
the core state eigenenergies are
   1-  1s   -514.3295

       N       E                     dE             d eps       ncg     rms          rms(c)
DAV:  14    -0.105063377677E+04    0.89315E-05   -0.21214E-03  3272   0.129E-01    0.120E-01
DAV:  15    -0.105063376776E+04    0.90087E-05   -0.47965E-04  3136   0.778E-02
   1 F= -.10506338E+04 E0= -.10506338E+04  d E =-.354165E-19
```

VASP's list of core levels for the supercell without the hole has it at -514.3295 eV. So the hole adds (-1050.634) − (-920.020) + (-514.330) + 0.639 = -644.305 eV to the level's depth.

A hole in O15's 1s shell, on a 2×2×2 mesh. The settings with the hole are below, and then the last cycles without it and with it.

```
ENCUT = 450
LREAL = Auto
NBANDS = 185
ISMEAR = 0
SIGMA = 0.03
METAGGA = R2SCAN
ICORELEVEL = 2
CLNT = 1
CLN = 1
CLL = 0
CLZ = 1
NELECT = 352.0

       N       E                     dE             d eps       ncg     rms          rms(c)
DAV:   7    -0.920017804212E+03   -0.47911E-04   -0.10317E-03  3400   0.110E-01    0.753E-02
DAV:   8    -0.920017775850E+03    0.28362E-04   -0.15501E-04  1880   0.566E-02
   1 F= -.92001778E+03 E0= -.92001778E+03  d E =-.610384E-32
the core state eigenenergies are
   1-  1s   -514.8048

       N       E                     dE             d eps       ncg     rms          rms(c)
DAV:  14    -0.105026909854E+04   -0.11516E-04   -0.65933E-04  3192   0.843E-02    0.518E-02
DAV:  15    -0.105026909661E+04    0.19312E-05   -0.71605E-05  1864   0.297E-02
   1 F= -.10502691E+04 E0= -.10502691E+04  d E =-.270431E-24
```

VASP's list of core levels for the supercell without the hole has it at -514.8048 eV. So the hole adds (-1050.269) − (-920.018) + (-514.805) + 0.639 = -644.417 eV to the level's depth.

A hole in O16's 1s shell, on a 2×2×2 mesh. The settings with the hole are below, and then the last cycles without it and with it.

```
ENCUT = 450
LREAL = Auto
NBANDS = 185
ISMEAR = 0
SIGMA = 0.03
METAGGA = R2SCAN
ICORELEVEL = 2
CLNT = 1
CLN = 1
CLL = 0
CLZ = 1
NELECT = 352.0

       N       E                     dE             d eps       ncg     rms          rms(c)
DAV:   7    -0.920016370988E+03   -0.45466E-04   -0.88788E-04  3648   0.102E-01    0.717E-02
DAV:   8    -0.920016340858E+03    0.30130E-04   -0.14860E-04  1840   0.512E-02
   1 F= -.92001634E+03 E0= -.92001634E+03  d E =-.316530E-29
the core state eigenenergies are
   1-  1s   -514.5673

       N       E                     dE             d eps       ncg     rms          rms(c)
DAV:  13    -0.105052279028E+04    0.36233E-04   -0.90337E-04  3192   0.101E-01    0.112E-01
DAV:  14    -0.105052279182E+04   -0.15413E-05   -0.18047E-04  2296   0.475E-02
   1 F= -.10505228E+04 E0= -.10505228E+04  d E =-.458516E-24
```

VASP's list of core levels for the supercell without the hole has it at -514.5673 eV. So the hole adds (-1050.523) − (-920.016) + (-514.567) + 0.639 = -644.435 eV to the level's depth.

A hole in Si6's 2p shell, on a 2×2×2 mesh. The settings with the hole are below, and then the last cycles without it and with it.

```
ENCUT = 450
LREAL = Auto
NBANDS = 185
ISMEAR = 0
SIGMA = 0.03
METAGGA = R2SCAN
ICORELEVEL = 2
CLNT = 2
CLN = 2
CLL = 1
CLZ = 1
NELECT = 352.0

       N       E                     dE             d eps       ncg     rms          rms(c)
DAV:   7    -0.920003618835E+03   -0.39151E-04   -0.76801E-04  3581   0.100E-01    0.644E-02
DAV:   8    -0.920003589828E+03    0.29006E-04   -0.17121E-04  2038   0.492E-02
   1 F= -.92000359E+03 E0= -.92000359E+03  d E =-.534117E-22
the core state eigenenergies are
  37-  1s  -1803.7449  2s   -138.3155  2p    -93.9768

       N       E                     dE             d eps       ncg     rms          rms(c)
DAV:  15    -0.939375880269E+03   -0.22558E-04   -0.16591E-03  3152   0.105E-01    0.630E-02
DAV:  16    -0.939375854981E+03    0.25288E-04   -0.13817E-04  2070   0.419E-02
   1 F= -.93937585E+03 E0= -.93937585E+03  d E =-.105174E-21
```

VASP's list of core levels for the supercell without the hole has it at -93.9768 eV. So the hole adds (-939.376) − (-920.004) + (-93.977) + 0.639 = -112.710 eV to the level's depth.

A hole in Sr1's 3d shell, on a 2×2×2 mesh. The settings with the hole are below, and then the last cycles without it and with it.

```
ENCUT = 450
LREAL = Auto
NBANDS = 185
ISMEAR = 0
SIGMA = 0.03
METAGGA = R2SCAN
ICORELEVEL = 2
CLNT = 3
CLN = 3
CLL = 2
CLZ = 1
NELECT = 352.0

       N       E                     dE             d eps       ncg     rms          rms(c)
DAV:   7    -0.924752958017E+03   -0.56000E-06   -0.12504E-03  3440   0.130E-01    0.762E-02
DAV:   8    -0.924752945387E+03    0.12630E-04   -0.19653E-04  1936   0.508E-02
   1 F= -.92475295E+03 E0= -.92475295E+03  d E =-.183287E-23
the core state eigenenergies are
  49-  1s -16009.2168  2s  -2176.1063  2p  -1937.3029  3s   -335.5795  3p   -257.2311
       3d   -127.4881

       N       E                     dE             d eps       ncg     rms          rms(c)
DAV:  13    -0.105131985679E+04    0.62766E-04   -0.61125E-04  3128   0.698E-02    0.103E-01
DAV:  14    -0.105131983055E+04    0.26241E-04   -0.95999E-05  1728   0.340E-02
   1 F= -.10513198E+04 E0= -.10513198E+04  d E =-.322150E-14
```

VASP's list of core levels for the supercell without the hole has it at -127.4881 eV. So the hole adds (-1051.320) − (-924.753) + (-127.488) + 0.639 = -253.416 eV to the level's depth.

A hole in Sr2's 3d shell, on a 2×2×2 mesh. The settings with the hole are below, and then the last cycles without it and with it.

```
ENCUT = 450
LREAL = Auto
NBANDS = 185
ISMEAR = 0
SIGMA = 0.03
METAGGA = R2SCAN
ICORELEVEL = 2
CLNT = 3
CLN = 3
CLL = 2
CLZ = 1
NELECT = 352.0

       N       E                     dE             d eps       ncg     rms          rms(c)
DAV:   7    -0.924760345154E+03    0.25305E-04   -0.13659E-03  3336   0.137E-01    0.764E-02
DAV:   8    -0.924760339932E+03    0.52218E-05   -0.22531E-04  2368   0.521E-02
   1 F= -.92476034E+03 E0= -.92476034E+03  d E =-.234228E-24
the core state eigenenergies are
  49-  1s -16008.8805  2s  -2175.7843  2p  -1936.9789  3s   -335.2841  3p   -256.9362
       3d   -127.1934

       N       E                     dE             d eps       ncg     rms          rms(c)
DAV:  13    -0.105159053445E+04    0.13572E-03   -0.75357E-04  2896   0.948E-02    0.927E-02
DAV:  14    -0.105159053984E+04   -0.53845E-05   -0.10749E-04  1960   0.342E-02
   1 F= -.10515905E+04 E0= -.10515905E+04  d E =-.673577E-32
```

VASP's list of core levels for the supercell without the hole has it at -127.1934 eV. So the hole adds (-1051.591) − (-924.760) + (-127.193) + 0.639 = -253.385 eV to the level's depth.

A hole in Cd1's 3d shell, on a 2×2×2 mesh. The settings with the hole are below, and then the last cycles without it and with it.

```
ENCUT = 450
LREAL = Auto
NBANDS = 185
ISMEAR = 0
SIGMA = 0.03
METAGGA = R2SCAN
ICORELEVEL = 2
CLNT = 4
CLN = 3
CLL = 2
CLZ = 1
NELECT = 352.0

       N       E                     dE             d eps       ncg     rms          rms(c)
DAV:   6    -0.920091925481E+03    0.24662E-03   -0.51123E-03  4576   0.260E-01    0.146E-01
DAV:   7    -0.920091904272E+03    0.21209E-04   -0.49860E-04  3200   0.797E-02
   1 F= -.92009190E+03 E0= -.92009190E+03  d E =-.347886E-17
the core state eigenenergies are
  53-  1s -26623.0849  2s  -3968.6724  2p  -3566.0813  3s   -742.9577  3p   -609.6568
       3d   -401.0068  4s   -104.0193  4p    -64.4561

       N       E                     dE             d eps       ncg     rms          rms(c)
DAV:  14    -0.111329493495E+04   -0.41035E-04   -0.63307E-04  3336   0.777E-02    0.635E-02
DAV:  15    -0.111329491457E+04    0.20376E-04   -0.85430E-05  1744   0.412E-02
   1 F= -.11132949E+04 E0= -.11132949E+04  d E =-.415229E-12
```

VASP's list of core levels for the supercell without the hole has it at -401.0068 eV. So the hole adds (-1113.295) − (-920.092) + (-401.007) + 0.639 = -593.571 eV to the level's depth.

A hole in Pb1's 4f shell, on a 2×2×2 mesh. The settings with the hole are below, and then the last cycles without it and with it.

```
ENCUT = 450
LREAL = Auto
NBANDS = 191
ISMEAR = 0
SIGMA = 0.03
NELECT = 364.0
METAGGA = R2SCAN
ICORELEVEL = 2
CLNT = 5
CLN = 4
CLL = 3
CLZ = 1

       N       E                     dE             d eps       ncg     rms          rms(c)
DAV:   7    -0.919627934130E+03    0.13070E-04   -0.70353E-04  3385   0.101E-01    0.605E-02
DAV:   8    -0.919627930086E+03    0.40437E-05   -0.11987E-04  1920   0.525E-02
   1 F= -.91962793E+03 E0= -.91962793E+03  d E =-.697304E-96
the core state eigenenergies are
  55-  1s -88307.3193  2s -15832.5735  2p -13587.3478  3s  -3815.5163  3p  -3170.0765
       3d  -2513.9272  4s   -870.2437  4p   -657.6468  4d   -411.4199  4f   -139.5497
       5p    -84.1524  5p    -84.1524

       N       E                     dE             d eps       ncg     rms          rms(c)
DAV:  12    -0.119151072204E+04    0.10086E-03   -0.80550E-04  3330   0.979E-02    0.618E-02
DAV:  13    -0.119151071591E+04    0.61286E-05   -0.23407E-04  2504   0.572E-02
   1 F= -.11915107E+04 E0= -.11915107E+04  d E =-.162607E-58
```

VASP's list of core levels for the supercell without the hole has it at -139.5497 eV. So the hole adds (-1191.511) − (-919.628) + (-139.550) + 0.639 = -410.794 eV to the level's depth.

A hole in Pb2's 4f shell, on a 2×2×2 mesh. The settings with the hole are below, and then the last cycles without it and with it.

```
ENCUT = 450
LREAL = Auto
NBANDS = 191
ISMEAR = 0
SIGMA = 0.03
NELECT = 364.0
METAGGA = R2SCAN
ICORELEVEL = 2
CLNT = 5
CLN = 4
CLL = 3
CLZ = 1

       N       E                     dE             d eps       ncg     rms          rms(c)
DAV:   7    -0.919630323097E+03    0.58645E-04   -0.12662E-03  3615   0.117E-01    0.924E-02
DAV:   8    -0.919630313738E+03    0.93591E-05   -0.13218E-04  1976   0.573E-02
   1 F= -.91963031E+03 E0= -.91963031E+03  d E =-.768551E-85
the core state eigenenergies are
  55-  1s -88307.2655  2s -15832.5210  2p -13587.2951  3s  -3815.4664  3p  -3170.0267
       3d  -2513.8771  4s   -870.1969  4p   -657.6003  4d   -411.3736  4f   -139.5037
       5p    -84.1103  5p    -84.1103

       N       E                     dE             d eps       ncg     rms          rms(c)
DAV:  12    -0.119156347130E+04    0.33059E-04   -0.65472E-04  3826   0.904E-02    0.608E-02
DAV:  13    -0.119156345203E+04    0.19264E-04   -0.11292E-04  1834   0.447E-02
   1 F= -.11915635E+04 E0= -.11915635E+04  d E =-.360282E-47
```

VASP's list of core levels for the supercell without the hole has it at -139.5037 eV. So the hole adds (-1191.563) − (-919.630) + (-139.504) + 0.639 = -410.798 eV to the level's depth.

A hole in Pb3's 4f shell, on a 2×2×2 mesh. The settings with the hole are below, and then the last cycles without it and with it.

```
ENCUT = 450
LREAL = Auto
NBANDS = 191
ISMEAR = 0
SIGMA = 0.03
NELECT = 364.0
METAGGA = R2SCAN
ICORELEVEL = 2
CLNT = 5
CLN = 4
CLL = 3
CLZ = 1

       N       E                     dE             d eps       ncg     rms          rms(c)
DAV:   7    -0.919592282724E+03    0.42888E-04   -0.14272E-03  3621   0.120E-01    0.945E-02
DAV:   8    -0.919592273392E+03    0.93320E-05   -0.12049E-04  1936   0.574E-02
   1 F= -.91959227E+03 E0= -.91959227E+03  d E =-.192161E-92
the core state eigenenergies are
  55-  1s -88306.8224  2s -15832.0828  2p -13586.8569  3s  -3815.0295  3p  -3169.5899
       3d  -2513.4401  4s   -869.7637  4p   -657.1678  4d   -410.9418  4f   -139.0723
       5p    -83.6930  5p    -83.6930

       N       E                     dE             d eps       ncg     rms          rms(c)
DAV:  12    -0.119196960837E+04   -0.38771E-04   -0.69138E-04  3292   0.900E-02    0.885E-02
DAV:  13    -0.119196960413E+04    0.42383E-05   -0.13961E-04  1824   0.473E-02
   1 F= -.11919696E+04 E0= -.11919696E+04  d E =-.576346E-51
```

VASP's list of core levels for the supercell without the hole has it at -139.0723 eV. So the hole adds (-1191.970) − (-919.592) + (-139.072) + 0.639 = -410.811 eV to the level's depth.

| Site | Depth (eV) | Hole taken from | What it adds (eV) | Sum (eV) |
| --- | --- | --- | --- | --- |
| O1 | 517.690 | O1 | -643.879 | -126.189 |
| O2 | 517.152 | O2 | -644.418 | -127.266 |
| O3 | 516.949 | O16 | -644.435 | -127.486 |
| O4 | 517.037 | O15 | -644.417 | -127.380 |
| O5 | 516.763 | O15 | -644.417 | -127.654 |
| O6 | 516.929 | O16 | -644.435 | -127.506 |
| O7 | 517.716 | O8 | -643.883 | -126.167 |
| O8 | 517.774 | O8 | -643.883 | -126.110 |
| O9 | 516.861 | O15 | -644.417 | -127.556 |
| O10 | 516.939 | O10 | -644.587 | -127.648 |
| O11 | 516.642 | O11 | -644.455 | -127.813 |
| O12 | 516.550 | O12 | -644.305 | -127.755 |
| O13 | 517.701 | O1 | -643.879 | -126.179 |
| O14 | 517.754 | O1 | -643.879 | -126.126 |
| O15 | 517.032 | O15 | -644.417 | -127.385 |
| O16 | 516.788 | O16 | -644.435 | -127.647 |
| O17 | 517.774 | O1 | -643.879 | -126.106 |
| O18 | 516.730 | O12 | -644.305 | -127.574 |
| Si1 | 96.312 | Si6 | -112.710 | -16.398 |
| Si2 | 96.241 | Si6 | -112.710 | -16.469 |
| Si3 | 96.315 | Si6 | -112.710 | -16.395 |
| Si4 | 96.278 | Si6 | -112.710 | -16.432 |
| Si5 | 96.218 | Si6 | -112.710 | -16.493 |
| Si6 | 96.266 | Si6 | -112.710 | -16.444 |
| Sr1 | 129.892 | Sr1 | -253.416 | -123.524 |
| Sr2 | 129.604 | Sr2 | -253.385 | -123.781 |
| Cd1 | 403.434 | Cd1 | -593.571 | -190.137 |
| Pb1 | 141.849 | Pb1 | -410.794 | -268.945 |
| Pb2 | 141.799 | Pb2 | -410.798 | -268.999 |
| Pb3 | 141.374 | Pb3 | -410.811 | -269.437 |

### Sr2CdSi6Pb3O18, polymorph F1, ordering F1-7

Within 0.02 Å its space group is P1, and its cell of 60 atoms has these vectors in Å, which fix x, y and z: a₁ = (8.4392, 0.0057, 0.0025); a₂ = (-1.7064, 9.4995, -0.0071); a₃ = (-0.0327, -3.3462, 10.3362). Each atom's number in VASP's tables for this cell (a supercell has its own), its site and its fractional coordinates are:

(This output is printed above, under “Field gradients at the nuclei of Sr2CdSi6Pb3O18, polymorph F1”.)

(This table is printed above, under “NMR shieldings of Sr2CdSi6Pb3O18, polymorph F1”.)

The ground state in r²SCAN, on a 3×3×3 mesh, where the highest filled level is at 3.1068 and the lowest empty one at 7.1207 eV. Its core levels, by atom, are:

```
       N       E                     dE             d eps       ncg     rms          rms(c)
DAV:  10    -0.937377454415E+03   -0.48516E-06   -0.24994E-05  5592   0.296E-02
   1 F= -.93737745E+03 E0= -.93737745E+03  d E =-.218764E-41

the core state eigenenergies are
   1-  1s   -514.8075
   2-  1s   -514.8242
   3-  1s   -514.2567
   4-  1s   -514.1283
   5-  1s   -514.1516
   6-  1s   -514.3604
   7-  1s   -513.8559
   8-  1s   -514.0848
   9-  1s   -514.8273
  10-  1s   -514.8743
  11-  1s   -514.9295
  12-  1s   -513.5900
  13-  1s   -514.0552
  14-  1s   -513.6740
  15-  1s   -513.8134
  16-  1s   -514.0124
  17-  1s   -513.9606
  18-  1s   -514.9341
  19-  1s   -514.9315
  20-  1s   -514.8916
  21-  1s   -514.2302
  22-  1s   -513.8650
  23-  1s   -514.1505
  24-  1s   -514.1068
  25-  1s   -513.8975
  26-  1s   -514.1733
  27-  1s   -514.9246
  28-  1s   -514.8531
  29-  1s   -514.8044
  30-  1s   -513.9242
  31-  1s   -513.6988
  32-  1s   -513.9000
  33-  1s   -513.8398
  34-  1s   -513.9735
  35-  1s   -513.5173
  36-  1s   -514.8679
  37-  1s  -1803.2195  2s   -137.8123  2p    -93.4725
  38-  1s  -1803.1582  2s   -137.7557  2p    -93.4158
  39-  1s  -1803.2074  2s   -137.8063  2p    -93.4663
  40-  1s  -1803.0199  2s   -137.6260  2p    -93.2857
  41-  1s  -1803.1676  2s   -137.7487  2p    -93.4094
  42-  1s  -1803.0844  2s   -137.7163  2p    -93.3748
  43-  1s  -1803.1522  2s   -137.7343  2p    -93.3949
  44-  1s  -1803.0042  2s   -137.6387  2p    -93.2971
  45-  1s  -1803.0535  2s   -137.6233  2p    -93.2846
  46-  1s  -1803.1946  2s   -137.7714  2p    -93.4324
  47-  1s  -1803.1928  2s   -137.7769  2p    -93.4376
  48-  1s  -1803.1034  2s   -137.7060  2p    -93.3658
  49-  1s -16008.6502  2s  -2175.5420  2p  -1936.7383  3s   -335.0201  3p   -256.6718
       3d   -126.9288
  50-  1s -16008.6969  2s  -2175.5885  2p  -1936.7849  3s   -335.0648  3p   -256.7164
       3d   -126.9735
  51-  1s -16008.6845  2s  -2175.5755  2p  -1936.7719  3s   -335.0521  3p   -256.7038
       3d   -126.9608
  52-  1s -16008.3559  2s  -2175.2616  2p  -1936.4560  3s   -334.7647  3p   -256.4169
       3d   -126.6741
  53-  1s -26622.5516  2s  -3968.1391  2p  -3565.5480  3s   -742.4260  3p   -609.1250
       3d   -400.4748  4s   -103.4905  4p    -63.9278
  54-  1s -26622.6544  2s  -3968.2410  2p  -3565.6500  3s   -742.5257  3p   -609.2248
       3d   -400.5748  4s   -103.5863  4p    -64.0230
  55-  1s -88306.7388  2s -15831.9904  2p -13586.7649  3s  -3814.9296  3p  -3169.4898
       3d  -2513.3409  4s   -869.6516  4p   -657.0541  4d   -410.8267  4f   -138.9561
       5p    -83.5512  5p    -83.5512
  56-  1s -88306.6799  2s -15831.9327  2p -13586.7071  3s  -3814.8744  3p  -3169.4347
       3d  -2513.2855  4s   -869.5993  4p   -657.0021  4d   -410.7749  4f   -138.9046
       5p    -83.5033  5p    -83.5033
  57-  1s -88306.7049  2s -15831.9578  2p -13586.7322  3s  -3814.8993  3p  -3169.4596
       3d  -2513.3104  4s   -869.6241  4p   -657.0268  4d   -410.7996  4f   -138.9293
       5p    -83.5280  5p    -83.5280
  58-  1s -88306.7741  2s -15832.0257  2p -13586.8002  3s  -3814.9644  3p  -3169.5246
       3d  -2513.3757  4s   -869.6859  4p   -657.0884  4d   -410.8609  4f   -138.9902
       5p    -83.5847  5p    -83.5847
  59-  1s -88306.2164  2s -15831.4744  2p -13586.2487  3s  -3814.4177  3p  -3168.9780
       3d  -2512.8286  4s   -869.1468  4p   -656.5503  4d   -410.3239  4f   -138.4540
       5p    -83.0685  5p    -83.0685
  60-  1s -88306.1820  2s -15831.4413  2p -13586.2156  3s  -3814.3860  3p  -3168.9464
       3d  -2512.7968  4s   -869.1176  4p   -656.5214  4d   -410.2952  4f   -138.4256
       5p    -83.0471  5p    -83.0471
```

The ground state in LAK, on a 3×3×3 mesh, where the highest filled level is at 3.2396 and the lowest empty one at 7.3056 eV. Its core levels, by atom, are:

```
       N       E                     dE             d eps       ncg     rms          rms(c)
DAV:  14     0.610191600269E+02    0.55434E-05   -0.11191E-05  5152   0.243E-02
   1 F= 0.61019160E+02 E0= 0.61019160E+02  d E =-.370534E-29

the core state eigenenergies are
   1-  1s   -515.4185
   2-  1s   -515.4324
   3-  1s   -514.7707
   4-  1s   -514.6526
   5-  1s   -514.6480
   6-  1s   -514.8578
   7-  1s   -514.3488
   8-  1s   -514.5941
   9-  1s   -515.4478
  10-  1s   -515.4890
  11-  1s   -515.5410
  12-  1s   -514.1172
  13-  1s   -514.5490
  14-  1s   -514.1994
  15-  1s   -514.3169
  16-  1s   -514.5166
  17-  1s   -514.4838
  18-  1s   -515.5566
  19-  1s   -515.5408
  20-  1s   -515.5107
  21-  1s   -514.7304
  22-  1s   -514.3728
  23-  1s   -514.6396
  24-  1s   -514.6317
  25-  1s   -514.3757
  26-  1s   -514.6763
  27-  1s   -515.5420
  28-  1s   -515.4551
  29-  1s   -515.4172
  30-  1s   -514.4298
  31-  1s   -514.2267
  32-  1s   -514.3955
  33-  1s   -514.3360
  34-  1s   -514.4956
  35-  1s   -514.0575
  36-  1s   -515.4836
  37-  1s  -1806.1044  2s   -139.8813  2p    -95.1844
  38-  1s  -1806.0448  2s   -139.8274  2p    -95.1302
  39-  1s  -1806.1007  2s   -139.8845  2p    -95.1873
  40-  1s  -1805.9090  2s   -139.6989  2p    -95.0015
  41-  1s  -1806.0548  2s   -139.8207  2p    -95.1241
  42-  1s  -1805.9762  2s   -139.7901  2p    -95.0919
  43-  1s  -1806.0356  2s   -139.8028  2p    -95.1062
  44-  1s  -1805.8906  2s   -139.7069  2p    -95.0087
  45-  1s  -1805.9395  2s   -139.6955  2p    -94.9992
  46-  1s  -1806.0795  2s   -139.8429  2p    -95.1463
  47-  1s  -1806.0805  2s   -139.8487  2p    -95.1522
  48-  1s  -1805.9953  2s   -139.7820  2p    -95.0847
  49-  1s -16025.0548  2s  -2184.0736  2p  -1946.1803  3s   -338.9399  3p   -260.3780
       3d   -130.1473
  50-  1s -16025.0956  2s  -2184.1143  2p  -1946.2212  3s   -338.9791  3p   -260.4172
       3d   -130.1866
  51-  1s -16025.0882  2s  -2184.1062  2p  -1946.2131  3s   -338.9712  3p   -260.4093
       3d   -130.1786
  52-  1s -16024.7378  2s  -2183.7699  2p  -1945.8748  3s   -338.6604  3p   -260.0990
       3d   -129.8686
  53-  1s -26643.4548  2s  -3979.5222  2p  -3577.9396  3s   -746.7415  3p   -613.4750
       3d   -405.1600  4s   -105.0812  4p    -65.4178
  54-  1s -26643.5688  2s  -3979.6353  2p  -3578.0529  3s   -746.8520  3p   -613.5855
       3d   -405.2707  4s   -105.1862  4p    -65.5221
  55-  1s -88341.3354  2s -15854.3452  2p -13611.3585  3s  -3825.1001  3p  -3180.2574
       3d  -2525.4444  4s   -874.4583  4p   -661.7948  4d   -415.6800  4f   -143.3296
       5p    -85.0551  5p    -85.0551
  56-  1s -88341.2684  2s -15854.2791  2p -13611.2921  3s  -3825.0374  3p  -3180.1948
       3d  -2525.3815  4s   -874.4002  4p   -661.7369  4d   -415.6225  4f   -143.2727
       5p    -85.0087  5p    -85.0087
  57-  1s -88341.2966  2s -15854.3075  2p -13611.3206  3s  -3825.0657  3p  -3180.2230
       3d  -2525.4098  4s   -874.4283  4p   -661.7650  4d   -415.6506  4f   -143.3008
       5p    -85.0364  5p    -85.0364
  58-  1s -88341.3724  2s -15854.3823  2p -13611.3957  3s  -3825.1363  3p  -3180.2936
       3d  -2525.4808  4s   -874.4933  4p   -661.8297  4d   -415.7149  4f   -143.3642
       5p    -85.0868  5p    -85.0868
  59-  1s -88340.8207  2s -15853.8383  2p -13610.8514  3s  -3824.5964  3p  -3179.7537
       3d  -2524.9406  4s   -873.9604  4p   -661.2980  4d   -415.1842  4f   -142.8342
       5p    -84.5740  5p    -84.5740
  60-  1s -88340.7788  2s -15853.7975  2p -13610.8106  3s  -3824.5558  3p  -3179.7131
       3d  -2524.9000  4s   -873.9202  4p   -661.2580  4d   -415.1443  4f   -142.7943
       5p    -84.5395  5p    -84.5395
```

A level's depth is the highest filled level less its own energy:

| Site | Shell | Depth in r²SCAN (eV) | Depth in LAK (eV) |
| --- | --- | --- | --- |
| O1 | 1s | 517.914 | 518.658 |
| O2 | 1s | 517.931 | 518.672 |
| O3 | 1s | 517.364 | 518.010 |
| O4 | 1s | 517.235 | 517.892 |
| O5 | 1s | 517.258 | 517.888 |
| O6 | 1s | 517.467 | 518.097 |
| O7 | 1s | 516.963 | 517.588 |
| O8 | 1s | 517.192 | 517.834 |
| O9 | 1s | 517.934 | 518.687 |
| O10 | 1s | 517.981 | 518.729 |
| O11 | 1s | 518.036 | 518.781 |
| O12 | 1s | 516.697 | 517.357 |
| O13 | 1s | 517.162 | 517.789 |
| O14 | 1s | 516.781 | 517.439 |
| O15 | 1s | 516.920 | 517.557 |
| O16 | 1s | 517.119 | 517.756 |
| O17 | 1s | 517.067 | 517.723 |
| O18 | 1s | 518.041 | 518.796 |
| O19 | 1s | 518.038 | 518.780 |
| O20 | 1s | 517.998 | 518.750 |
| O21 | 1s | 517.337 | 517.970 |
| O22 | 1s | 516.972 | 517.612 |
| O23 | 1s | 517.257 | 517.879 |
| O24 | 1s | 517.214 | 517.871 |
| O25 | 1s | 517.004 | 517.615 |
| O26 | 1s | 517.280 | 517.916 |
| O27 | 1s | 518.031 | 518.782 |
| O28 | 1s | 517.960 | 518.695 |
| O29 | 1s | 517.911 | 518.657 |
| O30 | 1s | 517.031 | 517.669 |
| O31 | 1s | 516.806 | 517.466 |
| O32 | 1s | 517.007 | 517.635 |
| O33 | 1s | 516.947 | 517.576 |
| O34 | 1s | 517.080 | 517.735 |
| O35 | 1s | 516.624 | 517.297 |
| O36 | 1s | 517.975 | 518.723 |
| Si1 | 2p | 96.579 | 98.424 |
| Si2 | 2p | 96.523 | 98.370 |
| Si3 | 2p | 96.573 | 98.427 |
| Si4 | 2p | 96.393 | 98.241 |
| Si5 | 2p | 96.516 | 98.364 |
| Si6 | 2p | 96.482 | 98.331 |
| Si7 | 2p | 96.502 | 98.346 |
| Si8 | 2p | 96.404 | 98.248 |
| Si9 | 2p | 96.391 | 98.239 |
| Si10 | 2p | 96.539 | 98.386 |
| Si11 | 2p | 96.544 | 98.392 |
| Si12 | 2p | 96.473 | 98.324 |
| Sr1 | 3d | 130.036 | 133.387 |
| Sr2 | 3d | 130.080 | 133.426 |
| Sr3 | 3d | 130.068 | 133.418 |
| Sr4 | 3d | 129.781 | 133.108 |
| Cd1 | 3d | 403.582 | 408.400 |
| Cd2 | 3d | 403.682 | 408.510 |
| Pb1 | 4f | 142.063 | 146.569 |
| Pb2 | 4f | 142.011 | 146.512 |
| Pb3 | 4f | 142.036 | 146.540 |
| Pb4 | 4f | 142.097 | 146.604 |
| Pb5 | 4f | 141.561 | 146.074 |
| Pb6 | 4f | 141.532 | 146.034 |

Its holes are made in a supercell of 60 atoms, in which a hole's images lie at least 8.4 Å away. The electron leaves the cell, whose charge a uniform background cancels.

The charge's images are screened by the electrons' permittivity, which r²SCAN gives, for independent particles and at zero frequency, as:

```
  frequency dependent      REAL DIELECTRIC FUNCTION (independent particle, no local field effects) density-density
     E(ev)        X           Y           Z
  ------------------------------------------------
    0.000000    3.447397    3.360821    3.359510
```

Only the diagonal is shown and used.

With it, Ewald's sum for a point charge in this supercell gives 0.636 eV, which the images have taken off the hole's energy and is added back.

A hole in O4's 1s shell, on a 2×2×2 mesh. The settings with the hole are below, and then the last cycles without it and with it.

```
ENCUT = 450
LREAL = Auto
NBANDS = 185
ISMEAR = 0
SIGMA = 0.03
METAGGA = R2SCAN
ICORELEVEL = 2
CLNT = 1
CLN = 1
CLL = 0
CLZ = 1
NELECT = 352.0

       N       E                     dE             d eps       ncg     rms          rms(c)
DAV:   7    -0.919942476452E+03   -0.73869E-05   -0.94563E-04  3648   0.107E-01    0.696E-02
DAV:   8    -0.919942459634E+03    0.16818E-04   -0.13437E-04  1720   0.516E-02
   1 F= -.91994246E+03 E0= -.91994246E+03  d E =-.383086E-12
the core state eigenenergies are
   1-  1s   -514.7652

       N       E                     dE             d eps       ncg     rms          rms(c)
DAV:  13    -0.105013811149E+04    0.11357E-03   -0.10758E-03  3752   0.120E-01    0.104E-01
DAV:  14    -0.105013814033E+04   -0.28833E-04   -0.17651E-04  2384   0.522E-02
   1 F= -.10501381E+04 E0= -.10501381E+04  d E =-.420785E-34
```

VASP's list of core levels for the supercell without the hole has it at -514.7652 eV. So the hole adds (-1050.138) − (-919.942) + (-514.765) + 0.636 = -644.324 eV to the level's depth.

A hole in O16's 1s shell, on a 2×2×2 mesh. The settings with the hole are below, and then the last cycles without it and with it.

```
ENCUT = 450
LREAL = Auto
NBANDS = 185
ISMEAR = 0
SIGMA = 0.03
METAGGA = R2SCAN
ICORELEVEL = 2
CLNT = 1
CLN = 1
CLL = 0
CLZ = 1
NELECT = 352.0

       N       E                     dE             d eps       ncg     rms          rms(c)
DAV:   7    -0.919943657608E+03   -0.62360E-05   -0.86424E-04  3608   0.103E-01    0.679E-02
DAV:   8    -0.919943634558E+03    0.23050E-04   -0.14201E-04  1768   0.534E-02
   1 F= -.91994363E+03 E0= -.91994363E+03  d E =-.857487E-16
the core state eigenenergies are
   1-  1s   -514.6536

       N       E                     dE             d eps       ncg     rms          rms(c)
DAV:  13    -0.105035666426E+04   -0.22839E-04   -0.14065E-03  3592   0.128E-01    0.131E-01
DAV:  14    -0.105035663250E+04    0.31763E-04   -0.16391E-04  2160   0.431E-02
   1 F= -.10503566E+04 E0= -.10503566E+04  d E =-.498115E-32
```

VASP's list of core levels for the supercell without the hole has it at -514.6536 eV. So the hole adds (-1050.357) − (-919.944) + (-514.654) + 0.636 = -644.430 eV to the level's depth.

A hole in O18's 1s shell, on a 2×2×2 mesh. The settings with the hole are below, and then the last cycles without it and with it.

```
ENCUT = 450
LREAL = Auto
NBANDS = 185
ISMEAR = 0
SIGMA = 0.03
METAGGA = R2SCAN
ICORELEVEL = 2
CLNT = 1
CLN = 1
CLL = 0
CLZ = 1
NELECT = 352.0

       N       E                     dE             d eps       ncg     rms          rms(c)
DAV:   7    -0.919945156763E+03   -0.73679E-05   -0.92988E-04  3622   0.109E-01    0.697E-02
DAV:   8    -0.919945137055E+03    0.19708E-04   -0.14755E-04  1736   0.511E-02
   1 F= -.91994514E+03 E0= -.91994514E+03  d E =-.359819E-12
the core state eigenenergies are
   1-  1s   -515.6221

       N       E                     dE             d eps       ncg     rms          rms(c)
DAV:  13    -0.104885476980E+04    0.20513E-03   -0.23422E-03  3840   0.185E-01    0.129E-01
DAV:  14    -0.104885478772E+04   -0.17917E-04   -0.43607E-04  2968   0.676E-02
   1 F= -.10488548E+04 E0= -.10488548E+04  d E =-.503540E-25
```

VASP's list of core levels for the supercell without the hole has it at -515.6221 eV. So the hole adds (-1048.855) − (-919.945) + (-515.622) + 0.636 = -643.895 eV to the level's depth.

A hole in O21's 1s shell, on a 2×2×2 mesh. The settings with the hole are below, and then the last cycles without it and with it.

```
ENCUT = 450
LREAL = Auto
NBANDS = 185
ISMEAR = 0
SIGMA = 0.03
METAGGA = R2SCAN
ICORELEVEL = 2
CLNT = 1
CLN = 1
CLL = 0
CLZ = 1
NELECT = 352.0

       N       E                     dE             d eps       ncg     rms          rms(c)
DAV:   7    -0.919944649338E+03    0.99206E-05   -0.10082E-03  3816   0.125E-01    0.729E-02
DAV:   8    -0.919944638197E+03    0.11141E-04   -0.16121E-04  1912   0.595E-02
   1 F= -.91994464E+03 E0= -.91994464E+03  d E =-.384946E-14
the core state eigenenergies are
   1-  1s   -514.8711

       N       E                     dE             d eps       ncg     rms          rms(c)
DAV:  14    -0.105033221218E+04   -0.96061E-05   -0.69967E-04  3792   0.870E-02    0.945E-02
DAV:  15    -0.105033216407E+04    0.48107E-04   -0.91175E-05  1864   0.439E-02
   1 F= -.10503322E+04 E0= -.10503322E+04  d E =-.264719E-19
```

VASP's list of core levels for the supercell without the hole has it at -514.8711 eV. So the hole adds (-1050.332) − (-919.945) + (-514.871) + 0.636 = -644.622 eV to the level's depth.

A hole in O25's 1s shell, on a 2×2×2 mesh. The settings with the hole are below, and then the last cycles without it and with it.

```
ENCUT = 450
LREAL = Auto
NBANDS = 185
ISMEAR = 0
SIGMA = 0.03
METAGGA = R2SCAN
ICORELEVEL = 2
CLNT = 1
CLN = 1
CLL = 0
CLZ = 1
NELECT = 352.0

       N       E                     dE             d eps       ncg     rms          rms(c)
DAV:   7    -0.919948272329E+03    0.61980E-05   -0.92162E-04  3520   0.109E-01    0.700E-02
DAV:   8    -0.919948251114E+03    0.21215E-04   -0.14550E-04  1728   0.540E-02
   1 F= -.91994825E+03 E0= -.91994825E+03  d E =-.848915E-12
the core state eigenenergies are
   1-  1s   -514.5399

       N       E                     dE             d eps       ncg     rms          rms(c)
DAV:  13    -0.105069731914E+04    0.19924E-03   -0.20230E-03  4096   0.174E-01    0.121E-01
DAV:  14    -0.105069729119E+04    0.27947E-04   -0.35263E-04  2888   0.509E-02
   1 F= -.10506973E+04 E0= -.10506973E+04  d E =-.390495E-12
```

VASP's list of core levels for the supercell without the hole has it at -514.5399 eV. So the hole adds (-1050.697) − (-919.948) + (-514.540) + 0.636 = -644.653 eV to the level's depth.

A hole in O28's 1s shell, on a 2×2×2 mesh. The settings with the hole are below, and then the last cycles without it and with it.

```
ENCUT = 450
LREAL = Auto
NBANDS = 185
ISMEAR = 0
SIGMA = 0.03
METAGGA = R2SCAN
ICORELEVEL = 2
CLNT = 1
CLN = 1
CLL = 0
CLZ = 1
NELECT = 352.0

       N       E                     dE             d eps       ncg     rms          rms(c)
DAV:   7    -0.919943225392E+03    0.13420E-04   -0.10362E-03  3664   0.117E-01    0.714E-02
DAV:   8    -0.919943209036E+03    0.16356E-04   -0.15420E-04  1768   0.499E-02
   1 F= -.91994321E+03 E0= -.91994321E+03  d E =-.501461E-13
the core state eigenenergies are
   1-  1s   -515.5437

       N       E                     dE             d eps       ncg     rms          rms(c)
DAV:  13    -0.104900528435E+04    0.15512E-03   -0.18020E-03  3664   0.141E-01    0.142E-01
DAV:  14    -0.104900523347E+04    0.50879E-04   -0.44566E-04  2976   0.678E-02
   1 F= -.10490052E+04 E0= -.10490052E+04  d E =-.541249E-27
```

VASP's list of core levels for the supercell without the hole has it at -515.5437 eV. So the hole adds (-1049.005) − (-919.943) + (-515.544) + 0.636 = -643.969 eV to the level's depth.

A hole in O33's 1s shell, on a 2×2×2 mesh. The settings with the hole are below, and then the last cycles without it and with it.

```
ENCUT = 450
LREAL = Auto
NBANDS = 185
ISMEAR = 0
SIGMA = 0.03
METAGGA = R2SCAN
ICORELEVEL = 2
CLNT = 1
CLN = 1
CLL = 0
CLZ = 1
NELECT = 352.0

       N       E                     dE             d eps       ncg     rms          rms(c)
DAV:   7    -0.919947268181E+03   -0.83318E-05   -0.10463E-03  3615   0.114E-01    0.713E-02
DAV:   8    -0.919947251210E+03    0.16971E-04   -0.14509E-04  1744   0.532E-02
   1 F= -.91994725E+03 E0= -.91994725E+03  d E =-.177990E-13
the core state eigenenergies are
   1-  1s   -514.4811

       N       E                     dE             d eps       ncg     rms          rms(c)
DAV:  14    -0.105050045313E+04    0.14696E-03   -0.85233E-04  3576   0.120E-01    0.687E-02
DAV:  15    -0.105050045102E+04    0.21114E-05   -0.22880E-04  2280   0.554E-02
   1 F= -.10505005E+04 E0= -.10505005E+04  d E =-.274084E-33
```

VASP's list of core levels for the supercell without the hole has it at -514.4811 eV. So the hole adds (-1050.500) − (-919.947) + (-514.481) + 0.636 = -644.398 eV to the level's depth.

A hole in O35's 1s shell, on a 2×2×2 mesh. The settings with the hole are below, and then the last cycles without it and with it.

```
ENCUT = 450
LREAL = Auto
NBANDS = 185
ISMEAR = 0
SIGMA = 0.03
METAGGA = R2SCAN
ICORELEVEL = 2
CLNT = 1
CLN = 1
CLL = 0
CLZ = 1
NELECT = 352.0

       N       E                     dE             d eps       ncg     rms          rms(c)
DAV:   7    -0.919947228025E+03   -0.24671E-04   -0.98575E-04  3568   0.110E-01    0.689E-02
DAV:   8    -0.919947210533E+03    0.17493E-04   -0.14617E-04  1760   0.540E-02
   1 F= -.91994721E+03 E0= -.91994721E+03  d E =-.387113E-12
the core state eigenenergies are
   1-  1s   -514.1600

       N       E                     dE             d eps       ncg     rms          rms(c)
DAV:  13    -0.105053158701E+04    0.60566E-04   -0.11001E-03  3312   0.109E-01    0.112E-01
DAV:  14    -0.105053154059E+04    0.46416E-04   -0.44434E-04  3024   0.773E-02
   1 F= -.10505315E+04 E0= -.10505315E+04  d E =-.665487E-27
```

VASP's list of core levels for the supercell without the hole has it at -514.1600 eV. So the hole adds (-1050.532) − (-919.947) + (-514.160) + 0.636 = -644.108 eV to the level's depth.

A hole in Si1's 2p shell, on a 2×2×2 mesh. The settings with the hole are below, and then the last cycles without it and with it.

```
ENCUT = 450
LREAL = Auto
NBANDS = 185
ISMEAR = 0
SIGMA = 0.03
METAGGA = R2SCAN
ICORELEVEL = 2
CLNT = 2
CLN = 2
CLL = 1
CLZ = 1
NELECT = 352.0

       N       E                     dE             d eps       ncg     rms          rms(c)
DAV:   7    -0.919932815398E+03    0.31927E-04   -0.74074E-04  3670   0.105E-01    0.680E-02
DAV:   8    -0.919932810661E+03    0.47369E-05   -0.16141E-04  1788   0.454E-02
   1 F= -.91993281E+03 E0= -.91993281E+03  d E =-.823263E-34
the core state eigenenergies are
  37-  1s  -1803.7955  2s   -138.3915  2p    -94.0517

       N       E                     dE             d eps       ncg     rms          rms(c)
DAV:  15    -0.939244393729E+03    0.11159E-03   -0.23958E-04  2662   0.697E-02    0.574E-02
DAV:  16    -0.939244353645E+03    0.40085E-04   -0.46581E-04  3148   0.707E-02
   1 F= -.93924435E+03 E0= -.93924435E+03  d E =-.114972E-15
```

VASP's list of core levels for the supercell without the hole has it at -94.0517 eV. So the hole adds (-939.244) − (-919.933) + (-94.052) + 0.636 = -112.727 eV to the level's depth.

A hole in Si9's 2p shell, on a 2×2×2 mesh. The settings with the hole are below, and then the last cycles without it and with it.

```
ENCUT = 450
LREAL = Auto
NBANDS = 185
ISMEAR = 0
SIGMA = 0.03
METAGGA = R2SCAN
ICORELEVEL = 2
CLNT = 2
CLN = 2
CLL = 1
CLZ = 1
NELECT = 352.0

       N       E                     dE             d eps       ncg     rms          rms(c)
DAV:   7    -0.919933122235E+03    0.34299E-04   -0.80930E-04  3683   0.109E-01    0.680E-02
DAV:   8    -0.919933116838E+03    0.53964E-05   -0.16277E-04  1811   0.466E-02
   1 F= -.91993312E+03 E0= -.91993312E+03  d E =-.992927E-19
the core state eigenenergies are
  37-  1s  -1803.6301  2s   -138.2036  2p    -93.8647

       N       E                     dE             d eps       ncg     rms          rms(c)
DAV:  15    -0.939385791756E+03    0.98159E-04   -0.18312E-03  3342   0.125E-01    0.650E-02
DAV:  16    -0.939385789932E+03    0.18241E-05   -0.11461E-04  1926   0.379E-02
   1 F= -.93938579E+03 E0= -.93938579E+03  d E =-.157838E-19
```

VASP's list of core levels for the supercell without the hole has it at -93.8647 eV. So the hole adds (-939.386) − (-919.933) + (-93.865) + 0.636 = -112.681 eV to the level's depth.

A hole in Sr2's 3d shell, on a 2×2×2 mesh. The settings with the hole are below, and then the last cycles without it and with it.

```
ENCUT = 450
LREAL = Auto
NBANDS = 185
ISMEAR = 0
SIGMA = 0.03
METAGGA = R2SCAN
ICORELEVEL = 2
CLNT = 3
CLN = 3
CLL = 2
CLZ = 1
NELECT = 352.0

       N       E                     dE             d eps       ncg     rms          rms(c)
DAV:   7    -0.924681881264E+03    0.12140E-03   -0.13240E-03  3608   0.141E-01    0.823E-02
DAV:   8    -0.924681910210E+03   -0.28946E-04   -0.23866E-04  2376   0.485E-02
   1 F= -.92468191E+03 E0= -.92468191E+03  d E =-.400260E-34
the core state eigenenergies are
  49-  1s -16009.1653  2s  -2176.0556  2p  -1937.2521  3s   -335.5295  3p   -257.1811
       3d   -127.4382

       N       E                     dE             d eps       ncg     rms          rms(c)
DAV:  13    -0.105129974408E+04    0.17222E-03   -0.63036E-04  2608   0.894E-02    0.159E-01
DAV:  14    -0.105129970831E+04    0.35769E-04   -0.29763E-04  2840   0.582E-02
   1 F= -.10512997E+04 E0= -.10512997E+04  d E =-.516320E-23
```

VASP's list of core levels for the supercell without the hole has it at -127.4382 eV. So the hole adds (-1051.300) − (-924.682) + (-127.438) + 0.636 = -253.420 eV to the level's depth.

A hole in Sr4's 3d shell, on a 2×2×2 mesh. The settings with the hole are below, and then the last cycles without it and with it.

```
ENCUT = 450
LREAL = Auto
NBANDS = 185
ISMEAR = 0
SIGMA = 0.03
METAGGA = R2SCAN
ICORELEVEL = 2
CLNT = 3
CLN = 3
CLL = 2
CLZ = 1
NELECT = 352.0

       N       E                     dE             d eps       ncg     rms          rms(c)
DAV:   7    -0.924689324053E+03    0.23143E-03   -0.14950E-03  3624   0.150E-01    0.918E-02
DAV:   8    -0.924689377648E+03   -0.53595E-04   -0.31214E-04  2544   0.517E-02
   1 F= -.92468938E+03 E0= -.92468938E+03  d E =-.895417E-11
the core state eigenenergies are
  49-  1s -16008.8185  2s  -2175.7229  2p  -1936.9175  3s   -335.2241  3p   -256.8762
       3d   -127.1333

       N       E                     dE             d eps       ncg     rms          rms(c)
DAV:  13    -0.105157637292E+04    0.95412E-04   -0.50116E-04  3096   0.695E-02    0.120E-01
DAV:  14    -0.105157636653E+04    0.63928E-05   -0.69273E-05  1696   0.322E-02
   1 F= -.10515764E+04 E0= -.10515764E+04  d E =-.145827E-34
```

VASP's list of core levels for the supercell without the hole has it at -127.1333 eV. So the hole adds (-1051.576) − (-924.689) + (-127.133) + 0.636 = -253.384 eV to the level's depth.

A hole in Cd2's 3d shell, on a 2×2×2 mesh. The settings with the hole are below, and then the last cycles without it and with it.

```
ENCUT = 450
LREAL = Auto
NBANDS = 185
ISMEAR = 0
SIGMA = 0.03
METAGGA = R2SCAN
ICORELEVEL = 2
CLNT = 4
CLN = 3
CLL = 2
CLZ = 1
NELECT = 352.0

       N       E                     dE             d eps       ncg     rms          rms(c)
DAV:   6    -0.920020557148E+03    0.27675E-03   -0.61931E-03  4616   0.293E-01    0.138E-01
DAV:   7    -0.920020502433E+03    0.54716E-04   -0.58834E-04  3304   0.893E-02
   1 F= -.92002050E+03 E0= -.92002050E+03  d E =-.844480E-17
the core state eigenenergies are
  53-  1s -26623.0976  2s  -3968.6842  2p  -3566.0933  3s   -742.9684  3p   -609.6675
       3d   -401.0175  4s   -104.0279  4p    -64.4644

       N       E                     dE             d eps       ncg     rms          rms(c)
DAV:  13    -0.111321793068E+04    0.51155E-04   -0.19336E-03  3088   0.149E-01    0.869E-02
DAV:  14    -0.111321794938E+04   -0.18698E-04   -0.32420E-04  2584   0.594E-02
   1 F= -.11132179E+04 E0= -.11132179E+04  d E =-.922801E-33
```

VASP's list of core levels for the supercell without the hole has it at -401.0175 eV. So the hole adds (-1113.218) − (-920.021) + (-401.017) + 0.636 = -593.579 eV to the level's depth.

A hole in Pb2's 4f shell, on a 2×2×2 mesh. The settings with the hole are below, and then the last cycles without it and with it.

```
ENCUT = 450
LREAL = Auto
NBANDS = 191
ISMEAR = 0
SIGMA = 0.03
NELECT = 364.0
METAGGA = R2SCAN
ICORELEVEL = 2
CLNT = 5
CLN = 4
CLL = 3
CLZ = 1

       N       E                     dE             d eps       ncg     rms          rms(c)
DAV:   7    -0.919558655579E+03    0.59432E-04   -0.79900E-04  3600   0.111E-01    0.652E-02
DAV:   8    -0.919558658801E+03   -0.32223E-05   -0.14752E-04  2016   0.551E-02
   1 F= -.91955866E+03 E0= -.91955866E+03  d E =-.151119E-48
the core state eigenenergies are
  55-  1s -88307.2421  2s -15832.4975  2p -13587.2716  3s  -3815.4427  3p  -3170.0031
       3d  -2513.8535  4s   -870.1730  4p   -657.5764  4d   -411.3497  4f   -139.4798
       5p    -84.0859  5p    -84.0859

       N       E                     dE             d eps       ncg     rms          rms(c)
DAV:  12    -0.119153196821E+04    0.76606E-04   -0.69580E-04  3354   0.879E-02    0.129E-01
DAV:  13    -0.119153197734E+04   -0.91284E-05   -0.44016E-04  3136   0.758E-02
   1 F= -.11915320E+04 E0= -.11915320E+04  d E =-.290366E-24
```

VASP's list of core levels for the supercell without the hole has it at -139.4798 eV. So the hole adds (-1191.532) − (-919.559) + (-139.480) + 0.636 = -410.817 eV to the level's depth.

A hole in Pb4's 4f shell, on a 2×2×2 mesh. The settings with the hole are below, and then the last cycles without it and with it.

```
ENCUT = 450
LREAL = Auto
NBANDS = 191
ISMEAR = 0
SIGMA = 0.03
NELECT = 364.0
METAGGA = R2SCAN
ICORELEVEL = 2
CLNT = 5
CLN = 4
CLL = 3
CLZ = 1

       N       E                     dE             d eps       ncg     rms          rms(c)
DAV:   7    -0.919555060309E+03    0.65033E-04   -0.84567E-04  3611   0.115E-01    0.672E-02
DAV:   8    -0.919555065533E+03   -0.52241E-05   -0.15854E-04  2088   0.574E-02
   1 F= -.91955507E+03 E0= -.91955507E+03  d E =-.103664E-27
the core state eigenenergies are
  55-  1s -88307.3314  2s -15832.5854  2p -13587.3598  3s  -3815.5275  3p  -3170.0878
       3d  -2513.9385  4s   -870.2542  4p   -657.6572  4d   -411.4303  4f   -139.5599
       5p    -84.1615  5p    -84.1615

       N       E                     dE             d eps       ncg     rms          rms(c)
DAV:  12    -0.119144059129E+04   -0.55506E-05   -0.70593E-04  3491   0.793E-02    0.152E-01
DAV:  13    -0.119144058178E+04    0.95111E-05   -0.85517E-05  1776   0.409E-02
   1 F= -.11914406E+04 E0= -.11914406E+04  d E =-.209673E-38
```

VASP's list of core levels for the supercell without the hole has it at -139.5599 eV. So the hole adds (-1191.441) − (-919.555) + (-139.560) + 0.636 = -410.809 eV to the level's depth.

A hole in Pb5's 4f shell, on a 2×2×2 mesh. The settings with the hole are below, and then the last cycles without it and with it.

```
ENCUT = 450
LREAL = Auto
NBANDS = 191
ISMEAR = 0
SIGMA = 0.03
NELECT = 364.0
METAGGA = R2SCAN
ICORELEVEL = 2
CLNT = 5
CLN = 4
CLL = 3
CLZ = 1

       N       E                     dE             d eps       ncg     rms          rms(c)
DAV:   7    -0.919518421558E+03    0.79057E-04   -0.99428E-04  3793   0.120E-01    0.698E-02
DAV:   8    -0.919518425006E+03   -0.34481E-05   -0.15911E-04  2009   0.545E-02
   1 F= -.91951843E+03 E0= -.91951843E+03  d E =-.127519E-19
the core state eigenenergies are
  55-  1s -88306.7721  2s -15832.0325  2p -13586.8067  3s  -3814.9792  3p  -3169.5396
       3d  -2513.3898  4s   -869.7135  4p   -657.1176  4d   -410.8915  4f   -139.0221
       5p    -83.6436  5p    -83.6436

       N       E                     dE             d eps       ncg     rms          rms(c)
DAV:  12    -0.119195087889E+04    0.18976E-03   -0.16055E-03  3489   0.137E-01    0.156E-01
DAV:  13    -0.119195091042E+04   -0.31524E-04   -0.34549E-04  3088   0.695E-02
   1 F= -.11919509E+04 E0= -.11919509E+04  d E =-.743446-156
```

VASP's list of core levels for the supercell without the hole has it at -139.0221 eV. So the hole adds (-1191.951) − (-919.518) + (-139.022) + 0.636 = -410.818 eV to the level's depth.

A hole in Pb6's 4f shell, on a 2×2×2 mesh. The settings with the hole are below, and then the last cycles without it and with it.

```
ENCUT = 450
LREAL = Auto
NBANDS = 191
ISMEAR = 0
SIGMA = 0.03
NELECT = 364.0
METAGGA = R2SCAN
ICORELEVEL = 2
CLNT = 5
CLN = 4
CLL = 3
CLZ = 1

       N       E                     dE             d eps       ncg     rms          rms(c)
DAV:   7    -0.919525782680E+03    0.51490E-04   -0.82284E-04  3644   0.114E-01    0.596E-02
DAV:   8    -0.919525781879E+03    0.80007E-06   -0.14557E-04  1960   0.537E-02
   1 F= -.91952578E+03 E0= -.91952578E+03  d E =-.258806E-45
the core state eigenenergies are
  55-  1s -88306.7313  2s -15831.9931  2p -13586.7672  3s  -3814.9412  3p  -3169.5016
       3d  -2513.3517  4s   -869.6779  4p   -657.0823  4d   -410.8565  4f   -138.9874
       5p    -83.6161  5p    -83.6161

       N       E                     dE             d eps       ncg     rms          rms(c)
DAV:  14    -0.119200171011E+04   -0.43328E-04   -0.61910E-04  3403   0.827E-02    0.454E-02
DAV:  15    -0.119200170026E+04    0.98486E-05   -0.77368E-05  1696   0.415E-02
   1 F= -.11920017E+04 E0= -.11920017E+04  d E =-.116846E-62
```

VASP's list of core levels for the supercell without the hole has it at -138.9874 eV. So the hole adds (-1192.002) − (-919.526) + (-138.987) + 0.636 = -410.827 eV to the level's depth.

| Site | Depth (eV) | Hole taken from | What it adds (eV) | Sum (eV) |
| --- | --- | --- | --- | --- |
| O1 | 517.914 | O28 | -643.969 | -126.055 |
| O2 | 517.931 | O28 | -643.969 | -126.038 |
| O3 | 517.364 | O33 | -644.398 | -127.034 |
| O4 | 517.235 | O4 | -644.324 | -127.089 |
| O5 | 517.258 | O21 | -644.622 | -127.364 |
| O6 | 517.467 | O21 | -644.622 | -127.155 |
| O7 | 516.963 | O33 | -644.398 | -127.435 |
| O8 | 517.192 | O16 | -644.430 | -127.239 |
| O9 | 517.934 | O18 | -643.895 | -125.961 |
| O10 | 517.981 | O18 | -643.895 | -125.914 |
| O11 | 518.036 | O18 | -643.895 | -125.859 |
| O12 | 516.697 | O35 | -644.108 | -127.411 |
| O13 | 517.162 | O21 | -644.622 | -127.460 |
| O14 | 516.781 | O4 | -644.324 | -127.544 |
| O15 | 516.920 | O16 | -644.430 | -127.510 |
| O16 | 517.119 | O16 | -644.430 | -127.311 |
| O17 | 517.067 | O33 | -644.398 | -127.330 |
| O18 | 518.041 | O18 | -643.895 | -125.854 |
| O19 | 518.038 | O18 | -643.895 | -125.857 |
| O20 | 517.998 | O28 | -643.969 | -125.971 |
| O21 | 517.337 | O21 | -644.622 | -127.285 |
| O22 | 516.972 | O16 | -644.430 | -127.458 |
| O23 | 517.257 | O25 | -644.653 | -127.395 |
| O24 | 517.214 | O33 | -644.398 | -127.184 |
| O25 | 517.004 | O25 | -644.653 | -127.648 |
| O26 | 517.280 | O21 | -644.622 | -127.342 |
| O27 | 518.031 | O18 | -643.895 | -125.864 |
| O28 | 517.960 | O28 | -643.969 | -126.009 |
| O29 | 517.911 | O28 | -643.969 | -126.058 |
| O30 | 517.031 | O16 | -644.430 | -127.399 |
| O31 | 516.806 | O4 | -644.324 | -127.519 |
| O32 | 517.007 | O33 | -644.398 | -127.391 |
| O33 | 516.947 | O33 | -644.398 | -127.451 |
| O34 | 517.080 | O4 | -644.324 | -127.244 |
| O35 | 516.624 | O35 | -644.108 | -127.484 |
| O36 | 517.975 | O18 | -643.895 | -125.921 |
| Si1 | 96.579 | Si1 | -112.727 | -16.148 |
| Si2 | 96.523 | Si1 | -112.727 | -16.204 |
| Si3 | 96.573 | Si1 | -112.727 | -16.154 |
| Si4 | 96.393 | Si9 | -112.681 | -16.288 |
| Si5 | 96.516 | Si1 | -112.727 | -16.211 |
| Si6 | 96.482 | Si9 | -112.681 | -16.199 |
| Si7 | 96.502 | Si1 | -112.727 | -16.225 |
| Si8 | 96.404 | Si9 | -112.681 | -16.277 |
| Si9 | 96.391 | Si9 | -112.681 | -16.290 |
| Si10 | 96.539 | Si1 | -112.727 | -16.188 |
| Si11 | 96.544 | Si1 | -112.727 | -16.182 |
| Si12 | 96.473 | Si9 | -112.681 | -16.208 |
| Sr1 | 130.036 | Sr2 | -253.420 | -123.384 |
| Sr2 | 130.080 | Sr2 | -253.420 | -123.339 |
| Sr3 | 130.068 | Sr2 | -253.420 | -123.352 |
| Sr4 | 129.781 | Sr4 | -253.384 | -123.603 |
| Cd1 | 403.582 | Cd2 | -593.579 | -189.997 |
| Cd2 | 403.682 | Cd2 | -593.579 | -189.897 |
| Pb1 | 142.063 | Pb2 | -410.817 | -268.754 |
| Pb2 | 142.011 | Pb2 | -410.817 | -268.805 |
| Pb3 | 142.036 | Pb2 | -410.817 | -268.781 |
| Pb4 | 142.097 | Pb4 | -410.809 | -268.712 |
| Pb5 | 141.561 | Pb5 | -410.818 | -269.257 |
| Pb6 | 141.532 | Pb6 | -410.827 | -269.294 |

### CdSi6Pb8O21, a competing phase

Within 0.02 Å its space group is R-3c, and its cell of 72 atoms has these vectors in Å, which fix x, y and z: a₁ = (-4.9121, 8.5081, 0.0000); a₂ = (4.9121, 8.5081, 0.0000); a₃ = (-4.9121, -2.8360, -12.8060). Each atom's number in VASP's tables for this cell (a supercell has its own), its site and its fractional coordinates are:

(This output is printed above, under “Field gradients at the nuclei of Sr2CdSi6Pb3O18, polymorph F1”.)

(This table is printed above, under “NMR shieldings of Sr2CdSi6Pb3O18, polymorph F1”.)

The ground state in r²SCAN, on a 3×3×2 mesh, where the highest filled level is at 2.5646 and the lowest empty one at 6.0570 eV. Its core levels, by atom, are:

```
       N       E                     dE             d eps       ncg     rms          rms(c)
DAV:  10    -0.145392064217E+04   -0.17298E-05   -0.49615E-05  5400   0.223E-02
   1 F= -.14539206E+04 E0= -.14539206E+04  d E =-.690465-110

the core state eigenenergies are
   1-  1s   -515.0866
   2-  1s   -514.6453
   3-  1s   -515.0866
   4-  1s   -514.6132
   5-  1s   -514.6453
   6-  1s   -514.4488
   7-  1s   -514.4488
   8-  1s   -514.6453
   9-  1s   -514.6453
  10-  1s   -514.6132
  11-  1s   -515.0866
  12-  1s   -514.4488
  13-  1s   -514.6132
  14-  1s   -514.6132
  15-  1s   -515.0866
  16-  1s   -514.6453
  17-  1s   -514.4488
  18-  1s   -514.4488
  19-  1s   -515.0866
  20-  1s   -514.6132
  21-  1s   -514.6132
  22-  1s   -514.4488
  23-  1s   -514.6132
  24-  1s   -514.6132
  25-  1s   -514.4488
  26-  1s   -514.4488
  27-  1s   -514.6453
  28-  1s   -514.6453
  29-  1s   -514.4488
  30-  1s   -514.6453
  31-  1s   -514.4488
  32-  1s   -514.6132
  33-  1s   -514.6453
  34-  1s   -514.6132
  35-  1s   -514.6453
  36-  1s   -514.4488
  37-  1s   -514.6132
  38-  1s   -515.0866
  39-  1s   -514.6453
  40-  1s   -514.6453
  41-  1s   -514.6132
  42-  1s   -514.4488
  43-  1s  -1803.2575  2s   -137.8729  2p    -93.5321
  44-  1s  -1803.2575  2s   -137.8729  2p    -93.5321
  45-  1s  -1803.2575  2s   -137.8729  2p    -93.5321
  46-  1s  -1803.2575  2s   -137.8729  2p    -93.5321
  47-  1s  -1803.2575  2s   -137.8729  2p    -93.5321
  48-  1s  -1803.2575  2s   -137.8729  2p    -93.5321
  49-  1s  -1803.2575  2s   -137.8729  2p    -93.5321
  50-  1s  -1803.2575  2s   -137.8729  2p    -93.5321
  51-  1s  -1803.2575  2s   -137.8729  2p    -93.5321
  52-  1s  -1803.2575  2s   -137.8729  2p    -93.5321
  53-  1s  -1803.2575  2s   -137.8729  2p    -93.5321
  54-  1s  -1803.2575  2s   -137.8729  2p    -93.5321
  55-  1s -26622.9652  2s  -3968.5695  2p  -3565.9767  3s   -742.8708  3p   -609.5698
       3d   -400.9189  4s   -103.9605  4p    -64.4011
  56-  1s -26622.9652  2s  -3968.5695  2p  -3565.9767  3s   -742.8708  3p   -609.5698
       3d   -400.9189  4s   -103.9605  4p    -64.4011
  57-  1s -88307.0264  2s -15832.2780  2p -13587.0520  3s  -3815.2223  3p  -3169.7826
       3d  -2513.6331  4s   -869.9497  4p   -657.3525  4d   -411.1253  4f   -139.2553
       5p    -83.8557  5p    -83.8557
  58-  1s -88306.8459  2s -15832.0994  2p -13586.8740  3s  -3815.0378  3p  -3169.5980
       3d  -2513.4492  4s   -869.7596  4p   -657.1623  4d   -410.9350  4f   -139.0643
       5p    -83.6617  5p    -83.6617
  59-  1s -88307.0264  2s -15832.2780  2p -13587.0521  3s  -3815.2223  3p  -3169.7826
       3d  -2513.6331  4s   -869.9497  4p   -657.3525  4d   -411.1254  4f   -139.2553
       5p    -83.8558  5p    -83.8558
  60-  1s -88307.0264  2s -15832.2780  2p -13587.0521  3s  -3815.2223  3p  -3169.7826
       3d  -2513.6331  4s   -869.9497  4p   -657.3525  4d   -411.1254  4f   -139.2553
       5p    -83.8558  5p    -83.8558
  61-  1s -88307.0264  2s -15832.2780  2p -13587.0520  3s  -3815.2223  3p  -3169.7826
       3d  -2513.6331  4s   -869.9497  4p   -657.3525  4d   -411.1254  4f   -139.2553
       5p    -83.8558  5p    -83.8558
  62-  1s -88306.8459  2s -15832.0994  2p -13586.8740  3s  -3815.0378  3p  -3169.5980
       3d  -2513.4492  4s   -869.7596  4p   -657.1623  4d   -410.9350  4f   -139.0643
       5p    -83.6617  5p    -83.6617
  63-  1s -88307.0264  2s -15832.2780  2p -13587.0521  3s  -3815.2223  3p  -3169.7826
       3d  -2513.6331  4s   -869.9497  4p   -657.3525  4d   -411.1254  4f   -139.2553
       5p    -83.8558  5p    -83.8558
  64-  1s -88307.0264  2s -15832.2780  2p -13587.0521  3s  -3815.2223  3p  -3169.7826
       3d  -2513.6331  4s   -869.9497  4p   -657.3525  4d   -411.1254  4f   -139.2553
       5p    -83.8558  5p    -83.8558
  65-  1s -88307.0264  2s -15832.2780  2p -13587.0520  3s  -3815.2223  3p  -3169.7826
       3d  -2513.6331  4s   -869.9497  4p   -657.3525  4d   -411.1254  4f   -139.2553
       5p    -83.8558  5p    -83.8558
  66-  1s -88307.0264  2s -15832.2780  2p -13587.0520  3s  -3815.2223  3p  -3169.7826
       3d  -2513.6331  4s   -869.9497  4p   -657.3525  4d   -411.1254  4f   -139.2553
       5p    -83.8558  5p    -83.8558
  67-  1s -88307.0264  2s -15832.2780  2p -13587.0521  3s  -3815.2223  3p  -3169.7826
       3d  -2513.6331  4s   -869.9497  4p   -657.3525  4d   -411.1254  4f   -139.2553
       5p    -83.8558  5p    -83.8558
  68-  1s -88306.8459  2s -15832.0994  2p -13586.8740  3s  -3815.0378  3p  -3169.5980
       3d  -2513.4492  4s   -869.7596  4p   -657.1623  4d   -410.9350  4f   -139.0643
       5p    -83.6617  5p    -83.6617
  69-  1s -88306.8459  2s -15832.0994  2p -13586.8740  3s  -3815.0378  3p  -3169.5980
       3d  -2513.4492  4s   -869.7596  4p   -657.1623  4d   -410.9350  4f   -139.0643
       5p    -83.6617  5p    -83.6617
  70-  1s -88307.0264  2s -15832.2780  2p -13587.0521  3s  -3815.2223  3p  -3169.7826
       3d  -2513.6331  4s   -869.9497  4p   -657.3525  4d   -411.1254  4f   -139.2553
       5p    -83.8558  5p    -83.8558
  71-  1s -88307.0264  2s -15832.2780  2p -13587.0520  3s  -3815.2223  3p  -3169.7826
       3d  -2513.6331  4s   -869.9497  4p   -657.3525  4d   -411.1253  4f   -139.2553
       5p    -83.8557  5p    -83.8557
  72-  1s -88307.0264  2s -15832.2780  2p -13587.0520  3s  -3815.2223  3p  -3169.7826
       3d  -2513.6331  4s   -869.9497  4p   -657.3525  4d   -411.1254  4f   -139.2553
       5p    -83.8558  5p    -83.8558
```

The ground state in LAK, on a 3×3×2 mesh, where the highest filled level is at 2.7455 and the lowest empty one at 6.2343 eV. Its core levels, by atom, are:

```
       N       E                     dE             d eps       ncg     rms          rms(c)
DAV:  11     0.513740602178E+03    0.12532E-05   -0.68591E-05  5232   0.280E-02
   1 F= 0.51374060E+03 E0= 0.51374060E+03  d E =-.986827E-21

the core state eigenenergies are
   1-  1s   -515.6444
   2-  1s   -515.1136
   3-  1s   -515.6444
   4-  1s   -515.0543
   5-  1s   -515.1136
   6-  1s   -514.8872
   7-  1s   -514.8875
   8-  1s   -515.1101
   9-  1s   -515.1096
  10-  1s   -515.0511
  11-  1s   -515.6402
  12-  1s   -514.8872
  13-  1s   -515.0494
  14-  1s   -515.0543
  15-  1s   -515.6444
  16-  1s   -515.1096
  17-  1s   -514.8875
  18-  1s   -514.8875
  19-  1s   -515.6444
  20-  1s   -515.0511
  21-  1s   -515.0511
  22-  1s   -514.8872
  23-  1s   -515.0494
  24-  1s   -515.0543
  25-  1s   -514.8909
  26-  1s   -514.8909
  27-  1s   -515.1136
  28-  1s   -515.1101
  29-  1s   -514.8909
  30-  1s   -515.1096
  31-  1s   -514.8872
  32-  1s   -515.0494
  33-  1s   -515.1096
  34-  1s   -515.0511
  35-  1s   -515.1101
  36-  1s   -514.8875
  37-  1s   -515.0494
  38-  1s   -515.6402
  39-  1s   -515.1101
  40-  1s   -515.1136
  41-  1s   -515.0543
  42-  1s   -514.8909
  43-  1s  -1806.0843  2s   -139.8850  2p    -95.1873
  44-  1s  -1806.0842  2s   -139.8850  2p    -95.1872
  45-  1s  -1806.0843  2s   -139.8851  2p    -95.1873
  46-  1s  -1806.0844  2s   -139.8851  2p    -95.1874
  47-  1s  -1806.0843  2s   -139.8850  2p    -95.1873
  48-  1s  -1806.0842  2s   -139.8850  2p    -95.1873
  49-  1s  -1806.0842  2s   -139.8850  2p    -95.1872
  50-  1s  -1806.0844  2s   -139.8851  2p    -95.1874
  51-  1s  -1806.0843  2s   -139.8850  2p    -95.1873
  52-  1s  -1806.0843  2s   -139.8851  2p    -95.1873
  53-  1s  -1806.0842  2s   -139.8850  2p    -95.1873
  54-  1s  -1806.0843  2s   -139.8851  2p    -95.1873
  55-  1s -26643.7787  2s  -3979.8667  2p  -3578.2813  3s   -747.1189  3p   -613.8524
       3d   -405.5349  4s   -105.5233  4p    -65.8693
  56-  1s -26643.7787  2s  -3979.8667  2p  -3578.2813  3s   -747.1189  3p   -613.8524
       3d   -405.5349  4s   -105.5233  4p    -65.8693
  57-  1s -88341.5860  2s -15854.5958  2p -13611.6086  3s  -3825.3572  3p  -3180.5146
       3d  -2525.7010  4s   -874.7234  4p   -662.0602  4d   -415.9457  4f   -143.5966
       5p    -85.3432  5p    -85.3432
  58-  1s -88341.4108  2s -15854.4235  2p -13611.4370  3s  -3825.1766  3p  -3180.3338
       3d  -2525.5212  4s   -874.5330  4p   -661.8696  4d   -415.7551  4f   -143.4041
       5p    -85.1248  5p    -85.1248
  59-  1s -88341.5860  2s -15854.5959  2p -13611.6087  3s  -3825.3572  3p  -3180.5146
       3d  -2525.7010  4s   -874.7234  4p   -662.0602  4d   -415.9458  4f   -143.5967
       5p    -85.3433  5p    -85.3433
  60-  1s -88341.5860  2s -15854.5959  2p -13611.6087  3s  -3825.3572  3p  -3180.5146
       3d  -2525.7010  4s   -874.7234  4p   -662.0602  4d   -415.9458  4f   -143.5967
       5p    -85.3433  5p    -85.3433
  61-  1s -88341.5860  2s -15854.5958  2p -13611.6086  3s  -3825.3572  3p  -3180.5146
       3d  -2525.7009  4s   -874.7234  4p   -662.0602  4d   -415.9457  4f   -143.5966
       5p    -85.3432  5p    -85.3432
  62-  1s -88341.4108  2s -15854.4235  2p -13611.4370  3s  -3825.1766  3p  -3180.3338
       3d  -2525.5212  4s   -874.5330  4p   -661.8696  4d   -415.7551  4f   -143.4041
       5p    -85.1248  5p    -85.1248
  63-  1s -88341.5860  2s -15854.5959  2p -13611.6087  3s  -3825.3572  3p  -3180.5146
       3d  -2525.7010  4s   -874.7234  4p   -662.0602  4d   -415.9458  4f   -143.5967
       5p    -85.3433  5p    -85.3433
  64-  1s -88341.5860  2s -15854.5959  2p -13611.6087  3s  -3825.3572  3p  -3180.5146
       3d  -2525.7010  4s   -874.7234  4p   -662.0602  4d   -415.9458  4f   -143.5967
       5p    -85.3433  5p    -85.3433
  65-  1s -88341.5860  2s -15854.5958  2p -13611.6087  3s  -3825.3572  3p  -3180.5146
       3d  -2525.7010  4s   -874.7234  4p   -662.0602  4d   -415.9458  4f   -143.5967
       5p    -85.3432  5p    -85.3432
  66-  1s -88341.5860  2s -15854.5958  2p -13611.6086  3s  -3825.3572  3p  -3180.5146
       3d  -2525.7009  4s   -874.7234  4p   -662.0602  4d   -415.9457  4f   -143.5966
       5p    -85.3432  5p    -85.3432
  67-  1s -88341.5860  2s -15854.5959  2p -13611.6087  3s  -3825.3572  3p  -3180.5146
       3d  -2525.7010  4s   -874.7235  4p   -662.0602  4d   -415.9458  4f   -143.5967
       5p    -85.3433  5p    -85.3433
  68-  1s -88341.4108  2s -15854.4235  2p -13611.4369  3s  -3825.1765  3p  -3180.3338
       3d  -2525.5212  4s   -874.5330  4p   -661.8696  4d   -415.7550  4f   -143.4041
       5p    -85.1248  5p    -85.1248
  69-  1s -88341.4108  2s -15854.4235  2p -13611.4369  3s  -3825.1765  3p  -3180.3338
       3d  -2525.5212  4s   -874.5330  4p   -661.8696  4d   -415.7550  4f   -143.4041
       5p    -85.1248  5p    -85.1248
  70-  1s -88341.5860  2s -15854.5959  2p -13611.6087  3s  -3825.3572  3p  -3180.5146
       3d  -2525.7010  4s   -874.7235  4p   -662.0602  4d   -415.9458  4f   -143.5967
       5p    -85.3433  5p    -85.3433
  71-  1s -88341.5860  2s -15854.5958  2p -13611.6086  3s  -3825.3572  3p  -3180.5146
       3d  -2525.7010  4s   -874.7234  4p   -662.0602  4d   -415.9457  4f   -143.5966
       5p    -85.3432  5p    -85.3432
  72-  1s -88341.5860  2s -15854.5958  2p -13611.6087  3s  -3825.3572  3p  -3180.5146
       3d  -2525.7010  4s   -874.7234  4p   -662.0602  4d   -415.9458  4f   -143.5967
       5p    -85.3432  5p    -85.3432
```

A level's depth is the highest filled level less its own energy:

| Site | Shell | Depth in r²SCAN (eV) | Depth in LAK (eV) |
| --- | --- | --- | --- |
| O1 | 1s | 517.651 | 518.389 |
| O2 | 1s | 517.210 | 517.857 |
| O3 | 1s | 517.178 | 517.797 |
| O4 | 1s | 517.013 | 517.634 |
| Si1 | 2p | 96.097 | 97.933 |
| Cd1 | 3d | 403.483 | 408.280 |
| Pb1 | 4f | 141.820 | 146.342 |
| Pb2 | 4f | 141.629 | 146.150 |

Its holes are made in a supercell of 72 atoms, in which a hole's images lie at least 9.8 Å away. The electron leaves the cell, whose charge a uniform background cancels.

The charge's images are screened by the electrons' permittivity, which r²SCAN gives, for independent particles and at zero frequency, as:

```
  frequency dependent      REAL DIELECTRIC FUNCTION (independent particle, no local field effects) density-density
     E(ev)        X           Y           Z          XY          YZ          ZX
  --------------------------------------------------------------------------------------------------------------
    0.000000    4.074679    4.074679    3.963070    0.000000    0.000000   -0.000000
```

With it, Ewald's sum for a point charge in this supercell gives 0.477 eV, which the images have taken off the hole's energy and is added back.

A hole in O1's 1s shell, on a 2×2×2 mesh. The settings with the hole are below, and then the last cycles without it and with it.

```
ENCUT = 450
LREAL = Auto
NBANDS = 205
ISMEAR = 0
SIGMA = 0.03
METAGGA = R2SCAN
ICORELEVEL = 2
CLNT = 1
CLN = 1
CLL = 0
CLZ = 1
NELECT = 388.0

       N       E                     dE             d eps       ncg     rms          rms(c)
DAV:   6    -0.145903837582E+04   -0.12895E-03   -0.43927E-03  3096   0.175E-01    0.159E-01
DAV:   7    -0.145903835101E+04    0.24812E-04   -0.55534E-04  2496   0.792E-02
   1 F= -.14590384E+04 E0= -.14590384E+04  d E =-.668404E-23
the core state eigenenergies are
   1-  1s   -515.1723

       N       E                     dE             d eps       ncg     rms          rms(c)
DAV:  15    -0.158851826536E+04    0.41837E-03   -0.56243E-03  2616   0.209E-01    0.359E-01
DAV:  16    -0.158851832580E+04   -0.60438E-04   -0.35480E-04  2344   0.684E-02
   1 F= -.15885183E+04 E0= -.15885183E+04  d E =-.121045E-26
```

VASP's list of core levels for the supercell without the hole has it at -515.1723 eV. So the hole adds (-1588.518) − (-1459.038) + (-515.172) + 0.477 = -644.175 eV to the level's depth.

A hole in O2's 1s shell, on a 2×2×2 mesh. The settings with the hole are below, and then the last cycles without it and with it.

```
ENCUT = 450
LREAL = Auto
NBANDS = 205
ISMEAR = 0
SIGMA = 0.03
METAGGA = R2SCAN
ICORELEVEL = 2
CLNT = 1
CLN = 1
CLL = 0
CLZ = 1
NELECT = 388.0

       N       E                     dE             d eps       ncg     rms          rms(c)
DAV:   6    -0.145903269676E+04    0.11693E-03   -0.95185E-04  3544   0.858E-02    0.173E-01
DAV:   7    -0.145903271405E+04   -0.17284E-04   -0.42737E-04  3568   0.717E-02
   1 F= -.14590327E+04 E0= -.14590327E+04  d E =-.893203E-23
the core state eigenenergies are
   1-  1s   -514.7142

       N       E                     dE             d eps       ncg     rms          rms(c)
DAV:  16    -0.158960605627E+04    0.75289E-04   -0.66275E-04  3136   0.103E-01    0.786E-02
DAV:  17    -0.158960606166E+04   -0.53876E-05   -0.35247E-04  2968   0.661E-02
   1 F= -.15896061E+04 E0= -.15896061E+04  d E =-.434915E-11
```

VASP's list of core levels for the supercell without the hole has it at -514.7142 eV. So the hole adds (-1589.606) − (-1459.033) + (-514.714) + 0.477 = -644.811 eV to the level's depth.

A hole in O3's 1s shell, on a 2×2×2 mesh. The settings with the hole are below, and then the last cycles without it and with it.

```
ENCUT = 450
LREAL = Auto
NBANDS = 205
ISMEAR = 0
SIGMA = 0.03
METAGGA = R2SCAN
ICORELEVEL = 2
CLNT = 1
CLN = 1
CLL = 0
CLZ = 1
NELECT = 388.0

       N       E                     dE             d eps       ncg     rms          rms(c)
DAV:   6    -0.145903295560E+04    0.10859E-03   -0.12885E-03  3720   0.971E-02    0.181E-01
DAV:   7    -0.145903295553E+04    0.75230E-07   -0.40679E-04  3299   0.699E-02
   1 F= -.14590330E+04 E0= -.14590330E+04  d E =-.276935E-22
the core state eigenenergies are
   1-  1s   -514.6741

       N       E                     dE             d eps       ncg     rms          rms(c)
DAV:  13    -0.158964801925E+04   -0.26342E-03   -0.25471E-03  3488   0.131E-01    0.485E-01
DAV:  14    -0.158964801183E+04    0.74148E-05   -0.12150E-04  2080   0.422E-02
   1 F= -.15896480E+04 E0= -.15896480E+04  d E =-.425383E-17
```

VASP's list of core levels for the supercell without the hole has it at -514.6741 eV. So the hole adds (-1589.648) − (-1459.033) + (-514.674) + 0.477 = -644.812 eV to the level's depth.

A hole in O4's 1s shell, on a 2×2×2 mesh. The settings with the hole are below, and then the last cycles without it and with it.

```
ENCUT = 450
LREAL = Auto
NBANDS = 205
ISMEAR = 0
SIGMA = 0.03
METAGGA = R2SCAN
ICORELEVEL = 2
CLNT = 1
CLN = 1
CLL = 0
CLZ = 1
NELECT = 388.0

       N       E                     dE             d eps       ncg     rms          rms(c)
DAV:   6    -0.145903427581E+04    0.12434E-03   -0.10097E-03  3576   0.882E-02    0.175E-01
DAV:   7    -0.145903429323E+04   -0.17418E-04   -0.44158E-04  3579   0.736E-02
   1 F= -.14590343E+04 E0= -.14590343E+04  d E =-.948277E-23
the core state eigenenergies are
   1-  1s   -514.5212

       N       E                     dE             d eps       ncg     rms          rms(c)
DAV:  17    -0.158984847475E+04    0.14883E-03   -0.39592E-04  2952   0.944E-02    0.950E-02
DAV:  18    -0.158984846665E+04    0.80983E-05   -0.27117E-04  2536   0.483E-02
   1 F= -.15898485E+04 E0= -.15898485E+04  d E =-.134022E-18
```

VASP's list of core levels for the supercell without the hole has it at -514.5212 eV. So the hole adds (-1589.848) − (-1459.034) + (-514.521) + 0.477 = -644.858 eV to the level's depth.

A hole in Si1's 2p shell, on a 2×2×2 mesh. The settings with the hole are below, and then the last cycles without it and with it.

```
ENCUT = 450
LREAL = Auto
NBANDS = 205
ISMEAR = 0
SIGMA = 0.03
METAGGA = R2SCAN
ICORELEVEL = 2
CLNT = 2
CLN = 2
CLL = 1
CLZ = 1
NELECT = 388.0

       N       E                     dE             d eps       ncg     rms          rms(c)
DAV:   6    -0.145902225620E+04    0.53387E-04   -0.49226E-03  4640   0.167E-01    0.161E-01
DAV:   7    -0.145902221113E+04    0.45070E-04   -0.48244E-04  3176   0.713E-02
   1 F= -.14590222E+04 E0= -.14590222E+04  d E =-.392421E-23
the core state eigenenergies are
  43-  1s  -1803.2299  2s   -137.8472  2p    -93.5063

       N       E                     dE             d eps       ncg     rms          rms(c)
DAV:  11    -0.147897238335E+04   -0.15345E-02   -0.75155E-03  4936   0.198E-01    0.116E+00
DAV:  12    -0.147897233667E+04    0.46680E-04   -0.16596E-04  2488   0.291E-02
   1 F= -.14789723E+04 E0= -.14789723E+04  d E =-.113749E-10
```

VASP's list of core levels for the supercell without the hole has it at -93.5063 eV. So the hole adds (-1478.972) − (-1459.022) + (-93.506) + 0.477 = -112.979 eV to the level's depth.

A hole in Cd1's 3d shell, on a 2×2×2 mesh. The settings with the hole are below, and then the last cycles without it and with it.

```
ENCUT = 450
LREAL = Auto
NBANDS = 205
ISMEAR = 0
SIGMA = 0.03
METAGGA = R2SCAN
ICORELEVEL = 2
CLNT = 3
CLN = 3
CLL = 2
CLZ = 1
NELECT = 388.0

       N       E                     dE             d eps       ncg     rms          rms(c)
DAV:   7    -0.145912779806E+04    0.10303E-03   -0.16879E-03  2090   0.138E-01    0.139E-01
DAV:   8    -0.145912784456E+04   -0.46497E-04   -0.56884E-04  1808   0.772E-02
   1 F= -.14591278E+04 E0= -.14591278E+04  d E =-.112520E-14
the core state eigenenergies are
  55-  1s -26622.8334  2s  -3968.4372  2p  -3565.8446  3s   -742.7369  3p   -609.4359
       3d   -400.7851  4s   -103.8233  4p    -64.2634

       N       E                     dE             d eps       ncg     rms          rms(c)
DAV:  16    -0.165261707556E+04    0.45832E-04   -0.12670E-03  1848   0.107E-01    0.120E-01
DAV:  17    -0.165261709475E+04   -0.19193E-04   -0.28081E-04  1424   0.586E-02
   1 F= -.16526171E+04 E0= -.16526171E+04  d E =-.225196E-18
```

VASP's list of core levels for the supercell without the hole has it at -400.7851 eV. So the hole adds (-1652.617) − (-1459.128) + (-400.785) + 0.477 = -593.797 eV to the level's depth.

A hole in Pb1's 4f shell, on a 2×2×2 mesh. The settings with the hole are below, and then the last cycles without it and with it.

```
ENCUT = 450
LREAL = Auto
NBANDS = 211
ISMEAR = 0
SIGMA = 0.03
NELECT = 400.0
METAGGA = R2SCAN
ICORELEVEL = 2
CLNT = 4
CLN = 4
CLL = 3
CLZ = 1

       N       E                     dE             d eps       ncg     rms          rms(c)
DAV:   7    -0.145866272587E+04    0.92988E-04   -0.94824E-04  3752   0.108E-01    0.129E-01
DAV:   8    -0.145866278402E+04   -0.58142E-04   -0.49603E-04  3792   0.790E-02
   1 F= -.14586628E+04 E0= -.14586628E+04  d E =-.166336E-44
the core state eigenenergies are
  57-  1s -88306.9862  2s -15832.2403  2p -13587.0141  3s  -3815.1879  3p  -3169.7483
       3d  -2513.5984  4s   -869.9204  4p   -657.3238  4d   -411.0971  4f   -139.2275
       5p    -83.8344  5p    -83.8344

       N       E                     dE             d eps       ncg     rms          rms(c)
DAV:  12    -0.173092098294E+04    0.40778E-03   -0.18522E-03  4673   0.157E-01    0.253E-01
DAV:  13    -0.173092099072E+04   -0.77745E-05   -0.44204E-04  3144   0.575E-02
   1 F= -.17309210E+04 E0= -.17309210E+04  d E =-.790618E-39
```

VASP's list of core levels for the supercell without the hole has it at -139.2275 eV. So the hole adds (-1730.921) − (-1458.663) + (-139.227) + 0.477 = -411.009 eV to the level's depth.

A hole in Pb2's 4f shell, on a 2×2×2 mesh. The settings with the hole are below, and then the last cycles without it and with it.

```
ENCUT = 450
LREAL = Auto
NBANDS = 211
ISMEAR = 0
SIGMA = 0.03
NELECT = 400.0
METAGGA = R2SCAN
ICORELEVEL = 2
CLNT = 4
CLN = 4
CLL = 3
CLZ = 1

       N       E                     dE             d eps       ncg     rms          rms(c)
DAV:   7    -0.145862409117E+04    0.98795E-04   -0.13130E-03  1856   0.122E-01    0.126E-01
DAV:   8    -0.145862414459E+04   -0.53413E-04   -0.40727E-04  1736   0.819E-02
   1 F= -.14586241E+04 E0= -.14586241E+04  d E =-.497081E-18
the core state eigenenergies are
  57-  1s -88306.7910  2s -15832.0468  2p -13586.8213  3s  -3814.9884  3p  -3169.5487
       3d  -2513.3995  4s   -869.7152  4p   -657.1184  4d   -410.8916  4f   -139.0212
       5p    -83.6251  5p    -83.6251

       N       E                     dE             d eps       ncg     rms          rms(c)
DAV:  15    -0.173103504826E+04    0.91587E-04   -0.21658E-04  1176   0.508E-02    0.609E-02
DAV:  16    -0.173103501196E+04    0.36301E-04   -0.58105E-04  1912   0.929E-02
   1 F= -.17310350E+04 E0= -.17310350E+04  d E =-.296931E-43
```

VASP's list of core levels for the supercell without the hole has it at -139.0212 eV. So the hole adds (-1731.035) − (-1458.624) + (-139.021) + 0.477 = -410.955 eV to the level's depth.

| Site | Depth (eV) | Hole taken from | What it adds (eV) | Sum (eV) |
| --- | --- | --- | --- | --- |
| O1 | 517.651 | O1 | -644.175 | -126.524 |
| O2 | 517.210 | O2 | -644.811 | -127.601 |
| O3 | 517.178 | O3 | -644.812 | -127.634 |
| O4 | 517.013 | O4 | -644.858 | -127.845 |
| Si1 | 96.097 | Si1 | -112.979 | -16.883 |
| Cd1 | 403.483 | Cd1 | -593.797 | -190.314 |
| Pb1 | 141.820 | Pb1 | -411.009 | -269.189 |
| Pb2 | 141.629 | Pb2 | -410.955 | -269.326 |

### SrSiO3, a competing phase

Within 0.02 Å its space group is C2/c, and its cell of 30 atoms has these vectors in Å, which fix x, y and z: a₁ = (6.1403, -3.5573, -0.0003); a₂ = (6.1403, 3.5573, -0.0003); a₃ = (-3.9899, 0.0000, 10.1100). Each atom's number in VASP's tables for this cell (a supercell has its own), its site and its fractional coordinates are:

(This output is printed above, under “Field gradients at the nuclei of Sr2CdSi6Pb3O18, polymorph F1”.)

(This table is printed above, under “NMR shieldings of Sr2CdSi6Pb3O18, polymorph F1”.)

The ground state in r²SCAN, on a 4×4×3 mesh, where the highest filled level is at 1.9105 and the lowest empty one at 7.2790 eV. Its core levels, by atom, are:

```
       N       E                     dE             d eps       ncg     rms          rms(c)
DAV:  10    -0.377965695442E+03   -0.26404E-05   -0.12747E-06  3060   0.812E-03
   1 F= -.37796570E+03 E0= -.37796570E+03  d E =-.117022E-24

the core state eigenenergies are
   1-  1s   -513.9841
   2-  1s   -513.9841
   3-  1s   -513.9841
   4-  1s   -513.9841
   5-  1s   -513.9375
   6-  1s   -513.9375
   7-  1s   -513.9375
   8-  1s   -513.9375
   9-  1s   -515.2885
  10-  1s   -515.2885
  11-  1s   -515.2885
  12-  1s   -515.2885
  13-  1s   -513.9489
  14-  1s   -513.9489
  15-  1s   -513.9489
  16-  1s   -513.9489
  17-  1s   -515.2854
  18-  1s   -515.2854
  19-  1s  -1803.2534  2s   -137.8801  2p    -93.5389
  20-  1s  -1803.2534  2s   -137.8801  2p    -93.5389
  21-  1s  -1803.2534  2s   -137.8801  2p    -93.5389
  22-  1s  -1803.2534  2s   -137.8801  2p    -93.5389
  23-  1s  -1803.2089  2s   -137.8511  2p    -93.5092
  24-  1s  -1803.2089  2s   -137.8511  2p    -93.5092
  25-  1s -16009.0706  2s  -2175.9600  2p  -1937.1566  3s   -335.4324  3p   -257.0840
       3d   -127.3411
  26-  1s -16009.0706  2s  -2175.9600  2p  -1937.1566  3s   -335.4324  3p   -257.0840
       3d   -127.3411
  27-  1s -16009.0706  2s  -2175.9600  2p  -1937.1566  3s   -335.4324  3p   -257.0840
       3d   -127.3411
  28-  1s -16009.0706  2s  -2175.9600  2p  -1937.1566  3s   -335.4324  3p   -257.0840
       3d   -127.3411
  29-  1s -16009.1581  2s  -2176.0462  2p  -1937.2431  3s   -335.5149  3p   -257.1664
       3d   -127.4235
  30-  1s -16009.1581  2s  -2176.0462  2p  -1937.2431  3s   -335.5149  3p   -257.1664
       3d   -127.4235
```

The ground state in LAK, on a 4×4×3 mesh, where the highest filled level is at 1.9902 and the lowest empty one at 7.2327 eV. Its core levels, by atom, are:

```
       N       E                     dE             d eps       ncg     rms          rms(c)
DAV:  15    -0.119022320317E+03    0.10935E-05   -0.27368E-05  3964   0.202E-02
   1 F= -.11902232E+03 E0= -.11902232E+03  d E =-.349778E-17

the core state eigenenergies are
   1-  1s   -514.6158
   2-  1s   -514.6158
   3-  1s   -514.6158
   4-  1s   -514.6158
   5-  1s   -514.5572
   6-  1s   -514.5572
   7-  1s   -514.5572
   8-  1s   -514.5572
   9-  1s   -515.9295
  10-  1s   -515.9295
  11-  1s   -515.9295
  12-  1s   -515.9295
  13-  1s   -514.5664
  14-  1s   -514.5664
  15-  1s   -514.5664
  16-  1s   -514.5664
  17-  1s   -515.9261
  18-  1s   -515.9261
  19-  1s  -1806.2072  2s   -140.0105  2p    -95.3127
  20-  1s  -1806.2072  2s   -140.0105  2p    -95.3127
  21-  1s  -1806.2072  2s   -140.0105  2p    -95.3127
  22-  1s  -1806.2072  2s   -140.0105  2p    -95.3127
  23-  1s  -1806.1576  2s   -139.9753  2p    -95.2771
  24-  1s  -1806.1576  2s   -139.9753  2p    -95.2771
  25-  1s -16025.4862  2s  -2184.5028  2p  -1946.6099  3s   -339.3635  3p   -260.8015
       3d   -130.5708
  26-  1s -16025.4862  2s  -2184.5028  2p  -1946.6099  3s   -339.3635  3p   -260.8015
       3d   -130.5708
  27-  1s -16025.4862  2s  -2184.5028  2p  -1946.6099  3s   -339.3635  3p   -260.8015
       3d   -130.5708
  28-  1s -16025.4862  2s  -2184.5028  2p  -1946.6099  3s   -339.3635  3p   -260.8015
       3d   -130.5708
  29-  1s -16025.5676  2s  -2184.5830  2p  -1946.6904  3s   -339.4403  3p   -260.8782
       3d   -130.6476
  30-  1s -16025.5676  2s  -2184.5830  2p  -1946.6904  3s   -339.4403  3p   -260.8782
       3d   -130.6476
```

A level's depth is the highest filled level less its own energy:

| Site | Shell | Depth in r²SCAN (eV) | Depth in LAK (eV) |
| --- | --- | --- | --- |
| O1 | 1s | 515.895 | 516.606 |
| O2 | 1s | 515.848 | 516.547 |
| O3 | 1s | 517.199 | 517.920 |
| O4 | 1s | 515.859 | 516.557 |
| O5 | 1s | 517.196 | 517.916 |
| Si1 | 2p | 95.449 | 97.303 |
| Si2 | 2p | 95.420 | 97.267 |
| Sr1 | 3d | 129.252 | 132.561 |
| Sr2 | 3d | 129.334 | 132.638 |

Its holes are made in a supercell of 90 atoms, in which a hole's images lie at least 10.9 Å away. The electron leaves the cell, whose charge a uniform background cancels.

The charge's images are screened by the electrons' permittivity, which r²SCAN gives, for independent particles and at zero frequency, as:

```
  frequency dependent      REAL DIELECTRIC FUNCTION (independent particle, no local field effects) density-density
     E(ev)        X           Y           Z          XY          YZ          ZX
  --------------------------------------------------------------------------------------------------------------
    0.000000    2.682714    2.682836    2.782248    0.000000    0.000000    0.003523
```

With it, Ewald's sum for a point charge in this supercell gives 0.694 eV, which the images have taken off the hole's energy and is added back.

A hole in O2's 1s shell, on a 2×2×2 mesh. The settings with the hole are below, and then the last cycles without it and with it.

```
ENCUT = 450
LREAL = Auto
NBANDS = 302
ISMEAR = 0
SIGMA = 0.03
METAGGA = R2SCAN
ICORELEVEL = 2
CLNT = 1
CLN = 1
CLL = 0
CLZ = 1
NELECT = 576.0

       N       E                     dE             d eps       ncg     rms          rms(c)
DAV:   7    -0.104760592197E+04   -0.91407E-04   -0.41968E-04  4950   0.504E-02    0.520E-02
DAV:   8    -0.104760588121E+04    0.40760E-04   -0.11316E-04  2985   0.349E-02
   1 F= -.10476059E+04 E0= -.10476059E+04  d E =-.748490E-29
the core state eigenenergies are
   1-  1s   -515.1257

       N       E                     dE             d eps       ncg     rms          rms(c)
DAV:  12    -0.117710043376E+04   -0.42335E-04   -0.15721E-03  5655   0.894E-02    0.873E-02
DAV:  13    -0.117710039099E+04    0.42770E-04   -0.30500E-04  4560   0.409E-02
   1 F= -.11771004E+04 E0= -.11771004E+04  d E =-.150678E-14
```

VASP's list of core levels for the supercell without the hole has it at -515.1257 eV. So the hole adds (-1177.100) − (-1047.606) + (-515.126) + 0.694 = -643.926 eV to the level's depth.

A hole in O3's 1s shell, on a 2×2×2 mesh. The settings with the hole are below, and then the last cycles without it and with it.

```
ENCUT = 450
LREAL = Auto
NBANDS = 302
ISMEAR = 0
SIGMA = 0.03
METAGGA = R2SCAN
ICORELEVEL = 2
CLNT = 1
CLN = 1
CLL = 0
CLZ = 1
NELECT = 576.0

       N       E                     dE             d eps       ncg     rms          rms(c)
DAV:   7    -0.104759728065E+04   -0.13772E-03   -0.48338E-04  4935   0.519E-02    0.645E-02
DAV:   8    -0.104759721263E+04    0.68023E-04   -0.30045E-04  4110   0.427E-02
   1 F= -.10475972E+04 E0= -.10475972E+04  d E =-.105111E-28
the core state eigenenergies are
   1-  1s   -516.5122

       N       E                     dE             d eps       ncg     rms          rms(c)
DAV:  11    -0.117541880461E+04   -0.19395E-03   -0.60823E-03  6675   0.162E-01    0.171E-01
DAV:  12    -0.117541884080E+04   -0.36189E-04   -0.67461E-04  5985   0.612E-02
   1 F= -.11754188E+04 E0= -.11754188E+04  d E =-.500771E-15
```

VASP's list of core levels for the supercell without the hole has it at -516.5122 eV. So the hole adds (-1175.419) − (-1047.597) + (-516.512) + 0.694 = -643.640 eV to the level's depth.

A hole in Si2's 2p shell, on a 2×2×2 mesh. The settings with the hole are below, and then the last cycles without it and with it.

```
ENCUT = 450
LREAL = Auto
NBANDS = 302
ISMEAR = 0
SIGMA = 0.03
METAGGA = R2SCAN
ICORELEVEL = 2
CLNT = 2
CLN = 2
CLL = 1
CLZ = 1
NELECT = 576.0

       N       E                     dE             d eps       ncg     rms          rms(c)
DAV:   7    -0.104758827138E+04   -0.14885E-03   -0.68547E-04  4720   0.621E-02    0.667E-02
DAV:   8    -0.104758819481E+04    0.76574E-04   -0.34223E-04  3760   0.462E-02
   1 F= -.10475882E+04 E0= -.10475882E+04  d E =-.202176E-22
the core state eigenenergies are
  55-  1s  -1804.3164  2s   -138.9625  2p    -94.6205

       N       E                     dE             d eps       ncg     rms          rms(c)
DAV:  12    -0.106607055547E+04   -0.22141E-03   -0.18073E-03  5712   0.925E-02    0.723E-02
DAV:  13    -0.106607049173E+04    0.63740E-04   -0.52888E-04  4416   0.645E-02
   1 F= -.10660705E+04 E0= -.10660705E+04  d E =-.798199E-28
```

VASP's list of core levels for the supercell without the hole has it at -94.6205 eV. So the hole adds (-1066.070) − (-1047.588) + (-94.621) + 0.694 = -112.409 eV to the level's depth.

A hole in Sr1's 3d shell, on a 2×2×2 mesh. The settings with the hole are below, and then the last cycles without it and with it.

```
ENCUT = 450
LREAL = Auto
NBANDS = 302
ISMEAR = 0
SIGMA = 0.03
METAGGA = R2SCAN
ICORELEVEL = 2
CLNT = 3
CLN = 3
CLL = 2
CLZ = 1
NELECT = 576.0

       N       E                     dE             d eps       ncg     rms          rms(c)
DAV:   6    -0.105233660407E+04   -0.23679E-03   -0.16883E-03  5536   0.986E-02    0.168E-01
DAV:   7    -0.105233666617E+04   -0.62101E-04   -0.30086E-04  3528   0.408E-02
   1 F= -.10523367E+04 E0= -.10523367E+04  d E =-.145497E-19
the core state eigenenergies are
  73-  1s -16010.1038  2s  -2176.9917  2p  -1938.1885  3s   -336.4618  3p   -258.1133
       3d   -128.3703

       N       E                     dE             d eps       ncg     rms          rms(c)
DAV:  11    -0.117786875464E+04    0.74436E-03   -0.33795E-03  4864   0.145E-01    0.175E-01
DAV:  12    -0.117786875920E+04   -0.45602E-05   -0.51753E-04  4272   0.488E-02
   1 F= -.11778688E+04 E0= -.11778688E+04  d E =-.302453E-23
```

VASP's list of core levels for the supercell without the hole has it at -128.3703 eV. So the hole adds (-1177.869) − (-1052.337) + (-128.370) + 0.694 = -253.209 eV to the level's depth.

| Site | Depth (eV) | Hole taken from | What it adds (eV) | Sum (eV) |
| --- | --- | --- | --- | --- |
| O1 | 515.895 | O2 | -643.926 | -128.032 |
| O2 | 515.848 | O2 | -643.926 | -128.078 |
| O3 | 517.199 | O3 | -643.640 | -126.441 |
| O4 | 515.859 | O2 | -643.926 | -128.067 |
| O5 | 517.196 | O3 | -643.640 | -126.444 |
| Si1 | 95.449 | Si2 | -112.409 | -16.960 |
| Si2 | 95.420 | Si2 | -112.409 | -16.989 |
| Sr1 | 129.252 | Sr1 | -253.209 | -123.957 |
| Sr2 | 129.334 | Sr1 | -253.209 | -123.875 |

### SiO2, a competing phase

Within 0.02 Å its space group is P3221, and its cell of 9 atoms has these vectors in Å, which fix x, y and z: a₁ = (4.8644, 0.0000, 0.0000); a₂ = (-2.4322, 4.2127, 0.0000); a₃ = (0.0000, 0.0000, 5.3741). Each atom's number in VASP's tables for this cell (a supercell has its own), its site and its fractional coordinates are:

(This output is printed above, under “NMR shieldings of Sr2CdSi6Pb3O18, polymorph F1”.)

| Site | Atoms in the cell | Neighbours (within 1.2 times either atom's nearest, as they are or scaled by covalent radii, with no atom but hydrogen between; a cation among anions lists only those) |
| --- | --- | --- |
| O1 | 6 | 2 Si at 1.61–1.62 Å |
| Si1 | 3 | 4 O at 1.61–1.62 Å |

The ground state in r²SCAN, on a 6×6×4 mesh, where the highest filled level is at 1.2882 and the lowest empty one at 7.9835 eV. Its core levels, by atom, are:

```
       N       E                     dE             d eps       ncg     rms          rms(c)
DAV:   8    -0.895258594991E+02    0.43496E-06   -0.93998E-07  1456   0.906E-03
   1 F= -.89525859E+02 E0= -.89525859E+02  d E =-.465559E-11

the core state eigenenergies are
   1-  1s   -515.0460
   2-  1s   -515.0460
   3-  1s   -515.0460
   4-  1s   -515.0460
   5-  1s   -515.0460
   6-  1s   -515.0460
   7-  1s  -1804.1656  2s   -138.6570  2p    -94.3228
   8-  1s  -1804.1656  2s   -138.6571  2p    -94.3228
   9-  1s  -1804.1656  2s   -138.6571  2p    -94.3228
```

The ground state in LAK, on a 6×6×4 mesh, where the highest filled level is at 1.3321 and the lowest empty one at 7.9823 eV. Its core levels, by atom, are:

```
       N       E                     dE             d eps       ncg     rms          rms(c)
DAV:   9    -0.686551651991E+02   -0.47092E-06   -0.51597E-07  1472   0.126E-02
   1 F= -.68655165E+02 E0= -.68655165E+02  d E =-.563699E-29

the core state eigenenergies are
   1-  1s   -515.7466
   2-  1s   -515.7437
   3-  1s   -515.7443
   4-  1s   -515.7443
   5-  1s   -515.7437
   6-  1s   -515.7466
   7-  1s  -1807.1622  2s   -140.8322  2p    -96.1405
   8-  1s  -1807.1622  2s   -140.8323  2p    -96.1405
   9-  1s  -1807.1622  2s   -140.8322  2p    -96.1405
```

A level's depth is the highest filled level less its own energy:

| Site | Shell | Depth in r²SCAN (eV) | Depth in LAK (eV) |
| --- | --- | --- | --- |
| O1 | 1s | 516.334 | 517.077 |
| Si1 | 2p | 95.611 | 97.473 |

Its holes are made in a supercell of 54 atoms, in which a hole's images lie at least 8.4 Å away. The electron leaves the cell, whose charge a uniform background cancels.

The charge's images are screened by the electrons' permittivity, which r²SCAN gives, for independent particles and at zero frequency, as:

```
  frequency dependent      REAL DIELECTRIC FUNCTION (independent particle, no local field effects) density-density
     E(ev)        X           Y           Z
  ------------------------------------------------
    0.000000    2.435798    2.435798    2.448376
```

Only the diagonal is shown and used.

With it, Ewald's sum for a point charge in this supercell gives 0.936 eV, which the images have taken off the hole's energy and is added back.

A hole in O1's 1s shell, on a 3×3×2 mesh. The settings with the hole are below, and then the last cycles without it and with it.

```
ENCUT = 450
LREAL = Auto
NBANDS = 153
ISMEAR = 0
SIGMA = 0.03
METAGGA = R2SCAN
ICORELEVEL = 2
CLNT = 1
CLN = 1
CLL = 0
CLZ = 1
NELECT = 288.0

       N       E                     dE             d eps       ncg     rms          rms(c)
DAV:   5    -0.536674036534E+03    0.62822E-03   -0.10224E-02  3480   0.299E-01    0.632E-02
DAV:   6    -0.536674035274E+03    0.12598E-05   -0.29483E-04  2560   0.652E-02
   1 F= -.53667404E+03 E0= -.53667404E+03  d E =-.274148E-25
the core state eigenenergies are
   1-  1s   -515.5955

       N       E                     dE             d eps       ncg     rms          rms(c)
DAV:  13    -0.665231694931E+03    0.14977E-04   -0.89643E-04  3272   0.119E-01    0.128E-01
DAV:  14    -0.665231686557E+03    0.83738E-05   -0.22599E-04  2520   0.905E-02
   1 F= -.66523169E+03 E0= -.66523169E+03  d E =-.123610E-32
```

VASP's list of core levels for the supercell without the hole has it at -515.5955 eV. So the hole adds (-665.232) − (-536.674) + (-515.596) + 0.936 = -643.217 eV to the level's depth.

A hole in Si1's 2p shell, on a 3×3×2 mesh. The settings with the hole are below, and then the last cycles without it and with it.

```
ENCUT = 450
LREAL = Auto
NBANDS = 153
ISMEAR = 0
SIGMA = 0.03
METAGGA = R2SCAN
ICORELEVEL = 2
CLNT = 2
CLN = 2
CLL = 1
CLZ = 1
NELECT = 288.0

       N       E                     dE             d eps       ncg     rms          rms(c)
DAV:   5    -0.536658599098E+03    0.29904E-03   -0.61067E-03  3307   0.217E-01    0.610E-02
DAV:   6    -0.536658642749E+03   -0.43652E-04   -0.27669E-04  3349   0.520E-02
   1 F= -.53665864E+03 E0= -.53665864E+03  d E =-.894573E-25
the core state eigenenergies are
  37-  1s  -1804.6213  2s   -139.1131  2p    -94.7789

       N       E                     dE             d eps       ncg     rms          rms(c)
DAV:  13    -0.554925414642E+03   -0.13863E-03   -0.34590E-03  3430   0.202E-01    0.998E-02
DAV:  14    -0.554925365002E+03    0.49641E-04   -0.38706E-04  3011   0.645E-02
   1 F= -.55492537E+03 E0= -.55492537E+03  d E =-.134308E-18
```

VASP's list of core levels for the supercell without the hole has it at -94.7789 eV. So the hole adds (-554.925) − (-536.659) + (-94.779) + 0.936 = -112.109 eV to the level's depth.

| Site | Depth (eV) | Hole taken from | What it adds (eV) | Sum (eV) |
| --- | --- | --- | --- | --- |
| O1 | 516.334 | O1 | -643.217 | -126.883 |
| Si1 | 95.611 | Si1 | -112.109 | -16.498 |

### CdSiO3, a competing phase

Within 0.02 Å its space group is P21/c, and its cell of 60 atoms has these vectors in Å, which fix x, y and z: a₁ = (6.9464, 0.0000, 0.0093); a₂ = (0.0000, 7.2648, 0.0000); a₃ = (-1.2255, 0.0000, 14.9580). Each atom's number in VASP's tables for this cell (a supercell has its own), its site and its fractional coordinates are:

(This output is printed above, under “NMR shieldings of Sr2CdSi6Pb3O18, polymorph F1”.)

(This table is printed above, under “NMR shieldings of Sr2CdSi6Pb3O18, polymorph F1”.)

The ground state in r²SCAN, on a 4×3×2 mesh, where the highest filled level is at 2.7496 and the lowest empty one at 6.1032 eV. Its core levels, by atom, are:

```
       N       E                     dE             d eps       ncg     rms          rms(c)
DAV:   9    -0.704892037892E+03    0.41599E-06   -0.65237E-05  6448   0.361E-02
   1 F= -.70489204E+03 E0= -.70489204E+03  d E =-.885472E-17

the core state eigenenergies are
   1-  1s   -514.1157
   2-  1s   -514.1157
   3-  1s   -514.5359
   4-  1s   -514.5359
   5-  1s   -514.5359
   6-  1s   -514.1157
   7-  1s   -513.4419
   8-  1s   -514.0090
   9-  1s   -514.0090
  10-  1s   -513.4419
  11-  1s   -514.0734
  12-  1s   -513.6375
  13-  1s   -514.6335
  14-  1s   -513.9032
  15-  1s   -514.6335
  16-  1s   -513.9032
  17-  1s   -513.6375
  18-  1s   -514.0090
  19-  1s   -514.6335
  20-  1s   -514.1157
  21-  1s   -514.0090
  22-  1s   -513.6375
  23-  1s   -513.9032
  24-  1s   -513.4419
  25-  1s   -514.0734
  26-  1s   -513.9032
  27-  1s   -513.6375
  28-  1s   -514.6335
  29-  1s   -514.0734
  30-  1s   -513.8058
  31-  1s   -514.5359
  32-  1s   -513.4419
  33-  1s   -513.8058
  34-  1s   -513.8058
  35-  1s   -514.0734
  36-  1s   -513.8058
  37-  1s  -1802.8012  2s   -137.3913  2p    -93.0521
  38-  1s  -1802.6638  2s   -137.2550  2p    -92.9157
  39-  1s  -1802.9654  2s   -137.5232  2p    -93.1851
  40-  1s  -1802.8012  2s   -137.3913  2p    -93.0521
  41-  1s  -1802.6637  2s   -137.2550  2p    -92.9157
  42-  1s  -1802.9654  2s   -137.5232  2p    -93.1851
  43-  1s  -1802.8012  2s   -137.3913  2p    -93.0521
  44-  1s  -1802.6638  2s   -137.2550  2p    -92.9157
  45-  1s  -1802.8012  2s   -137.3913  2p    -93.0521
  46-  1s  -1802.9654  2s   -137.5232  2p    -93.1851
  47-  1s  -1802.9654  2s   -137.5232  2p    -93.1851
  48-  1s  -1802.6637  2s   -137.2550  2p    -92.9157
  49-  1s -26622.4409  2s  -3968.0320  2p  -3565.4403  3s   -742.3248  3p   -609.0238
       3d   -400.3732  4s   -103.4011  4p    -63.8400
  50-  1s -26622.2844  2s  -3967.8764  2p  -3565.2848  3s   -742.1678  3p   -608.8668
       3d   -400.2164  4s   -103.2405  4p    -63.6788
  51-  1s -26622.5125  2s  -3968.0999  2p  -3565.5090  3s   -742.3827  3p   -609.0818
       3d   -400.4321  4s   -103.4396  4p    -63.8758
  52-  1s -26622.4409  2s  -3968.0320  2p  -3565.4403  3s   -742.3248  3p   -609.0238
       3d   -400.3732  4s   -103.4011  4p    -63.8400
  53-  1s -26622.5125  2s  -3968.0999  2p  -3565.5090  3s   -742.3827  3p   -609.0818
       3d   -400.4321  4s   -103.4396  4p    -63.8758
  54-  1s -26622.2844  2s  -3967.8764  2p  -3565.2848  3s   -742.1678  3p   -608.8668
       3d   -400.2164  4s   -103.2405  4p    -63.6788
  55-  1s -26622.5125  2s  -3968.0999  2p  -3565.5090  3s   -742.3827  3p   -609.0818
       3d   -400.4321  4s   -103.4396  4p    -63.8758
  56-  1s -26622.5125  2s  -3968.0999  2p  -3565.5090  3s   -742.3827  3p   -609.0818
       3d   -400.4321  4s   -103.4396  4p    -63.8758
  57-  1s -26622.4409  2s  -3968.0320  2p  -3565.4403  3s   -742.3248  3p   -609.0238
       3d   -400.3732  4s   -103.4011  4p    -63.8400
  58-  1s -26622.2844  2s  -3967.8764  2p  -3565.2848  3s   -742.1678  3p   -608.8668
       3d   -400.2164  4s   -103.2405  4p    -63.6788
  59-  1s -26622.2844  2s  -3967.8764  2p  -3565.2848  3s   -742.1678  3p   -608.8668
       3d   -400.2164  4s   -103.2405  4p    -63.6788
  60-  1s -26622.4409  2s  -3968.0320  2p  -3565.4403  3s   -742.3248  3p   -609.0238
       3d   -400.3732  4s   -103.4011  4p    -63.8400
```

The ground state in LAK, on a 4×3×2 mesh, where the highest filled level is at 2.8786 and the lowest empty one at 6.3768 eV. Its core levels, by atom, are:

```
       N       E                     dE             d eps       ncg     rms          rms(c)
DAV:  11    -0.113683819692E+02    0.38919E-05   -0.21637E-05  5080   0.255E-02
   1 F= -.11368382E+02 E0= -.11368382E+02  d E =-.284790E-14

the core state eigenenergies are
   1-  1s   -514.7144
   2-  1s   -514.7144
   3-  1s   -515.1219
   4-  1s   -515.1219
   5-  1s   -515.1219
   6-  1s   -514.7144
   7-  1s   -513.9613
   8-  1s   -514.4861
   9-  1s   -514.4861
  10-  1s   -513.9613
  11-  1s   -514.5551
  12-  1s   -514.1304
  13-  1s   -515.2205
  14-  1s   -514.3970
  15-  1s   -515.2205
  16-  1s   -514.3970
  17-  1s   -514.1304
  18-  1s   -514.4861
  19-  1s   -515.2205
  20-  1s   -514.7144
  21-  1s   -514.4861
  22-  1s   -514.1304
  23-  1s   -514.3970
  24-  1s   -513.9613
  25-  1s   -514.5551
  26-  1s   -514.3970
  27-  1s   -514.1304
  28-  1s   -515.2205
  29-  1s   -514.5551
  30-  1s   -514.3273
  31-  1s   -515.1219
  32-  1s   -513.9613
  33-  1s   -514.3273
  34-  1s   -514.3273
  35-  1s   -514.5551
  36-  1s   -514.3273
  37-  1s  -1805.6907  2s   -139.4603  2p    -94.7643
  38-  1s  -1805.5511  2s   -139.3217  2p    -94.6255
  39-  1s  -1805.8438  2s   -139.5872  2p    -94.8916
  40-  1s  -1805.6906  2s   -139.4602  2p    -94.7642
  41-  1s  -1805.5510  2s   -139.3216  2p    -94.6255
  42-  1s  -1805.8438  2s   -139.5872  2p    -94.8916
  43-  1s  -1805.6906  2s   -139.4602  2p    -94.7642
  44-  1s  -1805.5511  2s   -139.3217  2p    -94.6255
  45-  1s  -1805.6907  2s   -139.4603  2p    -94.7643
  46-  1s  -1805.8441  2s   -139.5874  2p    -94.8918
  47-  1s  -1805.8441  2s   -139.5874  2p    -94.8918
  48-  1s  -1805.5510  2s   -139.3216  2p    -94.6255
  49-  1s -26643.3340  2s  -3979.4067  2p  -3577.8231  3s   -746.6392  3p   -613.3727
       3d   -405.0565  4s   -105.0066  4p    -65.3478
  50-  1s -26643.1796  2s  -3979.2519  2p  -3577.6687  3s   -746.4783  3p   -613.2118
       3d   -404.8963  4s   -104.8315  4p    -65.1698
  51-  1s -26643.4299  2s  -3979.4977  2p  -3577.9153  3s   -746.7145  3p   -613.4481
       3d   -405.1333  4s   -105.0493  4p    -65.3856
  52-  1s -26643.3340  2s  -3979.4067  2p  -3577.8231  3s   -746.6392  3p   -613.3727
       3d   -405.0565  4s   -105.0066  4p    -65.3478
  53-  1s -26643.4299  2s  -3979.4977  2p  -3577.9153  3s   -746.7145  3p   -613.4481
       3d   -405.1333  4s   -105.0493  4p    -65.3856
  54-  1s -26643.1796  2s  -3979.2519  2p  -3577.6687  3s   -746.4783  3p   -613.2118
       3d   -404.8963  4s   -104.8315  4p    -65.1698
  55-  1s -26643.4299  2s  -3979.4977  2p  -3577.9153  3s   -746.7145  3p   -613.4481
       3d   -405.1333  4s   -105.0493  4p    -65.3856
  56-  1s -26643.4299  2s  -3979.4977  2p  -3577.9153  3s   -746.7145  3p   -613.4481
       3d   -405.1333  4s   -105.0493  4p    -65.3856
  57-  1s -26643.3340  2s  -3979.4067  2p  -3577.8231  3s   -746.6392  3p   -613.3727
       3d   -405.0565  4s   -105.0066  4p    -65.3478
  58-  1s -26643.1796  2s  -3979.2519  2p  -3577.6687  3s   -746.4783  3p   -613.2118
       3d   -404.8963  4s   -104.8315  4p    -65.1698
  59-  1s -26643.1796  2s  -3979.2519  2p  -3577.6687  3s   -746.4783  3p   -613.2118
       3d   -404.8963  4s   -104.8315  4p    -65.1698
  60-  1s -26643.3340  2s  -3979.4067  2p  -3577.8231  3s   -746.6392  3p   -613.3727
       3d   -405.0565  4s   -105.0066  4p    -65.3478
```

A level's depth is the highest filled level less its own energy:

| Site | Shell | Depth in r²SCAN (eV) | Depth in LAK (eV) |
| --- | --- | --- | --- |
| O1 | 1s | 516.865 | 517.593 |
| O2 | 1s | 517.285 | 518.000 |
| O3 | 1s | 516.192 | 516.840 |
| O4 | 1s | 516.759 | 517.365 |
| O5 | 1s | 516.823 | 517.434 |
| O6 | 1s | 516.387 | 517.009 |
| O7 | 1s | 517.383 | 518.099 |
| O8 | 1s | 516.653 | 517.276 |
| O9 | 1s | 516.555 | 517.206 |
| Si1 | 2p | 95.802 | 97.643 |
| Si2 | 2p | 95.665 | 97.504 |
| Si3 | 2p | 95.935 | 97.770 |
| Cd1 | 3d | 403.123 | 407.935 |
| Cd2 | 3d | 402.966 | 407.775 |
| Cd3 | 3d | 403.182 | 408.012 |

Its holes are made in a supercell of 120 atoms, in which a hole's images lie at least 10.1 Å away. The electron leaves the cell, whose charge a uniform background cancels.

The charge's images are screened by the electrons' permittivity, which r²SCAN gives, for independent particles and at zero frequency, as:

```
  frequency dependent      REAL DIELECTRIC FUNCTION (independent particle, no local field effects) density-density
     E(ev)        X           Y           Z          XY          YZ          ZX
  --------------------------------------------------------------------------------------------------------------
    0.000000    3.056368    3.156050    3.059367    0.000000    0.000000    0.017729
```

With it, Ewald's sum for a point charge in this supercell gives 0.542 eV, which the images have taken off the hole's energy and is added back.

A hole in O1's 1s shell, on a 2×2×1 mesh. The settings with the hole are below, and then the last cycles without it and with it.

```
ENCUT = 450
LREAL = Auto
NBANDS = 426
ISMEAR = 0
SIGMA = 0.03
METAGGA = R2SCAN
ICORELEVEL = 2
CLNT = 1
CLN = 1
CLL = 0
CLZ = 1
NELECT = 816.0

       N       E                     dE             d eps       ncg     rms          rms(c)
DAV:   7    -0.140683044626E+04   -0.18624E-03   -0.35638E-03  3900   0.116E-01    0.712E-02
DAV:   8    -0.140683046016E+04   -0.13901E-04   -0.27515E-04  2220   0.345E-02
   1 F= -.14068305E+04 E0= -.14068305E+04  d E =-.101475E-10
the core state eigenenergies are
   1-  1s   -515.7357

       N       E                     dE             d eps       ncg     rms          rms(c)
DAV:  16    -0.153532500374E+04    0.50042E-04   -0.12966E-03  3480   0.911E-02    0.884E-02
DAV:  17    -0.153532496008E+04    0.43662E-04   -0.36845E-04  3000   0.448E-02
   1 F= -.15353250E+04 E0= -.15353250E+04  d E =-.271626E-22
```

VASP's list of core levels for the supercell without the hole has it at -515.7357 eV. So the hole adds (-1535.325) − (-1406.830) + (-515.736) + 0.542 = -643.689 eV to the level's depth.

A hole in O3's 1s shell, on a 2×2×1 mesh. The settings with the hole are below, and then the last cycles without it and with it.

```
ENCUT = 450
LREAL = Auto
NBANDS = 426
ISMEAR = 0
SIGMA = 0.03
METAGGA = R2SCAN
ICORELEVEL = 2
CLNT = 1
CLN = 1
CLL = 0
CLZ = 1
NELECT = 816.0

       N       E                     dE             d eps       ncg     rms          rms(c)
DAV:   7    -0.140683597302E+04   -0.22166E-03   -0.35189E-03  4020   0.115E-01    0.757E-02
DAV:   8    -0.140683596611E+04    0.69082E-05   -0.18739E-04  2040   0.340E-02
   1 F= -.14068360E+04 E0= -.14068360E+04  d E =-.953415E-11
the core state eigenenergies are
   1-  1s   -515.0283

       N       E                     dE             d eps       ncg     rms          rms(c)
DAV:  15    -0.153667801883E+04   -0.20992E-03   -0.25555E-03  3735   0.110E-01    0.933E-02
DAV:  16    -0.153667795359E+04    0.65239E-04   -0.13510E-04  2415   0.427E-02
   1 F= -.15366780E+04 E0= -.15366780E+04  d E =-.161511E-17
```

VASP's list of core levels for the supercell without the hole has it at -515.0283 eV. So the hole adds (-1536.678) − (-1406.836) + (-515.028) + 0.542 = -644.329 eV to the level's depth.

A hole in O4's 1s shell, on a 2×2×1 mesh. The settings with the hole are below, and then the last cycles without it and with it.

```
ENCUT = 450
LREAL = Auto
NBANDS = 426
ISMEAR = 0
SIGMA = 0.03
METAGGA = R2SCAN
ICORELEVEL = 2
CLNT = 1
CLN = 1
CLL = 0
CLZ = 1
NELECT = 816.0

       N       E                     dE             d eps       ncg     rms          rms(c)
DAV:   7    -0.140683156737E+04   -0.21702E-03   -0.32329E-03  3960   0.109E-01    0.728E-02
DAV:   8    -0.140683156007E+04    0.72907E-05   -0.18039E-04  1950   0.337E-02
   1 F= -.14068316E+04 E0= -.14068316E+04  d E =-.995629E-11
the core state eigenenergies are
   1-  1s   -515.5940

       N       E                     dE             d eps       ncg     rms          rms(c)
DAV:  15    -0.153622323456E+04    0.79230E-04   -0.36116E-03  4275   0.178E-01    0.132E-01
DAV:  16    -0.153622317080E+04    0.63765E-04   -0.11333E-03  3660   0.951E-02
   1 F= -.15362232E+04 E0= -.15362232E+04  d E =-.556066E-16
```

VASP's list of core levels for the supercell without the hole has it at -515.5940 eV. So the hole adds (-1536.223) − (-1406.832) + (-515.594) + 0.542 = -644.444 eV to the level's depth.

A hole in O7's 1s shell, on a 2×2×1 mesh. The settings with the hole are below, and then the last cycles without it and with it.

```
ENCUT = 450
LREAL = Auto
NBANDS = 426
ISMEAR = 0
SIGMA = 0.03
METAGGA = R2SCAN
ICORELEVEL = 2
CLNT = 1
CLN = 1
CLL = 0
CLZ = 1
NELECT = 816.0

       N       E                     dE             d eps       ncg     rms          rms(c)
DAV:   7    -0.140682648843E+04   -0.18019E-03   -0.36130E-03  3840   0.117E-01    0.708E-02
DAV:   8    -0.140682650621E+04   -0.17781E-04   -0.27407E-04  2160   0.350E-02
   1 F= -.14068265E+04 E0= -.14068265E+04  d E =-.972418E-11
the core state eigenenergies are
   1-  1s   -516.2570

       N       E                     dE             d eps       ncg     rms          rms(c)
DAV:  12    -0.153495971437E+04    0.65535E-03   -0.12270E-02  3825   0.287E-01    0.379E-01
DAV:  13    -0.153495968714E+04    0.27229E-04   -0.11807E-03  3705   0.119E-01
   1 F= -.15349597E+04 E0= -.15349597E+04  d E =-.173886E-31
```

VASP's list of core levels for the supercell without the hole has it at -516.2570 eV. So the hole adds (-1534.960) − (-1406.827) + (-516.257) + 0.542 = -643.849 eV to the level's depth.

A hole in Si2's 2p shell, on a 2×2×1 mesh. The settings with the hole are below, and then the last cycles without it and with it.

```
ENCUT = 450
LREAL = Auto
NBANDS = 426
ISMEAR = 0
SIGMA = 0.03
METAGGA = R2SCAN
ICORELEVEL = 2
CLNT = 2
CLN = 2
CLL = 1
CLZ = 1
NELECT = 816.0

       N       E                     dE             d eps       ncg     rms          rms(c)
DAV:   7    -0.140682095273E+04   -0.18012E-03   -0.26994E-03  3646   0.101E-01    0.677E-02
DAV:   8    -0.140682093826E+04    0.14470E-04   -0.20330E-04  1888   0.342E-02
   1 F= -.14068209E+04 E0= -.14068209E+04  d E =-.139614E-15
the core state eigenenergies are
  73-  1s  -1804.1648  2s   -138.7596  2p    -94.4201

       N       E                     dE             d eps       ncg     rms          rms(c)
DAV:  17    -0.142554652431E+04    0.11697E-03   -0.31318E-03  3614   0.139E-01    0.956E-02
DAV:  18    -0.142554646568E+04    0.58628E-04   -0.55443E-04  2736   0.591E-02
   1 F= -.14255465E+04 E0= -.14255465E+04  d E =-.197152E-23
```

VASP's list of core levels for the supercell without the hole has it at -94.4201 eV. So the hole adds (-1425.546) − (-1406.821) + (-94.420) + 0.542 = -112.604 eV to the level's depth.

A hole in Si3's 2p shell, on a 2×2×1 mesh. The settings with the hole are below, and then the last cycles without it and with it.

```
ENCUT = 450
LREAL = Auto
NBANDS = 426
ISMEAR = 0
SIGMA = 0.03
METAGGA = R2SCAN
ICORELEVEL = 2
CLNT = 2
CLN = 2
CLL = 1
CLZ = 1
NELECT = 816.0

       N       E                     dE             d eps       ncg     rms          rms(c)
DAV:   7    -0.140682173518E+04   -0.19114E-03   -0.25911E-03  3638   0.988E-02    0.674E-02
DAV:   8    -0.140682171873E+04    0.16449E-04   -0.18657E-04  1868   0.337E-02
   1 F= -.14068217E+04 E0= -.14068217E+04  d E =-.198515E-16
the core state eigenenergies are
  73-  1s  -1804.4700  2s   -139.0313  2p    -94.6931

       N       E                     dE             d eps       ncg     rms          rms(c)
DAV:  16    -0.142531227941E+04    0.27551E-03   -0.21491E-03  3480   0.140E-01    0.140E-01
DAV:  17    -0.142531221756E+04    0.61850E-04   -0.42918E-04  2560   0.596E-02
   1 F= -.14253122E+04 E0= -.14253122E+04  d E =-.483801E-13
```

VASP's list of core levels for the supercell without the hole has it at -94.6931 eV. So the hole adds (-1425.312) − (-1406.822) + (-94.693) + 0.542 = -112.642 eV to the level's depth.

A hole in Cd2's 3d shell, on a 2×2×1 mesh. The settings with the hole are below, and then the last cycles without it and with it.

```
ENCUT = 450
LREAL = Auto
NBANDS = 426
ISMEAR = 0
SIGMA = 0.03
METAGGA = R2SCAN
ICORELEVEL = 2
CLNT = 3
CLN = 3
CLL = 2
CLZ = 1
NELECT = 816.0

       N       E                     dE             d eps       ncg     rms          rms(c)
DAV:   7    -0.140691697122E+04   -0.13932E-03   -0.13847E-03  3300   0.752E-02    0.673E-02
DAV:   8    -0.140691697343E+04   -0.22056E-05   -0.13885E-04  1896   0.347E-02
   1 F= -.14069170E+04 E0= -.14069170E+04  d E =-.506485E-19
the core state eigenenergies are
  97-  1s -26623.7068  2s  -3969.2989  2p  -3566.7073  3s   -743.5905  3p   -610.2896
       3d   -401.6391  4s   -104.6634  4p    -65.1017

       N       E                     dE             d eps       ncg     rms          rms(c)
DAV:  14    -0.159929058519E+04   -0.70089E-03   -0.86410E-03  3592   0.277E-01    0.200E-01
DAV:  15    -0.159929052513E+04    0.60061E-04   -0.39494E-04  2336   0.850E-02
   1 F= -.15992905E+04 E0= -.15992905E+04  d E =-.958910E-18
```

VASP's list of core levels for the supercell without the hole has it at -401.6391 eV. So the hole adds (-1599.291) − (-1406.917) + (-401.639) + 0.542 = -593.471 eV to the level's depth.

A hole in Cd3's 3d shell, on a 2×2×1 mesh. The settings with the hole are below, and then the last cycles without it and with it.

```
ENCUT = 450
LREAL = Auto
NBANDS = 426
ISMEAR = 0
SIGMA = 0.03
METAGGA = R2SCAN
ICORELEVEL = 2
CLNT = 3
CLN = 3
CLL = 2
CLZ = 1
NELECT = 816.0

       N       E                     dE             d eps       ncg     rms          rms(c)
DAV:   7    -0.140690923855E+04   -0.15086E-03   -0.14426E-03  3340   0.763E-02    0.666E-02
DAV:   8    -0.140690924323E+04   -0.46869E-05   -0.13367E-04  1896   0.326E-02
   1 F= -.14069092E+04 E0= -.14069092E+04  d E =-.349844E-12
the core state eigenenergies are
  97-  1s -26623.9391  2s  -3969.5267  2p  -3566.9358  3s   -743.8097  3p   -610.5088
       3d   -401.8590  4s   -104.8668  4p    -65.3031

       N       E                     dE             d eps       ncg     rms          rms(c)
DAV:  17    -0.159908877081E+04    0.27354E-04   -0.14161E-03  3952   0.904E-02    0.502E-02
DAV:  18    -0.159908876568E+04    0.51309E-05   -0.19411E-04  2080   0.432E-02
   1 F= -.15990888E+04 E0= -.15990888E+04  d E =-.615052E-12
```

VASP's list of core levels for the supercell without the hole has it at -401.8590 eV. So the hole adds (-1599.089) − (-1406.909) + (-401.859) + 0.542 = -593.497 eV to the level's depth.

| Site | Depth (eV) | Hole taken from | What it adds (eV) | Sum (eV) |
| --- | --- | --- | --- | --- |
| O1 | 516.865 | O1 | -643.689 | -126.823 |
| O2 | 517.285 | O7 | -643.849 | -126.563 |
| O3 | 516.192 | O3 | -644.329 | -128.137 |
| O4 | 516.759 | O4 | -644.444 | -127.685 |
| O5 | 516.823 | O4 | -644.444 | -127.621 |
| O6 | 516.387 | O4 | -644.444 | -128.057 |
| O7 | 517.383 | O7 | -643.849 | -126.465 |
| O8 | 516.653 | O4 | -644.444 | -127.791 |
| O9 | 516.555 | O3 | -644.329 | -127.773 |
| Si1 | 95.802 | Si3 | -112.642 | -16.840 |
| Si2 | 95.665 | Si2 | -112.604 | -16.939 |
| Si3 | 95.935 | Si3 | -112.642 | -16.707 |
| Cd1 | 403.123 | Cd3 | -593.497 | -190.374 |
| Cd2 | 402.966 | Cd2 | -593.471 | -190.505 |
| Cd3 | 403.182 | Cd3 | -593.497 | -190.315 |

### Shifts

The mean of O's sums in CdSi6Pb8O21, weighted by atoms, is -127.526 eV. So O1's line lies at -126.189 − (-127.526) = +1.34 eV from it. The column without the hole is the same difference of the depths alone, and the error bar is how much that changes in LAK.

| Element | Reference | Mean of its sums (eV) |
| --- | --- | --- |
| O | CdSi6Pb8O21 | -127.526 |
| Si | CdSi6Pb8O21 | -16.883 |
| Sr | SrSiO3 | -123.930 |
| Cd | CdSi6Pb8O21 | -190.314 |
| Pb | CdSi6Pb8O21 | -269.223 |

| Line | Phase | Site | Atoms | Reference | Shift (eV) | That shell's level, without the hole (eV) | Own hole |
| --- | --- | --- | --- | --- | --- | --- | --- |
| O 1s | F1-1 | O1 | 2 | CdSi6Pb8O21 | +1.34 ± 0.09 | +0.48 | yes |
| O 1s | F1-1 | O2 | 2 | CdSi6Pb8O21 | +0.26 ± <0.01 | -0.06 | yes |
| O 1s | F1-1 | O3 | 2 | CdSi6Pb8O21 | +0.04 ± 0.01 | -0.26 | no |
| O 1s | F1-1 | O4 | 2 | CdSi6Pb8O21 | +0.15 ± 0.02 | -0.17 | no |
| O 1s | F1-1 | O5 | 2 | CdSi6Pb8O21 | -0.13 ± 0.02 | -0.44 | no |
| O 1s | F1-1 | O6 | 2 | CdSi6Pb8O21 | +0.02 ± 0.01 | -0.28 | no |
| O 1s | F1-1 | O7 | 2 | CdSi6Pb8O21 | +1.36 ± 0.10 | +0.51 | no |
| O 1s | F1-1 | O8 | 2 | CdSi6Pb8O21 | +1.42 ± 0.09 | +0.57 | yes |
| O 1s | F1-1 | O9 | 2 | CdSi6Pb8O21 | -0.03 ± 0.01 | -0.35 | no |
| O 1s | F1-1 | O10 | 2 | CdSi6Pb8O21 | -0.12 ± 0.03 | -0.27 | yes |
| O 1s | F1-1 | O11 | 2 | CdSi6Pb8O21 | -0.29 ± 0.01 | -0.57 | yes |
| O 1s | F1-1 | O12 | 2 | CdSi6Pb8O21 | -0.23 ± 0.01 | -0.66 | yes |
| O 1s | F1-1 | O13 | 2 | CdSi6Pb8O21 | +1.35 ± 0.09 | +0.49 | no |
| O 1s | F1-1 | O14 | 2 | CdSi6Pb8O21 | +1.40 ± 0.09 | +0.55 | no |
| O 1s | F1-1 | O15 | 2 | CdSi6Pb8O21 | +0.14 ± <0.01 | -0.18 | yes |
| O 1s | F1-1 | O16 | 2 | CdSi6Pb8O21 | -0.12 ± 0.01 | -0.42 | yes |
| O 1s | F1-1 | O17 | 2 | CdSi6Pb8O21 | +1.42 ± 0.09 | +0.57 | no |
| O 1s | F1-1 | O18 | 2 | CdSi6Pb8O21 | -0.05 ± <0.01 | -0.48 | no |
| O 1s | F1-7 | O1 | 1 | CdSi6Pb8O21 | +1.47 ± 0.10 | +0.71 | no |
| O 1s | F1-7 | O2 | 1 | CdSi6Pb8O21 | +1.49 ± 0.10 | +0.72 | no |
| O 1s | F1-7 | O3 | 1 | CdSi6Pb8O21 | +0.49 ± <0.01 | +0.16 | no |
| O 1s | F1-7 | O4 | 1 | CdSi6Pb8O21 | +0.44 ± 0.01 | +0.03 | yes |
| O 1s | F1-7 | O5 | 1 | CdSi6Pb8O21 | +0.16 ± 0.02 | +0.05 | no |
| O 1s | F1-7 | O6 | 1 | CdSi6Pb8O21 | +0.37 ± 0.01 | +0.26 | no |
| O 1s | F1-7 | O7 | 1 | CdSi6Pb8O21 | +0.09 ± 0.02 | -0.24 | no |
| O 1s | F1-7 | O8 | 1 | CdSi6Pb8O21 | +0.29 ± <0.01 | -0.02 | no |
| O 1s | F1-7 | O9 | 1 | CdSi6Pb8O21 | +1.57 ± 0.11 | +0.73 | no |
| O 1s | F1-7 | O10 | 1 | CdSi6Pb8O21 | +1.61 ± 0.10 | +0.77 | no |
| O 1s | F1-7 | O11 | 1 | CdSi6Pb8O21 | +1.67 ± 0.10 | +0.83 | no |
| O 1s | F1-7 | O12 | 1 | CdSi6Pb8O21 | +0.12 ± 0.02 | -0.51 | no |
| O 1s | F1-7 | O13 | 1 | CdSi6Pb8O21 | +0.07 ± 0.02 | -0.05 | no |
| O 1s | F1-7 | O14 | 1 | CdSi6Pb8O21 | -0.02 ± 0.01 | -0.43 | no |
| O 1s | F1-7 | O15 | 1 | CdSi6Pb8O21 | +0.02 ± 0.01 | -0.29 | no |
| O 1s | F1-7 | O16 | 1 | CdSi6Pb8O21 | +0.22 ± 0.01 | -0.09 | yes |
| O 1s | F1-7 | O17 | 1 | CdSi6Pb8O21 | +0.20 ± 0.01 | -0.14 | no |
| O 1s | F1-7 | O18 | 1 | CdSi6Pb8O21 | +1.67 ± 0.11 | +0.83 | yes |
| O 1s | F1-7 | O19 | 1 | CdSi6Pb8O21 | +1.67 ± 0.10 | +0.83 | no |
| O 1s | F1-7 | O20 | 1 | CdSi6Pb8O21 | +1.56 ± 0.11 | +0.79 | no |
| O 1s | F1-7 | O21 | 1 | CdSi6Pb8O21 | +0.24 ± 0.01 | +0.13 | yes |
| O 1s | F1-7 | O22 | 1 | CdSi6Pb8O21 | +0.07 ± <0.01 | -0.24 | no |
| O 1s | F1-7 | O23 | 1 | CdSi6Pb8O21 | +0.13 ± 0.02 | +0.05 | no |
| O 1s | F1-7 | O24 | 1 | CdSi6Pb8O21 | +0.34 ± 0.01 | +0.01 | no |
| O 1s | F1-7 | O25 | 1 | CdSi6Pb8O21 | -0.12 ± 0.03 | -0.20 | yes |
| O 1s | F1-7 | O26 | 1 | CdSi6Pb8O21 | +0.18 ± 0.01 | +0.07 | no |
| O 1s | F1-7 | O27 | 1 | CdSi6Pb8O21 | +1.66 ± 0.11 | +0.82 | no |
| O 1s | F1-7 | O28 | 1 | CdSi6Pb8O21 | +1.52 ± 0.09 | +0.75 | yes |
| O 1s | F1-7 | O29 | 1 | CdSi6Pb8O21 | +1.47 ± 0.10 | +0.70 | no |
| O 1s | F1-7 | O30 | 1 | CdSi6Pb8O21 | +0.13 ± 0.01 | -0.18 | no |
| O 1s | F1-7 | O31 | 1 | CdSi6Pb8O21 | +0.01 ± 0.02 | -0.40 | no |
| O 1s | F1-7 | O32 | 1 | CdSi6Pb8O21 | +0.14 ± 0.02 | -0.20 | no |
| O 1s | F1-7 | O33 | 1 | CdSi6Pb8O21 | +0.08 ± 0.02 | -0.26 | yes |
| O 1s | F1-7 | O34 | 1 | CdSi6Pb8O21 | +0.28 ± 0.01 | -0.13 | no |
| O 1s | F1-7 | O35 | 1 | CdSi6Pb8O21 | +0.04 ± 0.03 | -0.58 | yes |
| O 1s | F1-7 | O36 | 1 | CdSi6Pb8O21 | +1.61 ± 0.10 | +0.77 | no |
| O 1s | CdSi6Pb8O21 | O1 | 6 | CdSi6Pb8O21 | +1.00 ± 0.09 | +0.44 | yes |
| O 1s | CdSi6Pb8O21 | O2 | 12 | CdSi6Pb8O21 | -0.07 ± <0.01 | +0.00 | yes |
| O 1s | CdSi6Pb8O21 | O3 | 12 | CdSi6Pb8O21 | -0.11 ± 0.03 | -0.03 | yes |
| O 1s | CdSi6Pb8O21 | O4 | 12 | CdSi6Pb8O21 | -0.32 ± 0.02 | -0.19 | yes |
| O 1s | SrSiO3 | O1 | 4 | CdSi6Pb8O21 | -0.51 ± 0.07 | -1.31 | no |
| O 1s | SrSiO3 | O2 | 4 | CdSi6Pb8O21 | -0.55 ± 0.06 | -1.36 | yes |
| O 1s | SrSiO3 | O3 | 4 | CdSi6Pb8O21 | +1.09 ± 0.08 | -0.01 | yes |
| O 1s | SrSiO3 | O4 | 4 | CdSi6Pb8O21 | -0.54 ± 0.05 | -1.35 | no |
| O 1s | SrSiO3 | O5 | 2 | CdSi6Pb8O21 | +1.08 ± 0.08 | -0.01 | no |
| O 1s | SiO2 | O1 | 6 | CdSi6Pb8O21 | +0.64 ± 0.10 | -0.87 | yes |
| O 1s | CdSiO3 | O1 | 4 | CdSi6Pb8O21 | +0.70 ± 0.08 | -0.34 | yes |
| O 1s | CdSiO3 | O2 | 4 | CdSi6Pb8O21 | +0.96 ± 0.07 | +0.08 | no |
| O 1s | CdSiO3 | O3 | 4 | CdSi6Pb8O21 | -0.61 ± <0.01 | -1.02 | yes |
| O 1s | CdSiO3 | O4 | 4 | CdSi6Pb8O21 | -0.16 ± 0.04 | -0.45 | yes |
| O 1s | CdSiO3 | O5 | 4 | CdSi6Pb8O21 | -0.09 ± 0.03 | -0.38 | no |
| O 1s | CdSiO3 | O6 | 4 | CdSi6Pb8O21 | -0.53 ± 0.02 | -0.82 | no |
| O 1s | CdSiO3 | O7 | 4 | CdSi6Pb8O21 | +1.06 ± 0.07 | +0.18 | yes |
| O 1s | CdSiO3 | O8 | 4 | CdSi6Pb8O21 | -0.26 ± 0.02 | -0.55 | no |
| O 1s | CdSiO3 | O9 | 4 | CdSi6Pb8O21 | -0.25 ± 0.01 | -0.65 | no |
| Si 2p | F1-1 | Si1 | 2 | CdSi6Pb8O21 | +0.48 ± <0.01 | +0.22 | no |
| Si 2p | F1-1 | Si2 | 2 | CdSi6Pb8O21 | +0.41 ± 0.01 | +0.14 | no |
| Si 2p | F1-1 | Si3 | 2 | CdSi6Pb8O21 | +0.49 ± 0.01 | +0.22 | no |
| Si 2p | F1-1 | Si4 | 2 | CdSi6Pb8O21 | +0.45 ± <0.01 | +0.18 | no |
| Si 2p | F1-1 | Si5 | 2 | CdSi6Pb8O21 | +0.39 ± <0.01 | +0.12 | no |
| Si 2p | F1-1 | Si6 | 2 | CdSi6Pb8O21 | +0.44 ± <0.01 | +0.17 | yes |
| Si 2p | F1-7 | Si1 | 1 | CdSi6Pb8O21 | +0.74 ± 0.01 | +0.48 | yes |
| Si 2p | F1-7 | Si2 | 1 | CdSi6Pb8O21 | +0.68 ± 0.01 | +0.43 | no |
| Si 2p | F1-7 | Si3 | 1 | CdSi6Pb8O21 | +0.73 ± 0.02 | +0.48 | no |
| Si 2p | F1-7 | Si4 | 1 | CdSi6Pb8O21 | +0.59 ± 0.01 | +0.30 | no |
| Si 2p | F1-7 | Si5 | 1 | CdSi6Pb8O21 | +0.67 ± 0.01 | +0.42 | no |
| Si 2p | F1-7 | Si6 | 1 | CdSi6Pb8O21 | +0.68 ± 0.01 | +0.38 | no |
| Si 2p | F1-7 | Si7 | 1 | CdSi6Pb8O21 | +0.66 ± 0.01 | +0.41 | no |
| Si 2p | F1-7 | Si8 | 1 | CdSi6Pb8O21 | +0.61 ± 0.01 | +0.31 | no |
| Si 2p | F1-7 | Si9 | 1 | CdSi6Pb8O21 | +0.59 ± 0.01 | +0.29 | yes |
| Si 2p | F1-7 | Si10 | 1 | CdSi6Pb8O21 | +0.70 ± 0.01 | +0.44 | no |
| Si 2p | F1-7 | Si11 | 1 | CdSi6Pb8O21 | +0.70 ± 0.01 | +0.45 | no |
| Si 2p | F1-7 | Si12 | 1 | CdSi6Pb8O21 | +0.67 ± 0.02 | +0.38 | no |
| Si 2p | SrSiO3 | Si1 | 4 | CdSi6Pb8O21 | -0.08 ± 0.02 | -0.65 | no |
| Si 2p | SrSiO3 | Si2 | 2 | CdSi6Pb8O21 | -0.11 ± 0.01 | -0.68 | yes |
| Si 2p | SiO2 | Si1 | 3 | CdSi6Pb8O21 | +0.38 ± 0.03 | -0.49 | yes |
| Si 2p | CdSiO3 | Si1 | 4 | CdSi6Pb8O21 | +0.04 ± 0.01 | -0.30 | no |
| Si 2p | CdSiO3 | Si2 | 4 | CdSi6Pb8O21 | -0.06 ± <0.01 | -0.43 | yes |
| Si 2p | CdSiO3 | Si3 | 4 | CdSi6Pb8O21 | +0.18 ± <0.01 | -0.16 | yes |
| Sr 3d | F1-1 | Sr1 | 2 | SrSiO3 | +0.41 ± 0.03 | +0.61 | yes |
| Sr 3d | F1-1 | Sr2 | 2 | SrSiO3 | +0.15 ± 0.01 | +0.32 | yes |
| Sr 3d | F1-7 | Sr1 | 1 | SrSiO3 | +0.55 ± 0.04 | +0.76 | no |
| Sr 3d | F1-7 | Sr2 | 1 | SrSiO3 | +0.59 ± 0.04 | +0.80 | yes |
| Sr 3d | F1-7 | Sr3 | 1 | SrSiO3 | +0.58 ± 0.04 | +0.79 | no |
| Sr 3d | F1-7 | Sr4 | 1 | SrSiO3 | +0.33 ± 0.02 | +0.50 | yes |
| Sr 3d | SrSiO3 | Sr1 | 4 | SrSiO3 | -0.03 ± <0.01 | -0.03 | yes |
| Sr 3d | SrSiO3 | Sr2 | 2 | SrSiO3 | +0.05 ± <0.01 | +0.05 | no |
| Cd 3d | F1-1 | Cd1 | 2 | CdSi6Pb8O21 | +0.18 ± 0.02 | -0.05 | yes |
| Cd 3d | F1-7 | Cd1 | 1 | CdSi6Pb8O21 | +0.32 ± 0.02 | +0.10 | no |
| Cd 3d | F1-7 | Cd2 | 1 | CdSi6Pb8O21 | +0.42 ± 0.03 | +0.20 | yes |
| Cd 3d | CdSiO3 | Cd1 | 4 | CdSi6Pb8O21 | -0.06 ± 0.02 | -0.36 | no |
| Cd 3d | CdSiO3 | Cd2 | 4 | CdSi6Pb8O21 | -0.19 ± 0.01 | -0.52 | yes |
| Cd 3d | CdSiO3 | Cd3 | 4 | CdSi6Pb8O21 | +0.00 ± 0.03 | -0.30 | yes |
| Pb 4f | F1-1 | Pb1 | 2 | CdSi6Pb8O21 | +0.28 ± 0.02 | +0.08 | yes |
| Pb 4f | F1-1 | Pb2 | 2 | CdSi6Pb8O21 | +0.22 ± 0.03 | +0.03 | yes |
| Pb 4f | F1-1 | Pb3 | 2 | CdSi6Pb8O21 | -0.21 ± 0.02 | -0.40 | yes |
| Pb 4f | F1-7 | Pb1 | 1 | CdSi6Pb8O21 | +0.47 ± 0.02 | +0.29 | no |
| Pb 4f | F1-7 | Pb2 | 1 | CdSi6Pb8O21 | +0.42 ± 0.02 | +0.24 | yes |
| Pb 4f | F1-7 | Pb3 | 1 | CdSi6Pb8O21 | +0.44 ± 0.02 | +0.26 | no |
| Pb 4f | F1-7 | Pb4 | 1 | CdSi6Pb8O21 | +0.51 ± 0.02 | +0.32 | yes |
| Pb 4f | F1-7 | Pb5 | 1 | CdSi6Pb8O21 | -0.03 ± 0.01 | -0.21 | yes |
| Pb 4f | F1-7 | Pb6 | 1 | CdSi6Pb8O21 | -0.07 ± 0.02 | -0.24 | yes |
| Pb 4f | CdSi6Pb8O21 | Pb1 | 12 | CdSi6Pb8O21 | +0.03 ± <0.01 | +0.05 | yes |
| Pb 4f | CdSi6Pb8O21 | Pb2 | 4 | CdSi6Pb8O21 | -0.10 ± <0.01 | -0.14 | yes |

The spacing of two elements' lines needs no valence top, and no correction for images while both holes stay compact, so its change from a competing phase is the surer mark. Its error bar is how much the same change, taken from the depths alone, differs in LAK.

| Lines | Phase | Competing phase | Difference of the mean sums (eV) | The same in the competing phase (eV) | Change (eV) |
| --- | --- | --- | --- | --- | --- |
| Si 2p − O 1s | F1-1 | CdSi6Pb8O21 | 110.648 | 110.644 | +0.00 ± 0.02 |
| Si 2p − O 1s | F1-1 | SrSiO3 | 110.648 | 110.551 | +0.10 ± 0.03 |
| Si 2p − O 1s | F1-1 | SiO2 | 110.648 | 110.384 | +0.26 ± 0.05 |
| Si 2p − O 1s | F1-1 | CdSiO3 | 110.648 | 110.606 | +0.04 ± 0.01 |
| Si 2p − O 1s | F1-7 | CdSi6Pb8O21 | 110.676 | 110.644 | +0.03 ± 0.02 |
| Si 2p − O 1s | F1-7 | SrSiO3 | 110.676 | 110.551 | +0.13 ± 0.03 |
| Si 2p − O 1s | F1-7 | SiO2 | 110.676 | 110.384 | +0.29 ± 0.05 |
| Si 2p − O 1s | F1-7 | CdSiO3 | 110.676 | 110.606 | +0.07 ± 0.01 |
| Sr 3d − O 1s | F1-1 | SrSiO3 | 3.433 | 3.591 | -0.16 ± 0.06 |
| Sr 3d − O 1s | F1-7 | SrSiO3 | 3.471 | 3.591 | -0.12 ± 0.07 |
| Cd 3d − O 1s | F1-1 | CdSi6Pb8O21 | -63.051 | -62.788 | -0.26 ± 0.01 |
| Cd 3d − O 1s | F1-1 | CdSiO3 | -63.051 | -62.963 | -0.09 ± 0.01 |
| Cd 3d − O 1s | F1-7 | CdSi6Pb8O21 | -63.057 | -62.788 | -0.27 ± 0.01 |
| Cd 3d − O 1s | F1-7 | CdSiO3 | -63.057 | -62.963 | -0.09 ± 0.01 |
| Pb 4f − O 1s | F1-1 | CdSi6Pb8O21 | -142.041 | -141.697 | -0.34 ± 0.05 |
| Pb 4f − O 1s | F1-7 | CdSi6Pb8O21 | -142.044 | -141.697 | -0.35 ± 0.05 |
| Sr 3d − Si 2p | F1-1 | SrSiO3 | -107.214 | -106.960 | -0.25 ± 0.03 |
| Sr 3d − Si 2p | F1-7 | SrSiO3 | -107.205 | -106.960 | -0.25 ± 0.04 |
| Cd 3d − Si 2p | F1-1 | CdSi6Pb8O21 | -173.698 | -173.431 | -0.27 ± 0.01 |
| Cd 3d − Si 2p | F1-1 | CdSiO3 | -173.698 | -173.569 | -0.13 ± <0.01 |
| Cd 3d − Si 2p | F1-7 | CdSi6Pb8O21 | -173.732 | -173.431 | -0.30 ± 0.01 |
| Cd 3d − Si 2p | F1-7 | CdSiO3 | -173.732 | -173.569 | -0.16 ± <0.01 |
| Pb 4f − Si 2p | F1-1 | CdSi6Pb8O21 | -252.688 | -252.340 | -0.35 ± 0.03 |
| Pb 4f − Si 2p | F1-7 | CdSi6Pb8O21 | -252.719 | -252.340 | -0.38 ± 0.03 |
| Pb 4f − Cd 3d | F1-1 | CdSi6Pb8O21 | -78.990 | -78.909 | -0.08 ± 0.04 |
| Pb 4f − Cd 3d | F1-7 | CdSi6Pb8O21 | -78.987 | -78.909 | -0.08 ± 0.04 |

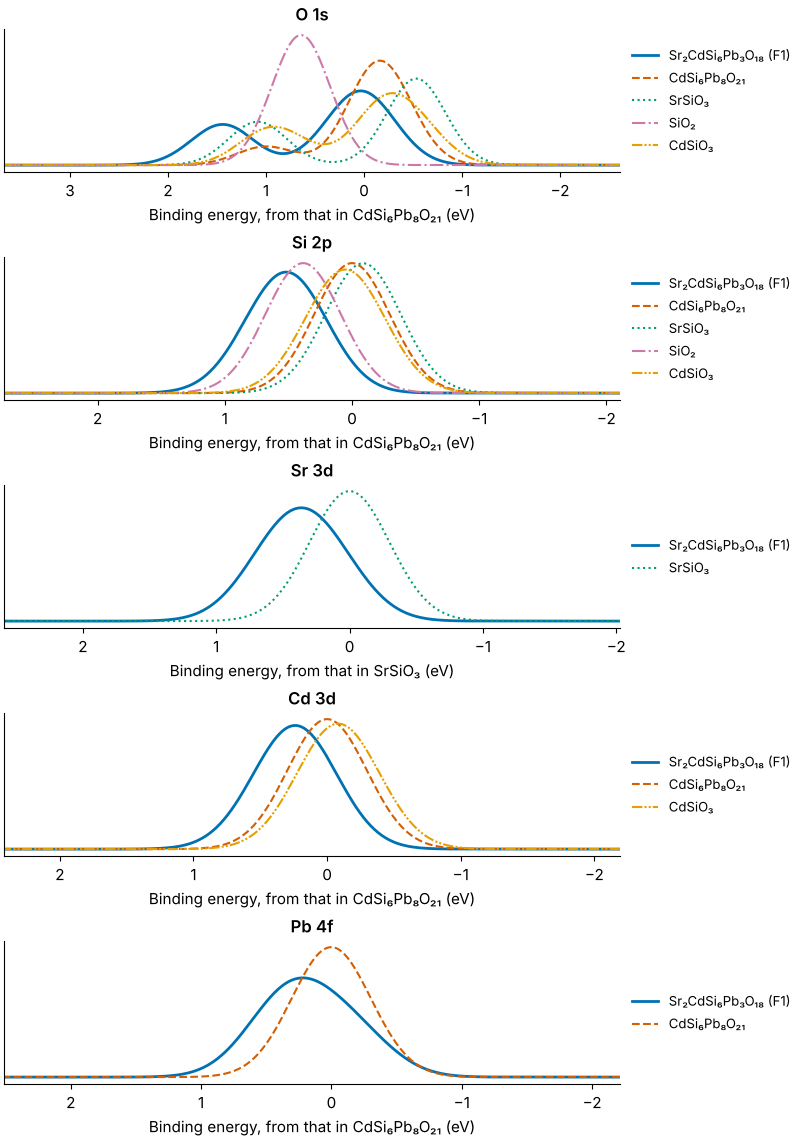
The core-level photoemission lines of Sr2CdSi6Pb3O18 (F1) and of its competing phases, with a core hole, in r²SCAN. Each crystal's energies are counted from its own valence top, or Fermi level if it has no gap, so unless both are metals, an offset between two crystals' lines includes the difference between those zeros. Each panel's zero is the mean line of the phase that its axis names. Lines are drawn 0.7 eV wide, without spin–orbit partners or satellites.

### Wall times

Each is the whole time from the start to the converged result. Like runs can differ several times over from one machine to another.

```
VASP, r²SCAN, core levels, Sr2CdSi6Pb3O18 (F1-1), 60 atoms, 500 eV, 3×3×3 k-points: 17.7 min on 16 virtual CPU cores (Intel(R) Xeon(R) Processor)
VASP, LAK, core levels, Sr2CdSi6Pb3O18 (F1-1), 60 atoms, 500 eV, 3×3×3 k-points: 24.5 min on 16 virtual CPU cores (AMD EPYC)
VASP, r²SCAN, permittivity, Sr2CdSi6Pb3O18 (F1-1), 60 atoms, 450 eV, 3×3×2 k-points: 12.8 min on 16 virtual CPU cores (Intel(R) Xeon(R) Processor)
VASP, r²SCAN, ground state, a hole in O1's 1s and its K edge, Sr2CdSi6Pb3O18 (F1-1), 60 atoms, 450 eV, 2×2×2 k-points, then 656 bands on 3×3×3: 17.3 min on 16 virtual CPU cores (AMD EPYC)
VASP, r²SCAN, ground state, a hole in O2's 1s and its K edge, Sr2CdSi6Pb3O18 (F1-1), 60 atoms, 450 eV, 2×2×2 k-points, then 656 bands on 3×3×3: 16.1 min on 16 virtual CPU cores (Intel(R) Xeon(R) Processor @ 2.80GHz)
VASP, r²SCAN, ground state, a hole in O8's 1s and its K edge, Sr2CdSi6Pb3O18 (F1-1), 60 atoms, 450 eV, 2×2×2 k-points, then 656 bands on 3×3×3: 12.8 min on 16 virtual CPU cores (AMD EPYC)
VASP, r²SCAN, ground state, a hole in O10's 1s and its K edge, Sr2CdSi6Pb3O18 (F1-1), 60 atoms, 450 eV, 2×2×2 k-points, then 656 bands on 3×3×3: 16.4 min on 16 virtual CPU cores (Intel(R) Xeon(R) Processor @ 2.80GHz)
VASP, r²SCAN, ground state, a hole in O11's 1s and its K edge, Sr2CdSi6Pb3O18 (F1-1), 60 atoms, 450 eV, 2×2×2 k-points, then 656 bands on 3×3×3: 16.4 min on 16 virtual CPU cores (AMD EPYC)
VASP, r²SCAN, ground state, a hole in O12's 1s and its K edge, Sr2CdSi6Pb3O18 (F1-1), 60 atoms, 450 eV, 2×2×2 k-points, then 656 bands on 3×3×3: 11.7 min on 16 virtual CPU cores (AMD EPYC)
VASP, r²SCAN, ground state, a hole in O15's 1s and its K edge, Sr2CdSi6Pb3O18 (F1-1), 60 atoms, 450 eV, 2×2×2 k-points, then 656 bands on 3×3×3: 17.1 min on 16 virtual CPU cores (AMD EPYC)
VASP, r²SCAN, ground state, a hole in O16's 1s and its K edge, Sr2CdSi6Pb3O18 (F1-1), 60 atoms, 450 eV, 2×2×2 k-points, then 656 bands on 3×3×3: 16.6 min on 16 virtual CPU cores (AMD EPYC)
VASP, r²SCAN, ground state and a hole in Si6's 2p, Sr2CdSi6Pb3O18 (F1-1), 60 atoms, 450 eV, 2×2×2 k-points: 7.1 min on 16 virtual CPU cores (Intel(R) Xeon(R) Processor @ 2.80GHz)
VASP, r²SCAN, ground state and a hole in Sr1's 3d, Sr2CdSi6Pb3O18 (F1-1), 60 atoms, 450 eV, 2×2×2 k-points: 4.8 min on 16 virtual CPU cores (AMD EPYC)
VASP, r²SCAN, ground state and a hole in Sr2's 3d, Sr2CdSi6Pb3O18 (F1-1), 60 atoms, 450 eV, 2×2×2 k-points: 5.2 min on 16 virtual CPU cores (AMD EPYC)
VASP, r²SCAN, ground state and a hole in Cd1's 3d, Sr2CdSi6Pb3O18 (F1-1), 60 atoms, 450 eV, 2×2×2 k-points: 6.7 min on 16 virtual CPU cores (Intel(R) Xeon(R) Processor @ 2.80GHz)
VASP, r²SCAN, ground state and a hole in Pb1's 4f, Sr2CdSi6Pb3O18 (F1-1), 60 atoms, 450 eV, 2×2×2 k-points: 7.2 min on 16 virtual CPU cores (AMD EPYC)
VASP, r²SCAN, ground state and a hole in Pb2's 4f, Sr2CdSi6Pb3O18 (F1-1), 60 atoms, 450 eV, 2×2×2 k-points: 5.4 min on 16 virtual CPU cores (AMD EPYC)
VASP, r²SCAN, ground state and a hole in Pb3's 4f, Sr2CdSi6Pb3O18 (F1-1), 60 atoms, 450 eV, 2×2×2 k-points: 7.4 min on 16 virtual CPU cores (AMD EPYC)
VASP, r²SCAN, core levels, Sr2CdSi6Pb3O18 (F1-7), 60 atoms, 500 eV, 3×3×3 k-points: 14.9 min on 16 virtual CPU cores (AMD EPYC)
VASP, LAK, core levels, Sr2CdSi6Pb3O18 (F1-7), 60 atoms, 500 eV, 3×3×3 k-points: 29.2 min on 16 virtual CPU cores (AMD EPYC)
VASP, r²SCAN, permittivity, Sr2CdSi6Pb3O18 (F1-7), 60 atoms, 450 eV, 3×3×2 k-points: 13.7 min on 16 virtual CPU cores (AMD EPYC)
VASP, r²SCAN, ground state, a hole in O4's 1s and its K edge, Sr2CdSi6Pb3O18 (F1-7), 60 atoms, 450 eV, 2×2×2 k-points, then 656 bands on 3×3×3: 15.5 min on 16 virtual CPU cores (AMD EPYC)
VASP, r²SCAN, ground state, a hole in O16's 1s and its K edge, Sr2CdSi6Pb3O18 (F1-7), 60 atoms, 450 eV, 2×2×2 k-points, then 656 bands on 3×3×3: 15.5 min on 16 virtual CPU cores (AMD EPYC)
VASP, r²SCAN, ground state, a hole in O18's 1s and its K edge, Sr2CdSi6Pb3O18 (F1-7), 60 atoms, 450 eV, 2×2×2 k-points, then 656 bands on 3×3×3: 10.4 min on 16 virtual CPU cores (AMD EPYC)
VASP, r²SCAN, ground state, a hole in O21's 1s and its K edge, Sr2CdSi6Pb3O18 (F1-7), 60 atoms, 450 eV, 2×2×2 k-points, then 656 bands on 3×3×3: 15.1 min on 16 virtual CPU cores (AMD EPYC)
VASP, r²SCAN, ground state, a hole in O25's 1s and its K edge, Sr2CdSi6Pb3O18 (F1-7), 60 atoms, 450 eV, 2×2×2 k-points, then 656 bands on 3×3×3: 14.5 min on 16 virtual CPU cores (Intel(R) Xeon(R) Processor)
VASP, r²SCAN, ground state, a hole in O28's 1s and its K edge, Sr2CdSi6Pb3O18 (F1-7), 60 atoms, 450 eV, 2×2×2 k-points, then 656 bands on 3×3×3: 12.1 min on 16 virtual CPU cores (Intel(R) Xeon(R) Processor)
VASP, r²SCAN, ground state, a hole in O33's 1s and its K edge, Sr2CdSi6Pb3O18 (F1-7), 60 atoms, 450 eV, 2×2×2 k-points, then 656 bands on 3×3×3: 16.3 min on 16 virtual CPU cores (AMD EPYC)
VASP, r²SCAN, ground state, a hole in O35's 1s and its K edge, Sr2CdSi6Pb3O18 (F1-7), 60 atoms, 450 eV, 2×2×2 k-points, then 656 bands on 3×3×3: 45.5 min on 16 virtual CPU cores (AMD EPYC)
VASP, r²SCAN, ground state and a hole in Si1's 2p, Sr2CdSi6Pb3O18 (F1-7), 60 atoms, 450 eV, 2×2×2 k-points: 5.0 min on 16 virtual CPU cores (AMD EPYC)
VASP, r²SCAN, ground state and a hole in Si9's 2p, Sr2CdSi6Pb3O18 (F1-7), 60 atoms, 450 eV, 2×2×2 k-points: 6.0 min on 16 virtual CPU cores (AMD EPYC)
VASP, r²SCAN, ground state and a hole in Sr2's 3d, Sr2CdSi6Pb3O18 (F1-7), 60 atoms, 450 eV, 2×2×2 k-points: 4.7 min on 16 virtual CPU cores (Intel(R) Xeon(R) Processor)
VASP, r²SCAN, ground state and a hole in Sr4's 3d, Sr2CdSi6Pb3O18 (F1-7), 60 atoms, 450 eV, 2×2×2 k-points: 5.2 min on 16 virtual CPU cores (Intel(R) Xeon(R) Processor)
VASP, r²SCAN, ground state and a hole in Cd2's 3d, Sr2CdSi6Pb3O18 (F1-7), 60 atoms, 450 eV, 2×2×2 k-points: 5.5 min on 16 virtual CPU cores (AMD EPYC)
VASP, r²SCAN, ground state and a hole in Pb2's 4f, Sr2CdSi6Pb3O18 (F1-7), 60 atoms, 450 eV, 2×2×2 k-points: 5.8 min on 16 virtual CPU cores (AMD EPYC)
VASP, r²SCAN, ground state and a hole in Pb4's 4f, Sr2CdSi6Pb3O18 (F1-7), 60 atoms, 450 eV, 2×2×2 k-points: 6.2 min on 16 virtual CPU cores (AMD EPYC)
VASP, r²SCAN, ground state and a hole in Pb5's 4f, Sr2CdSi6Pb3O18 (F1-7), 60 atoms, 450 eV, 2×2×2 k-points: 5.0 min on 16 virtual CPU cores (Intel(R) Xeon(R) Processor)
VASP, r²SCAN, ground state and a hole in Pb6's 4f, Sr2CdSi6Pb3O18 (F1-7), 60 atoms, 450 eV, 2×2×2 k-points: 6.7 min on 16 virtual CPU cores (Intel(R) Xeon(R) Processor)
VASP, r²SCAN, core levels, CdSi6Pb8O21, 72 atoms, 500 eV, 3×3×2 k-points: 36.0 min on 16 virtual CPU cores (AMD EPYC)
VASP, LAK, core levels, CdSi6Pb8O21, 72 atoms, 500 eV, 3×3×2 k-points: 20.8 min on 16 virtual CPU cores (AMD EPYC)
VASP, r²SCAN, permittivity, CdSi6Pb8O21, 72 atoms, 450 eV, 3×3×2 k-points: 18.5 min on 16 virtual CPU cores (Intel(R) Xeon(R) Processor)
VASP, r²SCAN, ground state, a hole in O1's 1s and its K edge, CdSi6Pb8O21, 72 atoms, 450 eV, 2×2×2 k-points, then 800 bands on 3×3×2: 19.6 min on 16 virtual CPU cores (AMD EPYC)
VASP, r²SCAN, ground state, a hole in O2's 1s and its K edge, CdSi6Pb8O21, 72 atoms, 450 eV, 2×2×2 k-points, then 800 bands on 3×3×2: 33.6 min on 16 virtual CPU cores (AMD EPYC)
VASP, r²SCAN, ground state, a hole in O3's 1s and its K edge, CdSi6Pb8O21, 72 atoms, 450 eV, 2×2×2 k-points, then 800 bands on 3×3×2: 26.2 min on 16 virtual CPU cores (AMD EPYC)
VASP, r²SCAN, ground state, a hole in O4's 1s and its K edge, CdSi6Pb8O21, 72 atoms, 450 eV, 2×2×2 k-points, then 800 bands on 3×3×2: 28.6 min on 16 virtual CPU cores (AMD EPYC)
VASP, r²SCAN, ground state and a hole in Si1's 2p, CdSi6Pb8O21, 72 atoms, 450 eV, 2×2×2 k-points: 9.8 min on 16 virtual CPU cores (AMD EPYC)
VASP, r²SCAN, ground state and a hole in Cd1's 3d, CdSi6Pb8O21, 72 atoms, 450 eV, 2×2×2 k-points: 4.0 min on 16 virtual CPU cores (AMD EPYC)
VASP, r²SCAN, ground state and a hole in Pb1's 4f, CdSi6Pb8O21, 72 atoms, 450 eV, 2×2×2 k-points: 12.5 min on 16 virtual CPU cores (AMD EPYC)
VASP, r²SCAN, ground state and a hole in Pb2's 4f, CdSi6Pb8O21, 72 atoms, 450 eV, 2×2×2 k-points: 7.2 min on 16 virtual CPU cores (AMD EPYC)
VASP, r²SCAN, core levels, SrSiO3, 30 atoms, 500 eV, 4×4×3 k-points: 3.3 min on 16 virtual CPU cores (AMD EPYC)
VASP, LAK, core levels, SrSiO3, 30 atoms, 500 eV, 4×4×3 k-points: 4.2 min on 16 virtual CPU cores (AMD EPYC)
VASP, r²SCAN, permittivity, SrSiO3, 30 atoms, 450 eV, 4×4×2 k-points: 6.4 min on 16 virtual CPU cores (AMD EPYC)
VASP, r²SCAN, ground state, a hole in O2's 1s and its K edge, SrSiO3, 90 atoms, 450 eV, 2×2×2 k-points, then 1080 bands on 3×3×3: 35.5 min on 60 virtual CPU cores (AMD EPYC)
VASP, r²SCAN, ground state, a hole in O3's 1s and its K edge, SrSiO3, 90 atoms, 450 eV, 2×2×2 k-points, then 1080 bands on 3×3×3: 16.7 min on 60 virtual CPU cores (AMD EPYC)
VASP, r²SCAN, ground state and a hole in Si2's 2p, SrSiO3, 90 atoms, 450 eV, 2×2×2 k-points: 17.4 min on 16 virtual CPU cores (AMD EPYC)
VASP, r²SCAN, ground state and a hole in Sr1's 3d, SrSiO3, 90 atoms, 450 eV, 2×2×2 k-points: 16.4 min on 16 virtual CPU cores (AMD EPYC)
VASP, r²SCAN, core levels, SiO2, 9 atoms, 500 eV, 6×6×4 k-points: 0.27 min on 16 virtual CPU cores (AMD EPYC)
VASP, LAK, core levels, SiO2, 9 atoms, 500 eV, 6×6×4 k-points: 0.47 min on 16 virtual CPU cores (Intel(R) Xeon(R) Processor)
VASP, r²SCAN, permittivity, SiO2, 9 atoms, 450 eV, 5×5×4 k-points: 0.32 min on 16 virtual CPU cores (AMD EPYC)
VASP, r²SCAN, ground state, a hole in O1's 1s and its K edge, SiO2, 54 atoms, 450 eV, 3×3×2 k-points, then 528 bands on 4×4×3: 21.4 min on 16 virtual CPU cores (AMD EPYC)
VASP, r²SCAN, ground state and a hole in Si1's 2p, SiO2, 54 atoms, 450 eV, 3×3×2 k-points: 8.5 min on 16 virtual CPU cores (AMD EPYC)
VASP, r²SCAN, core levels, CdSiO3, 60 atoms, 500 eV, 4×3×2 k-points: 19.7 min on 16 virtual CPU cores (AMD EPYC)
VASP, LAK, core levels, CdSiO3, 60 atoms, 500 eV, 4×3×2 k-points: 13.4 min on 16 virtual CPU cores (AMD EPYC)
VASP, r²SCAN, permittivity, CdSiO3, 60 atoms, 450 eV, 3×3×2 k-points: 9.3 min on 16 virtual CPU cores (Intel(R) Xeon(R) Processor)
VASP, r²SCAN, ground state, a hole in O1's 1s and its K edge, CdSiO3, 120 atoms, 450 eV, 2×2×1 k-points, then 1260 bands on 3×3×2: 19.7 min on 60 virtual CPU cores (Intel(R) Xeon(R) Processor)
VASP, r²SCAN, ground state, a hole in O3's 1s and its K edge, CdSiO3, 120 atoms, 450 eV, 2×2×1 k-points, then 1260 bands on 3×3×2: 28.8 min on 60 virtual CPU cores (AMD EPYC)
VASP, r²SCAN, ground state, a hole in O4's 1s and its K edge, CdSiO3, 120 atoms, 450 eV, 2×2×1 k-points, then 1260 bands on 3×3×2: 10.3 min on 60 virtual CPU cores (AMD EPYC)
VASP, r²SCAN, ground state, a hole in O7's 1s and its K edge, CdSiO3, 120 atoms, 450 eV, 2×2×1 k-points, then 1260 bands on 3×3×2: 13.0 min on 60 virtual CPU cores (AMD EPYC)
VASP, r²SCAN, ground state and a hole in Si2's 2p, CdSiO3, 120 atoms, 450 eV, 2×2×1 k-points: 13.1 min on 16 virtual CPU cores (AMD EPYC)
VASP, r²SCAN, ground state and a hole in Si3's 2p, CdSiO3, 120 atoms, 450 eV, 2×2×1 k-points: 17.2 min on 16 virtual CPU cores (AMD EPYC)
VASP, r²SCAN, ground state and a hole in Cd2's 3d, CdSiO3, 120 atoms, 450 eV, 2×2×1 k-points: 9.4 min on 16 virtual CPU cores (AMD EPYC)
VASP, r²SCAN, ground state and a hole in Cd3's 3d, CdSiO3, 120 atoms, 450 eV, 2×2×1 k-points: 10.4 min on 16 virtual CPU cores (AMD EPYC)
```

## Valence photoemission of Sr2CdSi6Pb3O18, polymorph F1

An X-ray ejects a valence electron from close to a nucleus, where its orbital is much as in the free atom. So the spectrum is the density of filled states, with each element's s, p, d and f parts weighted by that atomic shell's cross-section: I(E) = Σ (σ/s) × D(E), with s the share that is explained below. The weights fall at different rates as the photons harden, so two photon energies tell the orbitals apart.

The states are from r²SCAN, at a cutoff of 500 eV, on the structure that r²SCAN+rVV10 relaxed, and are repeated in LAK, a meta-GGA of another design, for an error bar. Their energies are Kohn–Sham levels, which put localised bands at too small a binding energy. Spin–orbit splitting, satellites, lifetimes and the angle of emission are left out. Spectra are broadened to 0.6 eV at half height.

A cross-section is for a whole electron, while D(E) counts only the part of each state that lies inside the atoms' spheres. So each cross-section is divided by the share of the free atom's orbital that lies inside the same sphere. That is rough where the share is small, as for a cation's empty outer shells.

Nothing bound by more than 34 eV is shown.

Orderings of polymorph F1: F1-1, P-1, 60 atoms, standing for orderings with 58% of the polymorph's weight at 300 K; F1-7, P1, 60 atoms, standing for orderings with 31% of the polymorph's weight at 300 K.

For reference, CdSi6Pb8O21, SrSiO3, SiO2 and CdSiO3 are relaxed in the same way and put through the same calculation. They made up the lowest mixture of competing phases at 0 K in the learned potential of the structure search. DFT may favour another mixture, so a sample that split could hold other phases, with other spectra.

The cross-sections are calculated for free atoms in their ground configurations, in the Hartree–Fock–Slater model, without relativity. For each electron of a shell l they are σ = (4π²αω/3)[l R(l − 1)² + (l + 1) R(l + 1)²]/(2l + 1), with R the radial dipole integral to the continuum. Each orbital is given the cross-section of the element's outermost shell of that kind. Where the filled s or p shell beneath is in the valence too, states within 6 eV of that deep band's peak are given the deep shell's cross-section instead. A d or f part with no such shell in the valence is mostly the neighbours' tails, and gets no weight.

| Shell | Level in the free atom (eV) | Barns per electron at 1.5 keV | Barns per electron at 6 keV | Radius set for the sphere (Å) | Share inside it |
| --- | --- | --- | --- | --- | --- |
| O 2s | -29.2 | 934 | 18.3 | 0.85 | 0.85 |
| O 2p | -14.2 | 63.5 | 0.31 | 0.85 | 0.778 |
| Si 3s | -13.6 | 538 | 16.4 | 1.11 | 0.571 |
| Si 3p | -6.5 | 92.5 | 0.771 | 1.11 | 0.358 |
| Sr 5s | -5.0 | 171 | 10.7 | 1.45 | 0.14 |
| Sr 4s | -45.0 | 1970 | 124 | 1.45 | 0.99 |
| Sr 5p | -2.9 | 72.1 | 2.2 | 1.45 | 0.0359 |
| Sr 4p | -27.7 | 1700 | 52.2 | 1.45 | 0.968 |
| Sr 4d | -4.0 | 280 | 2.1 | 1.45 | 0.616 |
| Cd 5s | -7.7 | 368 | 25 | 1.44 | 0.48 |
| Cd 4d | -18.3 | 2570 | 31 | 1.44 | 0.984 |
| Pb 6s | -12.1 | 567 | 44.1 | 1.45 | 0.658 |
| Pb 6p | -5.8 | 339 | 24.6 | 1.45 | 0.385 |
| Pb 5d | -30.8 | 3830 | 153 | 1.45 | 0.992 |
| Cd 5p | -3.7 | 137 | 5.78 | 1.44 | 0.163 |

### Sr2CdSi6Pb3O18, polymorph F1, ordering F1-1

In r²SCAN, on a 4×3×3 mesh, the highest filled level is at 2.9805 eV. The settings and the last cycles are below, and then, as a sample of VASP's projections, those of the highest filled band at the first k-point. The atoms are 36 O, 12 Si, 4 Sr, 2 Cd, 6 Pb, in that order.

```
ENCUT = 500
ISMEAR = 0
SIGMA = 0.03
METAGGA = R2SCAN
LORBIT = 1
RWIGS = 0.85 1.11 1.45 1.44 1.45

       N       E                     dE             d eps       ncg     rms          rms(c)
DAV:   7    -0.937543296389E+03   -0.70415E-04   -0.40065E-04 12512   0.762E-02    0.104E-01
DAV:   8    -0.937543294800E+03    0.15884E-05   -0.98971E-05  7480   0.790E-02
   1 F= -.93754329E+03 E0= -.93754329E+03  d E =-.463316E-78

band   212 # energy    2.95173259 # occ.  2.00000000
ion      s     py     pz     px    dxy    dyz    dz2    dxz  x2-y2  fy3x2   fxyz   fyz2    fz3   fxz2   fzx2    fx3    tot
    1  0.000  0.001  0.002  0.000  0.000  0.000  0.000  0.000  0.000  0.000  0.000  0.000  0.000  0.000  0.000  0.000  0.003
    2  0.000  0.001  0.002  0.000  0.000  0.000  0.000  0.000  0.000  0.000  0.000  0.000  0.000  0.000  0.000  0.000  0.003
    3  0.000  0.001  0.004  0.000  0.000  0.000  0.000  0.000  0.000  0.000  0.000  0.000  0.000  0.000  0.000  0.000  0.006
    4  0.000  0.001  0.012  0.021  0.000  0.000  0.000  0.000  0.000  0.000  0.000  0.000  0.000  0.000  0.000  0.000  0.034
    5  0.000  0.000  0.000  0.000  0.000  0.000  0.000  0.000  0.000  0.000  0.000  0.000  0.000  0.000  0.000  0.000  0.001
    6  0.000  0.001  0.004  0.000  0.000  0.000  0.000  0.000  0.000  0.000  0.000  0.000  0.000  0.000  0.000  0.000  0.006
    7  0.000  0.000  0.000  0.000  0.000  0.000  0.000  0.000  0.000  0.000  0.000  0.000  0.000  0.000  0.000  0.000  0.001
    8  0.000  0.001  0.002  0.001  0.000  0.000  0.000  0.000  0.000  0.000  0.000  0.000  0.000  0.000  0.000  0.000  0.004
    9  0.000  0.000  0.001  0.000  0.000  0.000  0.000  0.000  0.000  0.000  0.000  0.000  0.000  0.000  0.000  0.000  0.002
   10  0.000  0.000  0.001  0.000  0.000  0.000  0.000  0.000  0.000  0.000  0.000  0.000  0.000  0.000  0.000  0.000  0.002
   11  0.000  0.000  0.001  0.000  0.000  0.000  0.000  0.000  0.000  0.000  0.000  0.000  0.000  0.000  0.000  0.000  0.001
   12  0.000  0.006  0.004  0.027  0.000  0.000  0.000  0.000  0.000  0.000  0.000  0.000  0.000  0.000  0.000  0.000  0.037
   13  0.001  0.037  0.008  0.002  0.000  0.000  0.000  0.000  0.000  0.000  0.000  0.000  0.000  0.000  0.000  0.000  0.047
   14  0.001  0.029  0.012  0.001  0.000  0.000  0.000  0.000  0.000  0.000  0.000  0.000  0.000  0.000  0.000  0.000  0.042
   15  0.000  0.000  0.000  0.005  0.000  0.000  0.000  0.000  0.000  0.000  0.000  0.000  0.000  0.000  0.000  0.000  0.005
   16  0.000  0.001  0.012  0.021  0.000  0.000  0.000  0.000  0.000  0.000  0.000  0.000  0.000  0.000  0.000  0.000  0.034
   17  0.000  0.006  0.004  0.027  0.000  0.000  0.000  0.000  0.000  0.000  0.000  0.000  0.000  0.000  0.000  0.000  0.037
   18  0.000  0.000  0.000  0.000  0.000  0.000  0.000  0.000  0.000  0.000  0.000  0.000  0.000  0.000  0.000  0.000  0.001
   19  0.000  0.001  0.002  0.000  0.000  0.000  0.000  0.000  0.000  0.000  0.000  0.000  0.000  0.000  0.000  0.000  0.002
   20  0.000  0.001  0.002  0.000  0.000  0.000  0.000  0.000  0.000  0.000  0.000  0.000  0.000  0.000  0.000  0.000  0.002
   21  0.000  0.001  0.000  0.000  0.000  0.000  0.000  0.000  0.000  0.000  0.000  0.000  0.000  0.000  0.000  0.000  0.001
   22  0.000  0.001  0.014  0.023  0.000  0.000  0.000  0.000  0.000  0.000  0.000  0.000  0.000  0.000  0.000  0.000  0.038
   23  0.000  0.001  0.002  0.001  0.000  0.000  0.000  0.000  0.000  0.000  0.000  0.000  0.000  0.000  0.000  0.000  0.004
   24  0.000  0.001  0.000  0.000  0.000  0.000  0.000  0.000  0.000  0.000  0.000  0.000  0.000  0.000  0.000  0.000  0.001
   25  0.001  0.029  0.012  0.001  0.000  0.000  0.000  0.000  0.000  0.000  0.000  0.000  0.000  0.000  0.000  0.000  0.042
   26  0.000  0.000  0.000  0.000  0.000  0.000  0.000  0.000  0.000  0.000  0.000  0.000  0.000  0.000  0.000  0.000  0.001
   27  0.000  0.000  0.000  0.001  0.000  0.000  0.000  0.000  0.000  0.000  0.000  0.000  0.000  0.000  0.000  0.000  0.001
   28  0.000  0.000  0.000  0.001  0.000  0.000  0.000  0.000  0.000  0.000  0.000  0.000  0.000  0.000  0.000  0.000  0.001
   29  0.000  0.000  0.000  0.000  0.000  0.000  0.000  0.000  0.000  0.000  0.000  0.000  0.000  0.000  0.000  0.000  0.001
   30  0.000  0.006  0.005  0.031  0.000  0.000  0.000  0.000  0.000  0.000  0.000  0.000  0.000  0.000  0.000  0.000  0.042
   31  0.000  0.000  0.000  0.005  0.000  0.000  0.000  0.000  0.000  0.000  0.000  0.000  0.000  0.000  0.000  0.000  0.005
   32  0.000  0.000  0.000  0.000  0.000  0.000  0.000  0.000  0.000  0.000  0.000  0.000  0.000  0.000  0.000  0.000  0.001
   33  0.001  0.037  0.008  0.002  0.000  0.000  0.000  0.000  0.000  0.000  0.000  0.000  0.000  0.000  0.000  0.000  0.047
   34  0.000  0.001  0.014  0.023  0.000  0.000  0.000  0.000  0.000  0.000  0.000  0.000  0.000  0.000  0.000  0.000  0.038
   35  0.000  0.006  0.005  0.031  0.000  0.000  0.000  0.000  0.000  0.000  0.000  0.000  0.000  0.000  0.000  0.000  0.042
   36  0.000  0.000  0.001  0.000  0.000  0.000  0.000  0.000  0.000  0.000  0.000  0.000  0.000  0.000  0.000  0.000  0.001
   37  0.000  0.001  0.000  0.000  0.000  0.001  0.000  0.000  0.000  0.000  0.000  0.000  0.000  0.000  0.000  0.000  0.003
   38  0.000  0.000  0.000  0.000  0.000  0.000  0.000  0.000  0.000  0.000  0.000  0.000  0.000  0.000  0.000  0.000  0.000
   39  0.000  0.000  0.000  0.000  0.000  0.000  0.000  0.001  0.000  0.000  0.000  0.000  0.000  0.000  0.000  0.000  0.003
   40  0.000  0.000  0.000  0.000  0.000  0.000  0.000  0.001  0.000  0.000  0.000  0.000  0.000  0.000  0.000  0.000  0.003
   41  0.000  0.000  0.000  0.000  0.000  0.000  0.000  0.000  0.000  0.000  0.000  0.000  0.000  0.000  0.000  0.000  0.000
   42  0.000  0.001  0.000  0.000  0.000  0.001  0.000  0.000  0.000  0.000  0.000  0.000  0.000  0.000  0.000  0.000  0.003
   43  0.000  0.000  0.000  0.000  0.000  0.000  0.000  0.000  0.000  0.000  0.000  0.000  0.000  0.000  0.000  0.000  0.000
   44  0.000  0.001  0.000  0.000  0.000  0.001  0.000  0.000  0.000  0.000  0.000  0.000  0.000  0.000  0.000  0.000  0.003
   45  0.000  0.000  0.000  0.000  0.000  0.000  0.000  0.001  0.000  0.000  0.000  0.000  0.000  0.000  0.000  0.000  0.003
   46  0.000  0.000  0.000  0.000  0.000  0.000  0.000  0.001  0.000  0.000  0.000  0.000  0.000  0.000  0.000  0.000  0.003
   47  0.000  0.001  0.000  0.000  0.000  0.001  0.000  0.000  0.000  0.000  0.000  0.000  0.000  0.000  0.000  0.000  0.003
   48  0.000  0.000  0.000  0.000  0.000  0.000  0.000  0.000  0.000  0.000  0.000  0.000  0.000  0.000  0.000  0.000  0.000
   49  0.000  0.000  0.000  0.000  0.000  0.000  0.001  0.000  0.000  0.000  0.000  0.000  0.000  0.000  0.000  0.000  0.001
   50  0.000  0.000  0.000  0.000  0.000  0.000  0.001  0.000  0.000  0.000  0.000  0.000  0.000  0.000  0.000  0.000  0.001
   51  0.000  0.000  0.000  0.000  0.000  0.000  0.000  0.000  0.000  0.000  0.000  0.000  0.000  0.000  0.000  0.000  0.001
   52  0.000  0.000  0.000  0.000  0.000  0.000  0.000  0.000  0.000  0.000  0.000  0.000  0.000  0.000  0.000  0.000  0.001
   53  0.000  0.000  0.000  0.000  0.000  0.000  0.000  0.002  0.000  0.000  0.000  0.000  0.000  0.000  0.000  0.000  0.003
   54  0.000  0.000  0.000  0.000  0.000  0.000  0.000  0.002  0.000  0.000  0.000  0.000  0.000  0.000  0.000  0.000  0.003
   55  0.000  0.000  0.000  0.000  0.000  0.000  0.000  0.000  0.000  0.000  0.000  0.000  0.000  0.000  0.000  0.000  0.000
   56  0.000  0.000  0.000  0.000  0.000  0.000  0.000  0.000  0.000  0.000  0.000  0.000  0.000  0.000  0.000  0.000  0.001
   57  0.000  0.000  0.000  0.000  0.000  0.000  0.000  0.000  0.000  0.000  0.000  0.000  0.000  0.000  0.000  0.000  0.001
   58  0.000  0.000  0.000  0.000  0.000  0.000  0.000  0.000  0.000  0.000  0.000  0.000  0.000  0.000  0.000  0.000  0.000
   59  0.092  0.000  0.000  0.006  0.000  0.001  0.000  0.000  0.000  0.000  0.000  0.000  0.000  0.000  0.000  0.000  0.099
   60  0.092  0.000  0.000  0.006  0.000  0.001  0.000  0.000  0.000  0.000  0.000  0.000  0.000  0.000  0.000  0.000  0.099
tot    0.192  0.174  0.135  0.234  0.002  0.008  0.005  0.011  0.002  0.000  0.001  0.002  0.000  0.001  0.001  0.001  0.770
```

In LAK, on a 4×3×3 mesh, the highest filled level is at 3.0989 eV. The settings and the last cycles are below, and then, as a sample of VASP's projections, those of the highest filled band at the first k-point. The atoms are 36 O, 12 Si, 4 Sr, 2 Cd, 6 Pb, in that order.

```
ENCUT = 500
ISMEAR = 0
SIGMA = 0.03
METAGGA = LAK
LORBIT = 1
RWIGS = 0.85 1.11 1.45 1.44 1.45

       N       E                     dE             d eps       ncg     rms          rms(c)
DAV:  10     0.607844822608E+02    0.14821E-03   -0.42214E-04 12328   0.901E-02    0.798E-02
DAV:  11     0.607845183549E+02    0.36094E-04   -0.58248E-05  7008   0.496E-02
   1 F= 0.60784518E+02 E0= 0.60784518E+02  d E =-.170477-114

band   212 # energy    3.07102019 # occ.  2.00000000
ion      s     py     pz     px    dxy    dyz    dz2    dxz  x2-y2  fy3x2   fxyz   fyz2    fz3   fxz2   fzx2    fx3    tot
    1  0.000  0.001  0.002  0.000  0.000  0.000  0.000  0.000  0.000  0.000  0.000  0.000  0.000  0.000  0.000  0.000  0.003
    2  0.000  0.001  0.002  0.000  0.000  0.000  0.000  0.000  0.000  0.000  0.000  0.000  0.000  0.000  0.000  0.000  0.003
    3  0.000  0.001  0.004  0.000  0.000  0.000  0.000  0.000  0.000  0.000  0.000  0.000  0.000  0.000  0.000  0.000  0.006
    4  0.000  0.001  0.012  0.021  0.000  0.000  0.000  0.000  0.000  0.000  0.000  0.000  0.000  0.000  0.000  0.000  0.033
    5  0.000  0.000  0.001  0.000  0.000  0.000  0.000  0.000  0.000  0.000  0.000  0.000  0.000  0.000  0.000  0.000  0.001
    6  0.000  0.001  0.004  0.000  0.000  0.000  0.000  0.000  0.000  0.000  0.000  0.000  0.000  0.000  0.000  0.000  0.006
    7  0.000  0.000  0.000  0.000  0.000  0.000  0.000  0.000  0.000  0.000  0.000  0.000  0.000  0.000  0.000  0.000  0.001
    8  0.000  0.001  0.002  0.001  0.000  0.000  0.000  0.000  0.000  0.000  0.000  0.000  0.000  0.000  0.000  0.000  0.004
    9  0.000  0.000  0.001  0.000  0.000  0.000  0.000  0.000  0.000  0.000  0.000  0.000  0.000  0.000  0.000  0.000  0.002
   10  0.000  0.000  0.001  0.000  0.000  0.000  0.000  0.000  0.000  0.000  0.000  0.000  0.000  0.000  0.000  0.000  0.002
   11  0.000  0.000  0.001  0.000  0.000  0.000  0.000  0.000  0.000  0.000  0.000  0.000  0.000  0.000  0.000  0.000  0.001
   12  0.000  0.006  0.003  0.027  0.000  0.000  0.000  0.000  0.000  0.000  0.000  0.000  0.000  0.000  0.000  0.000  0.036
   13  0.001  0.037  0.008  0.002  0.000  0.000  0.000  0.000  0.000  0.000  0.000  0.000  0.000  0.000  0.000  0.000  0.047
   14  0.001  0.030  0.011  0.001  0.000  0.000  0.000  0.000  0.000  0.000  0.000  0.000  0.000  0.000  0.000  0.000  0.043
   15  0.000  0.000  0.000  0.005  0.000  0.000  0.000  0.000  0.000  0.000  0.000  0.000  0.000  0.000  0.000  0.000  0.005
   16  0.000  0.001  0.012  0.021  0.000  0.000  0.000  0.000  0.000  0.000  0.000  0.000  0.000  0.000  0.000  0.000  0.033
   17  0.000  0.006  0.003  0.027  0.000  0.000  0.000  0.000  0.000  0.000  0.000  0.000  0.000  0.000  0.000  0.000  0.036
   18  0.000  0.000  0.000  0.000  0.000  0.000  0.000  0.000  0.000  0.000  0.000  0.000  0.000  0.000  0.000  0.000  0.001
   19  0.000  0.001  0.001  0.000  0.000  0.000  0.000  0.000  0.000  0.000  0.000  0.000  0.000  0.000  0.000  0.000  0.002
   20  0.000  0.001  0.001  0.000  0.000  0.000  0.000  0.000  0.000  0.000  0.000  0.000  0.000  0.000  0.000  0.000  0.002
   21  0.000  0.001  0.000  0.000  0.000  0.000  0.000  0.000  0.000  0.000  0.000  0.000  0.000  0.000  0.000  0.000  0.001
   22  0.000  0.001  0.014  0.023  0.000  0.000  0.000  0.000  0.000  0.000  0.000  0.000  0.000  0.000  0.000  0.000  0.038
   23  0.000  0.001  0.002  0.001  0.000  0.000  0.000  0.000  0.000  0.000  0.000  0.000  0.000  0.000  0.000  0.000  0.004
   24  0.000  0.001  0.000  0.000  0.000  0.000  0.000  0.000  0.000  0.000  0.000  0.000  0.000  0.000  0.000  0.000  0.001
   25  0.001  0.030  0.011  0.001  0.000  0.000  0.000  0.000  0.000  0.000  0.000  0.000  0.000  0.000  0.000  0.000  0.043
   26  0.000  0.000  0.001  0.000  0.000  0.000  0.000  0.000  0.000  0.000  0.000  0.000  0.000  0.000  0.000  0.000  0.001
   27  0.000  0.000  0.000  0.001  0.000  0.000  0.000  0.000  0.000  0.000  0.000  0.000  0.000  0.000  0.000  0.000  0.001
   28  0.000  0.000  0.000  0.001  0.000  0.000  0.000  0.000  0.000  0.000  0.000  0.000  0.000  0.000  0.000  0.000  0.001
   29  0.000  0.000  0.000  0.000  0.000  0.000  0.000  0.000  0.000  0.000  0.000  0.000  0.000  0.000  0.000  0.000  0.001
   30  0.000  0.006  0.005  0.031  0.000  0.000  0.000  0.000  0.000  0.000  0.000  0.000  0.000  0.000  0.000  0.000  0.042
   31  0.000  0.000  0.000  0.005  0.000  0.000  0.000  0.000  0.000  0.000  0.000  0.000  0.000  0.000  0.000  0.000  0.005
   32  0.000  0.000  0.000  0.000  0.000  0.000  0.000  0.000  0.000  0.000  0.000  0.000  0.000  0.000  0.000  0.000  0.001
   33  0.001  0.037  0.008  0.002  0.000  0.000  0.000  0.000  0.000  0.000  0.000  0.000  0.000  0.000  0.000  0.000  0.047
   34  0.000  0.001  0.014  0.023  0.000  0.000  0.000  0.000  0.000  0.000  0.000  0.000  0.000  0.000  0.000  0.000  0.038
   35  0.000  0.006  0.005  0.031  0.000  0.000  0.000  0.000  0.000  0.000  0.000  0.000  0.000  0.000  0.000  0.000  0.042
   36  0.000  0.000  0.001  0.000  0.000  0.000  0.000  0.000  0.000  0.000  0.000  0.000  0.000  0.000  0.000  0.000  0.001
   37  0.000  0.001  0.000  0.000  0.000  0.001  0.000  0.000  0.000  0.000  0.000  0.000  0.000  0.000  0.000  0.000  0.003
   38  0.000  0.000  0.000  0.000  0.000  0.000  0.000  0.000  0.000  0.000  0.000  0.000  0.000  0.000  0.000  0.000  0.000
   39  0.000  0.000  0.000  0.000  0.000  0.000  0.000  0.001  0.000  0.000  0.000  0.000  0.000  0.000  0.000  0.000  0.003
   40  0.000  0.000  0.000  0.000  0.000  0.000  0.000  0.001  0.000  0.000  0.000  0.000  0.000  0.000  0.000  0.000  0.003
   41  0.000  0.000  0.000  0.000  0.000  0.000  0.000  0.000  0.000  0.000  0.000  0.000  0.000  0.000  0.000  0.000  0.000
   42  0.000  0.001  0.000  0.000  0.000  0.001  0.000  0.000  0.000  0.000  0.000  0.000  0.000  0.000  0.000  0.000  0.003
   43  0.000  0.000  0.000  0.000  0.000  0.000  0.000  0.000  0.000  0.000  0.000  0.000  0.000  0.000  0.000  0.000  0.000
   44  0.000  0.001  0.000  0.000  0.000  0.001  0.000  0.000  0.000  0.000  0.000  0.000  0.000  0.000  0.000  0.000  0.003
   45  0.000  0.000  0.000  0.000  0.000  0.000  0.000  0.001  0.000  0.000  0.000  0.000  0.000  0.000  0.000  0.000  0.003
   46  0.000  0.000  0.000  0.000  0.000  0.000  0.000  0.001  0.000  0.000  0.000  0.000  0.000  0.000  0.000  0.000  0.003
   47  0.000  0.001  0.000  0.000  0.000  0.001  0.000  0.000  0.000  0.000  0.000  0.000  0.000  0.000  0.000  0.000  0.003
   48  0.000  0.000  0.000  0.000  0.000  0.000  0.000  0.000  0.000  0.000  0.000  0.000  0.000  0.000  0.000  0.000  0.000
   49  0.000  0.000  0.000  0.000  0.000  0.000  0.001  0.000  0.000  0.000  0.000  0.000  0.000  0.000  0.000  0.000  0.001
   50  0.000  0.000  0.000  0.000  0.000  0.000  0.001  0.000  0.000  0.000  0.000  0.000  0.000  0.000  0.000  0.000  0.001
   51  0.000  0.000  0.000  0.000  0.000  0.000  0.000  0.000  0.000  0.000  0.000  0.000  0.000  0.000  0.000  0.000  0.001
   52  0.000  0.000  0.000  0.000  0.000  0.000  0.000  0.000  0.000  0.000  0.000  0.000  0.000  0.000  0.000  0.000  0.001
   53  0.000  0.000  0.000  0.000  0.000  0.000  0.000  0.002  0.000  0.000  0.000  0.000  0.000  0.000  0.000  0.000  0.003
   54  0.000  0.000  0.000  0.000  0.000  0.000  0.000  0.002  0.000  0.000  0.000  0.000  0.000  0.000  0.000  0.000  0.003
   55  0.000  0.000  0.000  0.000  0.000  0.000  0.000  0.000  0.000  0.000  0.000  0.000  0.000  0.000  0.000  0.000  0.000
   56  0.000  0.000  0.000  0.000  0.000  0.000  0.000  0.000  0.000  0.000  0.000  0.000  0.000  0.000  0.000  0.000  0.000
   57  0.000  0.000  0.000  0.000  0.000  0.000  0.000  0.000  0.000  0.000  0.000  0.000  0.000  0.000  0.000  0.000  0.000
   58  0.000  0.000  0.000  0.000  0.000  0.000  0.000  0.000  0.000  0.000  0.000  0.000  0.000  0.000  0.000  0.000  0.000
   59  0.092  0.000  0.000  0.006  0.000  0.001  0.000  0.000  0.000  0.000  0.000  0.000  0.000  0.000  0.000  0.000  0.099
   60  0.092  0.000  0.000  0.006  0.000  0.001  0.000  0.000  0.000  0.000  0.000  0.000  0.000  0.000  0.000  0.000  0.099
tot    0.191  0.176  0.133  0.233  0.002  0.008  0.005  0.011  0.002  0.000  0.001  0.002  0.000  0.001  0.001  0.001  0.768
```

The filled states of r²SCAN, per eV and atom, summed from VASP's projections with a Gaussian of standard deviation 0.15 eV, and the two spectra in barns per eV and atom, are below. Rows with next to no filled states are left out.

| Binding energy (eV) | O s | O p | Si s | Si p | Si d | Si f | Sr s | Sr p | Sr d | Cd s | Cd d | Pb s | Pb p | Pb d | At 1.5 keV | At 6 keV |
| --- | --- | --- | --- | --- | --- | --- | --- | --- | --- | --- | --- | --- | --- | --- | --- | --- |
| -0.4 | 0.000 | 0.001 | 0.000 | 0.000 | 0.000 | 0.000 | 0.000 | 0.000 | 0.000 | 0.000 | 0.000 | 0.000 | 0.000 | 0.000 | 4.63 | 0.256 |
| -0.2 | 0.000 | 0.019 | 0.000 | 0.000 | 0.001 | 0.000 | 0.000 | 0.000 | 0.000 | 0.000 | 0.000 | 0.006 | 0.000 | 0.000 | 14.4 | 0.792 |
| 0.0 | 0.001 | 0.078 | 0.000 | 0.001 | 0.002 | 0.001 | 0.000 | 0.000 | 0.000 | 0.000 | 0.001 | 0.026 | 0.002 | 0.000 | 27.1 | 1.43 |
| 0.2 | 0.001 | 0.072 | 0.000 | 0.001 | 0.002 | 0.001 | 0.000 | 0.000 | 0.000 | 0.000 | 0.001 | 0.023 | 0.002 | 0.000 | 38.4 | 1.79 |
| 0.4 | 0.001 | 0.082 | 0.000 | 0.001 | 0.003 | 0.001 | 0.000 | 0.000 | 0.000 | 0.000 | 0.006 | 0.015 | 0.002 | 0.000 | 57.7 | 2.2 |
| 0.6 | 0.002 | 0.229 | 0.001 | 0.002 | 0.008 | 0.002 | 0.000 | 0.001 | 0.001 | 0.000 | 0.015 | 0.034 | 0.005 | 0.001 | 86.5 | 2.93 |
| 0.8 | 0.002 | 0.346 | 0.001 | 0.002 | 0.009 | 0.003 | 0.000 | 0.002 | 0.002 | 0.000 | 0.014 | 0.035 | 0.006 | 0.002 | 107 | 3.29 |
| 1.0 | 0.002 | 0.469 | 0.001 | 0.002 | 0.010 | 0.005 | 0.001 | 0.004 | 0.003 | 0.001 | 0.011 | 0.018 | 0.005 | 0.002 | 114 | 3.06 |
| 1.2 | 0.002 | 0.563 | 0.001 | 0.003 | 0.013 | 0.006 | 0.001 | 0.005 | 0.004 | 0.001 | 0.011 | 0.010 | 0.006 | 0.003 | 115 | 2.73 |
| 1.4 | 0.003 | 0.578 | 0.001 | 0.005 | 0.015 | 0.006 | 0.001 | 0.004 | 0.005 | 0.001 | 0.010 | 0.007 | 0.007 | 0.003 | 115 | 2.53 |
| 1.6 | 0.003 | 0.594 | 0.001 | 0.007 | 0.019 | 0.006 | 0.001 | 0.003 | 0.005 | 0.001 | 0.008 | 0.007 | 0.007 | 0.003 | 114 | 2.44 |
| 1.8 | 0.004 | 0.633 | 0.001 | 0.009 | 0.024 | 0.006 | 0.001 | 0.003 | 0.005 | 0.001 | 0.007 | 0.007 | 0.008 | 0.003 | 110 | 2.39 |
| 2.0 | 0.004 | 0.554 | 0.001 | 0.010 | 0.024 | 0.005 | 0.001 | 0.003 | 0.004 | 0.001 | 0.005 | 0.007 | 0.008 | 0.003 | 102 | 2.26 |
| 2.2 | 0.004 | 0.464 | 0.001 | 0.011 | 0.024 | 0.004 | 0.001 | 0.002 | 0.003 | 0.001 | 0.005 | 0.005 | 0.007 | 0.002 | 92.9 | 2.09 |
| 2.4 | 0.004 | 0.427 | 0.001 | 0.013 | 0.027 | 0.003 | 0.001 | 0.002 | 0.003 | 0.001 | 0.005 | 0.005 | 0.007 | 0.002 | 88.5 | 2.03 |
| 2.6 | 0.004 | 0.410 | 0.001 | 0.018 | 0.027 | 0.003 | 0.001 | 0.003 | 0.003 | 0.001 | 0.006 | 0.004 | 0.010 | 0.002 | 88.4 | 2.08 |
| 2.8 | 0.005 | 0.388 | 0.002 | 0.021 | 0.025 | 0.002 | 0.001 | 0.003 | 0.003 | 0.001 | 0.006 | 0.004 | 0.012 | 0.002 | 87.4 | 2.12 |
| 3.0 | 0.005 | 0.337 | 0.002 | 0.021 | 0.021 | 0.002 | 0.001 | 0.002 | 0.002 | 0.001 | 0.005 | 0.003 | 0.012 | 0.002 | 82.7 | 2.05 |
| 3.2 | 0.005 | 0.273 | 0.002 | 0.018 | 0.017 | 0.001 | 0.001 | 0.002 | 0.001 | 0.001 | 0.005 | 0.002 | 0.010 | 0.001 | 79 | 1.93 |
| 3.4 | 0.006 | 0.233 | 0.002 | 0.019 | 0.013 | 0.001 | 0.001 | 0.002 | 0.001 | 0.002 | 0.008 | 0.002 | 0.008 | 0.001 | 84.3 | 1.93 |
| 3.6 | 0.009 | 0.246 | 0.004 | 0.028 | 0.011 | 0.001 | 0.001 | 0.002 | 0.001 | 0.003 | 0.015 | 0.003 | 0.006 | 0.001 | 98.1 | 2.1 |
| 3.8 | 0.011 | 0.285 | 0.005 | 0.037 | 0.011 | 0.001 | 0.001 | 0.002 | 0.002 | 0.003 | 0.016 | 0.004 | 0.006 | 0.002 | 113 | 2.35 |
| 4.0 | 0.014 | 0.309 | 0.009 | 0.044 | 0.010 | 0.001 | 0.001 | 0.002 | 0.002 | 0.002 | 0.014 | 0.005 | 0.006 | 0.002 | 123 | 2.57 |
| 4.2 | 0.015 | 0.318 | 0.012 | 0.048 | 0.010 | 0.001 | 0.000 | 0.002 | 0.002 | 0.001 | 0.015 | 0.004 | 0.007 | 0.002 | 129 | 2.68 |
| 4.4 | 0.015 | 0.309 | 0.013 | 0.049 | 0.009 | 0.001 | 0.000 | 0.002 | 0.002 | 0.002 | 0.015 | 0.003 | 0.007 | 0.002 | 126 | 2.61 |
| 4.6 | 0.012 | 0.243 | 0.012 | 0.039 | 0.006 | 0.000 | 0.000 | 0.002 | 0.002 | 0.003 | 0.015 | 0.003 | 0.006 | 0.001 | 113 | 2.35 |
| 4.8 | 0.010 | 0.167 | 0.011 | 0.028 | 0.004 | 0.000 | 0.000 | 0.001 | 0.001 | 0.004 | 0.014 | 0.003 | 0.003 | 0.001 | 96.5 | 2.02 |
| 5.0 | 0.007 | 0.116 | 0.008 | 0.019 | 0.003 | 0.000 | 0.000 | 0.001 | 0.001 | 0.005 | 0.014 | 0.004 | 0.001 | 0.001 | 83.1 | 1.74 |
| 5.2 | 0.006 | 0.071 | 0.006 | 0.011 | 0.002 | 0.000 | 0.000 | 0.000 | 0.000 | 0.004 | 0.013 | 0.004 | 0.001 | 0.000 | 84.9 | 1.69 |
| 5.4 | 0.014 | 0.101 | 0.010 | 0.014 | 0.003 | 0.000 | 0.000 | 0.000 | 0.000 | 0.001 | 0.022 | 0.005 | 0.001 | 0.000 | 120 | 2.15 |
| 5.6 | 0.017 | 0.128 | 0.013 | 0.018 | 0.005 | 0.000 | 0.000 | 0.001 | 0.000 | 0.001 | 0.034 | 0.007 | 0.001 | 0.000 | 224 | 3.49 |
| 5.8 | 0.007 | 0.130 | 0.006 | 0.031 | 0.006 | 0.000 | 0.000 | 0.000 | 0.000 | 0.001 | 0.112 | 0.012 | 0.001 | 0.000 | 446 | 6.31 |
| 6.0 | 0.004 | 0.168 | 0.003 | 0.047 | 0.008 | 0.001 | 0.000 | 0.001 | 0.000 | 0.001 | 0.317 | 0.020 | 0.001 | 0.000 | 713 | 9.69 |
| 6.2 | 0.004 | 0.130 | 0.004 | 0.034 | 0.006 | 0.000 | 0.000 | 0.001 | 0.000 | 0.000 | 0.360 | 0.018 | 0.001 | 0.000 | 806 | 11 |
| 6.4 | 0.003 | 0.088 | 0.004 | 0.020 | 0.004 | 0.000 | 0.000 | 0.000 | 0.000 | 0.001 | 0.246 | 0.020 | 0.001 | 0.000 | 673 | 10.1 |
| 6.6 | 0.005 | 0.071 | 0.006 | 0.012 | 0.003 | 0.000 | 0.000 | 0.000 | 0.000 | 0.000 | 0.132 | 0.048 | 0.000 | 0.000 | 467 | 9.13 |
| 6.8 | 0.007 | 0.086 | 0.010 | 0.011 | 0.004 | 0.000 | 0.000 | 0.000 | 0.000 | 0.000 | 0.057 | 0.112 | 0.000 | 0.000 | 310 | 8.82 |
| 7.0 | 0.006 | 0.077 | 0.009 | 0.010 | 0.004 | 0.000 | 0.000 | 0.000 | 0.000 | 0.000 | 0.039 | 0.113 | 0.000 | 0.000 | 201 | 7.33 |
| 7.2 | 0.002 | 0.026 | 0.003 | 0.003 | 0.001 | 0.000 | 0.000 | 0.000 | 0.000 | 0.000 | 0.013 | 0.039 | 0.000 | 0.000 | 109 | 4.31 |
| 7.4 | 0.001 | 0.008 | 0.003 | 0.001 | 0.000 | 0.000 | 0.000 | 0.000 | 0.000 | 0.000 | 0.001 | 0.004 | 0.000 | 0.000 | 60.1 | 2.12 |
| 7.6 | 0.006 | 0.065 | 0.028 | 0.008 | 0.002 | 0.001 | 0.000 | 0.000 | 0.000 | 0.000 | 0.003 | 0.002 | 0.000 | 0.000 | 77.1 | 2.17 |
| 7.8 | 0.017 | 0.196 | 0.085 | 0.024 | 0.005 | 0.002 | 0.000 | 0.001 | 0.000 | 0.000 | 0.009 | 0.012 | 0.001 | 0.001 | 119 | 3.34 |
| 8.0 | 0.015 | 0.191 | 0.083 | 0.023 | 0.005 | 0.002 | 0.000 | 0.001 | 0.000 | 0.000 | 0.007 | 0.024 | 0.001 | 0.001 | 123 | 3.66 |
| 8.2 | 0.006 | 0.084 | 0.037 | 0.010 | 0.002 | 0.001 | 0.000 | 0.000 | 0.000 | 0.000 | 0.002 | 0.017 | 0.000 | 0.000 | 80.7 | 2.57 |
| 8.4 | 0.001 | 0.016 | 0.007 | 0.002 | 0.000 | 0.000 | 0.000 | 0.000 | 0.000 | 0.000 | 0.000 | 0.004 | 0.000 | 0.000 | 33.9 | 1.15 |
| 8.6 | 0.000 | 0.001 | 0.000 | 0.000 | 0.000 | 0.000 | 0.000 | 0.000 | 0.000 | 0.000 | 0.000 | 0.000 | 0.000 | 0.000 | 8.99 | 0.319 |
| 13.8 | 0.000 | 0.000 | 0.000 | 0.000 | 0.000 | 0.000 | 0.000 | 0.003 | 0.000 | 0.000 | 0.000 | 0.000 | 0.000 | 0.000 | 76.9 | 2.35 |
| 14.0 | 0.003 | 0.001 | 0.000 | 0.000 | 0.000 | 0.000 | 0.000 | 0.063 | 0.000 | 0.000 | 0.000 | 0.000 | 0.000 | 0.001 | 287 | 8.76 |
| 14.2 | 0.015 | 0.005 | 0.001 | 0.002 | 0.001 | 0.000 | 0.000 | 0.367 | 0.000 | 0.000 | 0.000 | 0.000 | 0.000 | 0.003 | 639 | 19.6 |
| 14.4 | 0.022 | 0.007 | 0.002 | 0.003 | 0.001 | 0.000 | 0.000 | 0.656 | 0.000 | 0.000 | 0.000 | 0.000 | 0.000 | 0.007 | 890 | 27.4 |
| 14.6 | 0.014 | 0.004 | 0.001 | 0.001 | 0.000 | 0.000 | 0.000 | 0.484 | 0.000 | 0.000 | 0.000 | 0.000 | 0.000 | 0.008 | 888 | 28.6 |
| 14.8 | 0.004 | 0.001 | 0.000 | 0.000 | 0.000 | 0.000 | 0.000 | 0.137 | 0.000 | 0.000 | 0.000 | 0.000 | 0.000 | 0.044 | 1030 | 37.3 |
| 15.0 | 0.005 | 0.001 | 0.000 | 0.000 | 0.000 | 0.000 | 0.000 | 0.015 | 0.000 | 0.000 | 0.000 | 0.000 | 0.000 | 0.375 | 1810 | 70.7 |
| 15.2 | 0.009 | 0.002 | 0.000 | 0.001 | 0.000 | 0.000 | 0.000 | 0.008 | 0.000 | 0.000 | 0.000 | 0.000 | 0.000 | 0.846 | 3050 | 121 |
| 15.4 | 0.014 | 0.003 | 0.001 | 0.001 | 0.000 | 0.000 | 0.000 | 0.006 | 0.000 | 0.000 | 0.000 | 0.000 | 0.000 | 1.073 | 4170 | 165 |
| 15.6 | 0.018 | 0.003 | 0.001 | 0.002 | 0.000 | 0.000 | 0.000 | 0.006 | 0.000 | 0.000 | 0.000 | 0.000 | 0.000 | 1.586 | 4310 | 171 |
| 15.8 | 0.006 | 0.001 | 0.000 | 0.000 | 0.000 | 0.000 | 0.000 | 0.002 | 0.000 | 0.000 | 0.000 | 0.000 | 0.000 | 0.741 | 2940 | 117 |
| 16.0 | 0.000 | 0.000 | 0.000 | 0.000 | 0.000 | 0.000 | 0.000 | 0.000 | 0.000 | 0.000 | 0.000 | 0.000 | 0.000 | 0.074 | 1190 | 47.4 |
| 16.2 | 0.000 | 0.000 | 0.000 | 0.000 | 0.000 | 0.000 | 0.000 | 0.000 | 0.000 | 0.000 | 0.000 | 0.000 | 0.000 | 0.001 | 275 | 10.9 |
| 17.6 | 0.007 | 0.000 | 0.000 | 0.000 | 0.000 | 0.000 | 0.000 | 0.000 | 0.000 | 0.000 | 0.000 | 0.000 | 0.000 | 0.000 | 68.1 | 1.47 |
| 17.8 | 0.100 | 0.001 | 0.000 | 0.007 | 0.003 | 0.000 | 0.000 | 0.002 | 0.000 | 0.000 | 0.000 | 0.000 | 0.000 | 0.003 | 220 | 4.77 |
| 18.0 | 0.396 | 0.005 | 0.001 | 0.027 | 0.011 | 0.001 | 0.000 | 0.009 | 0.001 | 0.000 | 0.001 | 0.000 | 0.000 | 0.012 | 439 | 9.57 |
| 18.2 | 0.552 | 0.007 | 0.002 | 0.038 | 0.015 | 0.002 | 0.000 | 0.014 | 0.000 | 0.001 | 0.001 | 0.001 | 0.001 | 0.019 | 584 | 12.8 |
| 18.4 | 0.418 | 0.006 | 0.006 | 0.028 | 0.011 | 0.002 | 0.000 | 0.009 | 0.000 | 0.000 | 0.001 | 0.001 | 0.001 | 0.014 | 610 | 13.3 |
| 18.6 | 0.489 | 0.009 | 0.015 | 0.031 | 0.013 | 0.002 | 0.000 | 0.008 | 0.000 | 0.000 | 0.001 | 0.001 | 0.001 | 0.013 | 599 | 13 |
| 18.8 | 0.528 | 0.010 | 0.018 | 0.033 | 0.014 | 0.003 | 0.000 | 0.008 | 0.000 | 0.001 | 0.001 | 0.002 | 0.001 | 0.011 | 514 | 11.1 |
| 19.0 | 0.208 | 0.004 | 0.007 | 0.013 | 0.005 | 0.001 | 0.000 | 0.003 | 0.000 | 0.000 | 0.000 | 0.001 | 0.001 | 0.003 | 313 | 6.71 |
| 19.2 | 0.021 | 0.000 | 0.001 | 0.001 | 0.001 | 0.000 | 0.000 | 0.000 | 0.000 | 0.000 | 0.000 | 0.000 | 0.000 | 0.000 | 135 | 2.87 |
| 19.4 | 0.013 | 0.000 | 0.001 | 0.001 | 0.000 | 0.000 | 0.000 | 0.000 | 0.000 | 0.000 | 0.000 | 0.000 | 0.000 | 0.000 | 112 | 2.3 |
| 19.6 | 0.161 | 0.003 | 0.014 | 0.008 | 0.004 | 0.002 | 0.000 | 0.000 | 0.000 | 0.000 | 0.000 | 0.000 | 0.000 | 0.000 | 227 | 4.65 |
| 19.8 | 0.427 | 0.008 | 0.038 | 0.021 | 0.011 | 0.004 | 0.000 | 0.001 | 0.000 | 0.000 | 0.000 | 0.000 | 0.000 | 0.001 | 329 | 6.72 |
| 20.0 | 0.262 | 0.005 | 0.023 | 0.013 | 0.006 | 0.003 | 0.000 | 0.001 | 0.000 | 0.000 | 0.000 | 0.000 | 0.000 | 0.001 | 272 | 5.55 |
| 20.2 | 0.038 | 0.001 | 0.003 | 0.002 | 0.001 | 0.000 | 0.000 | 0.000 | 0.000 | 0.000 | 0.000 | 0.000 | 0.000 | 0.000 | 130 | 2.65 |
| 20.4 | 0.002 | 0.000 | 0.000 | 0.000 | 0.000 | 0.000 | 0.000 | 0.000 | 0.000 | 0.000 | 0.000 | 0.000 | 0.000 | 0.000 | 53 | 1.09 |
| 20.6 | 0.022 | 0.001 | 0.004 | 0.001 | 0.000 | 0.000 | 0.000 | 0.000 | 0.000 | 0.000 | 0.000 | 0.000 | 0.000 | 0.000 | 76.2 | 1.6 |
| 20.8 | 0.145 | 0.004 | 0.027 | 0.004 | 0.001 | 0.002 | 0.000 | 0.000 | 0.000 | 0.000 | 0.000 | 0.000 | 0.000 | 0.000 | 143 | 3.02 |
| 21.0 | 0.191 | 0.005 | 0.035 | 0.005 | 0.001 | 0.003 | 0.000 | 0.000 | 0.000 | 0.000 | 0.000 | 0.000 | 0.000 | 0.000 | 159 | 3.35 |
| 21.2 | 0.053 | 0.001 | 0.010 | 0.001 | 0.000 | 0.001 | 0.000 | 0.000 | 0.000 | 0.000 | 0.000 | 0.000 | 0.000 | 0.000 | 98.3 | 2.07 |
| 21.4 | 0.003 | 0.000 | 0.001 | 0.000 | 0.000 | 0.000 | 0.000 | 0.000 | 0.000 | 0.000 | 0.000 | 0.000 | 0.000 | 0.000 | 33.7 | 0.71 |
| 32.6 | 0.000 | 0.000 | 0.000 | 0.000 | 0.000 | 0.000 | 0.004 | 0.000 | 0.000 | 0.000 | 0.000 | 0.000 | 0.000 | 0.000 | 64 | 4.01 |
| 32.8 | 0.000 | 0.000 | 0.000 | 0.000 | 0.000 | 0.000 | 0.067 | 0.000 | 0.000 | 0.000 | 0.000 | 0.000 | 0.000 | 0.000 | 189 | 11.9 |
| 33.0 | 0.000 | 0.000 | 0.000 | 0.000 | 0.000 | 0.000 | 0.221 | 0.000 | 0.000 | 0.000 | 0.000 | 0.000 | 0.000 | 0.000 | 328 | 20.6 |
| 33.2 | 0.000 | 0.000 | 0.000 | 0.000 | 0.000 | 0.000 | 0.237 | 0.000 | 0.000 | 0.000 | 0.000 | 0.000 | 0.000 | 0.000 | 341 | 21.4 |
| 33.4 | 0.000 | 0.000 | 0.000 | 0.000 | 0.000 | 0.000 | 0.088 | 0.000 | 0.000 | 0.000 | 0.000 | 0.000 | 0.000 | 0.000 | 213 | 13.4 |
| 33.6 | 0.000 | 0.000 | 0.000 | 0.000 | 0.000 | 0.000 | 0.007 | 0.000 | 0.000 | 0.000 | 0.000 | 0.000 | 0.000 | 0.000 | 78.4 | 4.92 |

The peaks at 1.5 keV are below. A peak's place in LAK is the energy that has the same share of the electrons above it.

| Phase | Binding energy (eV) | In LAK (eV) | Height (b/eV per atom) | Made of |
| --- | --- | --- | --- | --- |
| F1-1 | 1.3 ± <0.1 | 1.3 | 116 | O p 39%, Cd d 23%, Pb d 10% |
| F1-1 | 4.2 ± <0.1 | 4.2 | 129 | Cd d 30%, O p 19%, O s 12% |
| F1-1 | 6.2 ± <0.1 | 6.2 | 806 | Cd d 94% |
| F1-1 | 7.9 ± 0.1 | 8.0 | 128 | Si s 49%, Cd d 13%, O s 11%, Pb s 10% |
| F1-1 | 15.5 ± 0.2 | 15.7 | 4420 | Pb d 99% |
| F1-1 | 18.4 ± 0.5 | 18.9 | 610 | O s 85% |
| F1-1 | 19.8 ± 0.5 | 20.3 | 329 | O s 91% |
| F1-1 | 20.9 ± 0.5 | 21.4 | 162 | O s 85%, Si s 13% |
| F1-1 | 33.1 ± 0.3 | 33.4 | 356 | Sr s 100% |

### Sr2CdSi6Pb3O18, polymorph F1, ordering F1-7

In r²SCAN, on a 4×3×3 mesh, the highest filled level is at 3.2147 eV. The settings and the last cycles are below, and then, as a sample of VASP's projections, those of the highest filled band at the first k-point. The atoms are 36 O, 12 Si, 4 Sr, 2 Cd, 6 Pb, in that order.

```
ENCUT = 500
ISMEAR = 0
SIGMA = 0.03
METAGGA = R2SCAN
LORBIT = 1
RWIGS = 0.85 1.11 1.45 1.44 1.45

       N       E                     dE             d eps       ncg     rms          rms(c)
DAV:   7    -0.937471510511E+03   -0.76325E-04   -0.59875E-04 14592   0.959E-02    0.777E-02
DAV:   8    -0.937471502312E+03    0.81983E-05   -0.79384E-05  7464   0.642E-02
   1 F= -.93747150E+03 E0= -.93747150E+03  d E =-.456774E-44

band   212 # energy    3.21115933 # occ.  2.00000000
ion      s     py     pz     px    dxy    dyz    dz2    dxz  x2-y2  fy3x2   fxyz   fyz2    fz3   fxz2   fzx2    fx3    tot
    1  0.000  0.001  0.000  0.000  0.000  0.000  0.000  0.000  0.000  0.000  0.000  0.000  0.000  0.000  0.000  0.000  0.002
    2  0.000  0.000  0.001  0.000  0.000  0.000  0.000  0.000  0.000  0.000  0.000  0.000  0.000  0.000  0.000  0.000  0.001
    3  0.000  0.004  0.001  0.000  0.000  0.000  0.000  0.000  0.000  0.000  0.000  0.000  0.000  0.000  0.000  0.000  0.005
    4  0.000  0.000  0.000  0.000  0.000  0.000  0.000  0.000  0.000  0.000  0.000  0.000  0.000  0.000  0.000  0.000  0.001
    5  0.000  0.002  0.007  0.000  0.000  0.000  0.000  0.000  0.000  0.000  0.000  0.000  0.000  0.000  0.000  0.000  0.009
    6  0.002  0.033  0.007  0.003  0.000  0.000  0.000  0.000  0.000  0.000  0.000  0.000  0.000  0.000  0.000  0.000  0.045
    7  0.000  0.005  0.002  0.000  0.000  0.000  0.000  0.000  0.000  0.000  0.000  0.000  0.000  0.000  0.000  0.000  0.007
    8  0.000  0.001  0.000  0.000  0.000  0.000  0.000  0.000  0.000  0.000  0.000  0.000  0.000  0.000  0.000  0.000  0.001
    9  0.000  0.000  0.000  0.000  0.000  0.000  0.000  0.000  0.000  0.000  0.000  0.000  0.000  0.000  0.000  0.000  0.001
   10  0.000  0.000  0.000  0.000  0.000  0.000  0.000  0.000  0.000  0.000  0.000  0.000  0.000  0.000  0.000  0.000  0.001
   11  0.000  0.000  0.001  0.000  0.000  0.000  0.000  0.000  0.000  0.000  0.000  0.000  0.000  0.000  0.000  0.000  0.001
   12  0.000  0.000  0.000  0.000  0.000  0.000  0.000  0.000  0.000  0.000  0.000  0.000  0.000  0.000  0.000  0.000  0.001
   13  0.000  0.014  0.002  0.003  0.000  0.000  0.000  0.000  0.000  0.000  0.000  0.000  0.000  0.000  0.000  0.000  0.020
   14  0.000  0.000  0.000  0.003  0.000  0.000  0.000  0.000  0.000  0.000  0.000  0.000  0.000  0.000  0.000  0.000  0.003
   15  0.002  0.017  0.011  0.054  0.000  0.000  0.000  0.000  0.000  0.000  0.000  0.000  0.000  0.000  0.000  0.000  0.083
   16  0.000  0.001  0.002  0.005  0.000  0.000  0.000  0.000  0.000  0.000  0.000  0.000  0.000  0.000  0.000  0.000  0.008
   17  0.000  0.003  0.000  0.006  0.000  0.000  0.000  0.000  0.000  0.000  0.000  0.000  0.000  0.000  0.000  0.000  0.009
   18  0.000  0.000  0.003  0.000  0.000  0.000  0.000  0.000  0.000  0.000  0.000  0.000  0.000  0.000  0.000  0.000  0.004
   19  0.000  0.000  0.005  0.000  0.000  0.000  0.000  0.000  0.000  0.000  0.000  0.000  0.000  0.000  0.000  0.000  0.005
   20  0.000  0.000  0.000  0.000  0.000  0.000  0.000  0.000  0.000  0.000  0.000  0.000  0.000  0.000  0.000  0.000  0.000
   21  0.002  0.023  0.023  0.013  0.000  0.000  0.000  0.000  0.000  0.000  0.000  0.000  0.000  0.000  0.000  0.000  0.061
   22  0.000  0.000  0.002  0.005  0.000  0.000  0.000  0.000  0.000  0.000  0.000  0.000  0.000  0.000  0.000  0.000  0.007
   23  0.003  0.019  0.045  0.010  0.000  0.000  0.000  0.000  0.000  0.000  0.000  0.000  0.000  0.000  0.000  0.000  0.077
   24  0.000  0.000  0.000  0.000  0.000  0.000  0.000  0.000  0.000  0.000  0.000  0.000  0.000  0.000  0.000  0.000  0.001
   25  0.001  0.053  0.003  0.040  0.000  0.000  0.000  0.000  0.000  0.000  0.000  0.000  0.000  0.000  0.000  0.000  0.098
   26  0.000  0.001  0.000  0.001  0.000  0.000  0.000  0.000  0.000  0.000  0.000  0.000  0.000  0.000  0.000  0.000  0.001
   27  0.000  0.000  0.005  0.001  0.000  0.000  0.000  0.000  0.000  0.000  0.000  0.000  0.000  0.000  0.000  0.000  0.005
   28  0.000  0.001  0.001  0.000  0.000  0.000  0.000  0.000  0.000  0.000  0.000  0.000  0.000  0.000  0.000  0.000  0.001
   29  0.000  0.000  0.002  0.001  0.000  0.000  0.000  0.000  0.000  0.000  0.000  0.000  0.000  0.000  0.000  0.000  0.003
   30  0.000  0.046  0.000  0.006  0.000  0.000  0.000  0.000  0.000  0.000  0.000  0.000  0.000  0.000  0.000  0.000  0.052
   31  0.000  0.000  0.000  0.000  0.000  0.000  0.000  0.000  0.000  0.000  0.000  0.000  0.000  0.000  0.000  0.000  0.001
   32  0.000  0.000  0.000  0.002  0.000  0.000  0.000  0.000  0.000  0.000  0.000  0.000  0.000  0.000  0.000  0.000  0.002
   33  0.000  0.007  0.006  0.005  0.000  0.000  0.000  0.000  0.000  0.000  0.000  0.000  0.000  0.000  0.000  0.000  0.018
   34  0.000  0.000  0.002  0.000  0.000  0.000  0.000  0.000  0.000  0.000  0.000  0.000  0.000  0.000  0.000  0.000  0.003
   35  0.000  0.000  0.001  0.000  0.000  0.000  0.000  0.000  0.000  0.000  0.000  0.000  0.000  0.000  0.000  0.000  0.001
   36  0.000  0.000  0.000  0.001  0.000  0.000  0.000  0.000  0.000  0.000  0.000  0.000  0.000  0.000  0.000  0.000  0.001
   37  0.000  0.000  0.001  0.001  0.000  0.001  0.000  0.002  0.000  0.000  0.000  0.000  0.000  0.001  0.000  0.000  0.006
   38  0.000  0.000  0.002  0.000  0.000  0.000  0.000  0.002  0.000  0.000  0.000  0.000  0.000  0.001  0.000  0.000  0.006
   39  0.000  0.000  0.000  0.000  0.000  0.000  0.000  0.000  0.000  0.000  0.000  0.000  0.000  0.000  0.000  0.000  0.001
   40  0.000  0.000  0.000  0.000  0.000  0.000  0.000  0.000  0.000  0.000  0.000  0.000  0.000  0.000  0.000  0.000  0.001
   41  0.000  0.000  0.000  0.000  0.000  0.000  0.000  0.000  0.000  0.000  0.000  0.000  0.000  0.000  0.000  0.000  0.000
   42  0.000  0.000  0.000  0.000  0.000  0.000  0.000  0.000  0.000  0.000  0.000  0.000  0.000  0.000  0.000  0.000  0.001
   43  0.000  0.002  0.000  0.000  0.001  0.001  0.001  0.000  0.000  0.000  0.000  0.000  0.000  0.000  0.000  0.000  0.005
   44  0.000  0.002  0.000  0.000  0.001  0.000  0.001  0.000  0.000  0.000  0.000  0.000  0.000  0.000  0.000  0.000  0.006
   45  0.000  0.000  0.000  0.000  0.000  0.000  0.000  0.000  0.000  0.000  0.000  0.000  0.000  0.000  0.000  0.000  0.001
   46  0.000  0.000  0.001  0.000  0.000  0.001  0.000  0.000  0.000  0.000  0.000  0.000  0.000  0.000  0.000  0.000  0.003
   47  0.000  0.000  0.000  0.001  0.000  0.000  0.000  0.000  0.001  0.000  0.000  0.000  0.000  0.000  0.000  0.000  0.003
   48  0.000  0.000  0.000  0.000  0.000  0.000  0.000  0.000  0.000  0.000  0.000  0.000  0.000  0.000  0.000  0.000  0.000
   49  0.000  0.000  0.000  0.000  0.000  0.000  0.000  0.000  0.000  0.000  0.000  0.000  0.000  0.000  0.000  0.000  0.000
   50  0.000  0.000  0.000  0.000  0.000  0.000  0.000  0.000  0.000  0.000  0.000  0.000  0.000  0.000  0.000  0.000  0.001
   51  0.000  0.000  0.000  0.000  0.000  0.000  0.000  0.000  0.000  0.000  0.000  0.000  0.000  0.000  0.000  0.000  0.001
   52  0.000  0.000  0.000  0.000  0.000  0.000  0.000  0.000  0.000  0.000  0.000  0.000  0.000  0.000  0.000  0.000  0.000
   53  0.000  0.000  0.000  0.000  0.000  0.000  0.001  0.001  0.000  0.000  0.000  0.000  0.000  0.000  0.000  0.000  0.002
   54  0.000  0.000  0.000  0.000  0.000  0.000  0.000  0.002  0.000  0.000  0.000  0.000  0.000  0.000  0.000  0.000  0.003
   55  0.002  0.000  0.000  0.000  0.000  0.000  0.000  0.000  0.000  0.000  0.000  0.000  0.000  0.000  0.000  0.000  0.003
   56  0.001  0.000  0.001  0.000  0.000  0.000  0.000  0.000  0.000  0.000  0.000  0.000  0.000  0.000  0.000  0.000  0.003
   57  0.000  0.000  0.000  0.000  0.000  0.000  0.000  0.000  0.000  0.000  0.000  0.000  0.000  0.000  0.000  0.000  0.001
   58  0.001  0.000  0.002  0.000  0.000  0.000  0.000  0.000  0.000  0.000  0.000  0.000  0.000  0.000  0.000  0.000  0.003
   59  0.034  0.000  0.000  0.001  0.000  0.000  0.000  0.000  0.000  0.000  0.000  0.000  0.000  0.000  0.000  0.000  0.036
   60  0.165  0.000  0.000  0.000  0.000  0.001  0.000  0.000  0.000  0.000  0.000  0.000  0.000  0.000  0.000  0.000  0.166
tot    0.217  0.241  0.138  0.161  0.003  0.007  0.004  0.008  0.003  0.001  0.000  0.002  0.000  0.002  0.001  0.001  0.790
```

In LAK, on a 4×3×3 mesh, the highest filled level is at 3.3402 eV. The settings and the last cycles are below, and then, as a sample of VASP's projections, those of the highest filled band at the first k-point. The atoms are 36 O, 12 Si, 4 Sr, 2 Cd, 6 Pb, in that order.

```
ENCUT = 500
ISMEAR = 0
SIGMA = 0.03
METAGGA = LAK
LORBIT = 1
RWIGS = 0.85 1.11 1.45 1.44 1.45

       N       E                     dE             d eps       ncg     rms          rms(c)
DAV:  10     0.608226666326E+02    0.13763E-03   -0.25000E-04 10448   0.111E-01    0.304E-02
DAV:  11     0.608226690880E+02    0.24555E-05   -0.98037E-05  7144   0.619E-02
   1 F= 0.60822669E+02 E0= 0.60822669E+02  d E =-.638616E-26

band   212 # energy    3.33788484 # occ.  2.00000000
ion      s     py     pz     px    dxy    dyz    dz2    dxz  x2-y2  fy3x2   fxyz   fyz2    fz3   fxz2   fzx2    fx3    tot
    1  0.000  0.001  0.000  0.000  0.000  0.000  0.000  0.000  0.000  0.000  0.000  0.000  0.000  0.000  0.000  0.000  0.002
    2  0.000  0.000  0.001  0.000  0.000  0.000  0.000  0.000  0.000  0.000  0.000  0.000  0.000  0.000  0.000  0.000  0.001
    3  0.000  0.004  0.001  0.000  0.000  0.000  0.000  0.000  0.000  0.000  0.000  0.000  0.000  0.000  0.000  0.000  0.005
    4  0.000  0.000  0.000  0.000  0.000  0.000  0.000  0.000  0.000  0.000  0.000  0.000  0.000  0.000  0.000  0.000  0.001
    5  0.000  0.002  0.007  0.000  0.000  0.000  0.000  0.000  0.000  0.000  0.000  0.000  0.000  0.000  0.000  0.000  0.009
    6  0.002  0.033  0.007  0.003  0.000  0.000  0.000  0.000  0.000  0.000  0.000  0.000  0.000  0.000  0.000  0.000  0.045
    7  0.000  0.005  0.002  0.000  0.000  0.000  0.000  0.000  0.000  0.000  0.000  0.000  0.000  0.000  0.000  0.000  0.007
    8  0.000  0.001  0.000  0.000  0.000  0.000  0.000  0.000  0.000  0.000  0.000  0.000  0.000  0.000  0.000  0.000  0.001
    9  0.000  0.000  0.000  0.000  0.000  0.000  0.000  0.000  0.000  0.000  0.000  0.000  0.000  0.000  0.000  0.000  0.001
   10  0.000  0.000  0.000  0.000  0.000  0.000  0.000  0.000  0.000  0.000  0.000  0.000  0.000  0.000  0.000  0.000  0.001
   11  0.000  0.000  0.001  0.000  0.000  0.000  0.000  0.000  0.000  0.000  0.000  0.000  0.000  0.000  0.000  0.000  0.001
   12  0.000  0.000  0.000  0.000  0.000  0.000  0.000  0.000  0.000  0.000  0.000  0.000  0.000  0.000  0.000  0.000  0.001
   13  0.000  0.015  0.002  0.003  0.000  0.000  0.000  0.000  0.000  0.000  0.000  0.000  0.000  0.000  0.000  0.000  0.020
   14  0.000  0.000  0.000  0.003  0.000  0.000  0.000  0.000  0.000  0.000  0.000  0.000  0.000  0.000  0.000  0.000  0.003
   15  0.002  0.017  0.010  0.054  0.000  0.000  0.000  0.000  0.000  0.000  0.000  0.000  0.000  0.000  0.000  0.000  0.083
   16  0.000  0.001  0.002  0.005  0.000  0.000  0.000  0.000  0.000  0.000  0.000  0.000  0.000  0.000  0.000  0.000  0.008
   17  0.000  0.003  0.000  0.006  0.000  0.000  0.000  0.000  0.000  0.000  0.000  0.000  0.000  0.000  0.000  0.000  0.009
   18  0.000  0.000  0.003  0.000  0.000  0.000  0.000  0.000  0.000  0.000  0.000  0.000  0.000  0.000  0.000  0.000  0.003
   19  0.000  0.000  0.005  0.000  0.000  0.000  0.000  0.000  0.000  0.000  0.000  0.000  0.000  0.000  0.000  0.000  0.005
   20  0.000  0.000  0.000  0.000  0.000  0.000  0.000  0.000  0.000  0.000  0.000  0.000  0.000  0.000  0.000  0.000  0.000
   21  0.002  0.023  0.023  0.012  0.000  0.000  0.000  0.000  0.000  0.000  0.000  0.000  0.000  0.000  0.000  0.000  0.061
   22  0.000  0.000  0.002  0.005  0.000  0.000  0.000  0.000  0.000  0.000  0.000  0.000  0.000  0.000  0.000  0.000  0.007
   23  0.003  0.019  0.045  0.009  0.000  0.000  0.000  0.000  0.000  0.000  0.000  0.000  0.000  0.000  0.000  0.000  0.077
   24  0.000  0.000  0.000  0.000  0.000  0.000  0.000  0.000  0.000  0.000  0.000  0.000  0.000  0.000  0.000  0.000  0.001
   25  0.001  0.054  0.003  0.041  0.000  0.000  0.000  0.000  0.000  0.000  0.000  0.000  0.000  0.000  0.000  0.000  0.099
   26  0.000  0.001  0.000  0.001  0.000  0.000  0.000  0.000  0.000  0.000  0.000  0.000  0.000  0.000  0.000  0.000  0.001
   27  0.000  0.000  0.004  0.000  0.000  0.000  0.000  0.000  0.000  0.000  0.000  0.000  0.000  0.000  0.000  0.000  0.005
   28  0.000  0.001  0.001  0.000  0.000  0.000  0.000  0.000  0.000  0.000  0.000  0.000  0.000  0.000  0.000  0.000  0.001
   29  0.000  0.000  0.002  0.000  0.000  0.000  0.000  0.000  0.000  0.000  0.000  0.000  0.000  0.000  0.000  0.000  0.003
   30  0.000  0.046  0.000  0.006  0.000  0.000  0.000  0.000  0.000  0.000  0.000  0.000  0.000  0.000  0.000  0.000  0.052
   31  0.000  0.000  0.000  0.000  0.000  0.000  0.000  0.000  0.000  0.000  0.000  0.000  0.000  0.000  0.000  0.000  0.001
   32  0.000  0.000  0.000  0.002  0.000  0.000  0.000  0.000  0.000  0.000  0.000  0.000  0.000  0.000  0.000  0.000  0.002
   33  0.000  0.007  0.006  0.005  0.000  0.000  0.000  0.000  0.000  0.000  0.000  0.000  0.000  0.000  0.000  0.000  0.018
   34  0.000  0.001  0.002  0.000  0.000  0.000  0.000  0.000  0.000  0.000  0.000  0.000  0.000  0.000  0.000  0.000  0.003
   35  0.000  0.000  0.001  0.000  0.000  0.000  0.000  0.000  0.000  0.000  0.000  0.000  0.000  0.000  0.000  0.000  0.001
   36  0.000  0.000  0.000  0.001  0.000  0.000  0.000  0.000  0.000  0.000  0.000  0.000  0.000  0.000  0.000  0.000  0.001
   37  0.000  0.000  0.001  0.001  0.000  0.001  0.000  0.002  0.000  0.000  0.000  0.000  0.000  0.001  0.000  0.000  0.006
   38  0.000  0.000  0.002  0.000  0.000  0.000  0.000  0.002  0.000  0.000  0.000  0.000  0.000  0.001  0.000  0.000  0.005
   39  0.000  0.000  0.000  0.000  0.000  0.000  0.000  0.000  0.000  0.000  0.000  0.000  0.000  0.000  0.000  0.000  0.001
   40  0.000  0.000  0.000  0.000  0.000  0.000  0.000  0.000  0.000  0.000  0.000  0.000  0.000  0.000  0.000  0.000  0.001
   41  0.000  0.000  0.000  0.000  0.000  0.000  0.000  0.000  0.000  0.000  0.000  0.000  0.000  0.000  0.000  0.000  0.000
   42  0.000  0.000  0.000  0.000  0.000  0.000  0.000  0.000  0.000  0.000  0.000  0.000  0.000  0.000  0.000  0.000  0.001
   43  0.000  0.002  0.000  0.000  0.001  0.001  0.001  0.000  0.000  0.000  0.000  0.000  0.000  0.000  0.000  0.000  0.005
   44  0.000  0.002  0.000  0.000  0.001  0.000  0.001  0.000  0.000  0.000  0.000  0.000  0.000  0.000  0.000  0.000  0.006
   45  0.000  0.000  0.000  0.000  0.000  0.000  0.000  0.000  0.000  0.000  0.000  0.000  0.000  0.000  0.000  0.000  0.001
   46  0.000  0.000  0.001  0.000  0.000  0.001  0.000  0.000  0.000  0.000  0.000  0.000  0.000  0.000  0.000  0.000  0.003
   47  0.000  0.000  0.000  0.001  0.000  0.000  0.000  0.000  0.001  0.000  0.000  0.000  0.000  0.000  0.000  0.000  0.003
   48  0.000  0.000  0.000  0.000  0.000  0.000  0.000  0.000  0.000  0.000  0.000  0.000  0.000  0.000  0.000  0.000  0.000
   49  0.000  0.000  0.000  0.000  0.000  0.000  0.000  0.000  0.000  0.000  0.000  0.000  0.000  0.000  0.000  0.000  0.000
   50  0.000  0.000  0.000  0.000  0.000  0.000  0.000  0.000  0.000  0.000  0.000  0.000  0.000  0.000  0.000  0.000  0.001
   51  0.000  0.000  0.000  0.000  0.000  0.000  0.000  0.000  0.000  0.000  0.000  0.000  0.000  0.000  0.000  0.000  0.001
   52  0.000  0.000  0.000  0.000  0.000  0.000  0.000  0.000  0.000  0.000  0.000  0.000  0.000  0.000  0.000  0.000  0.000
   53  0.000  0.000  0.000  0.000  0.000  0.000  0.001  0.001  0.000  0.000  0.000  0.000  0.000  0.000  0.000  0.000  0.002
   54  0.000  0.000  0.000  0.000  0.000  0.000  0.000  0.002  0.000  0.000  0.000  0.000  0.000  0.000  0.000  0.000  0.003
   55  0.002  0.000  0.000  0.000  0.000  0.000  0.000  0.000  0.000  0.000  0.000  0.000  0.000  0.000  0.000  0.000  0.003
   56  0.001  0.000  0.000  0.000  0.000  0.000  0.000  0.000  0.000  0.000  0.000  0.000  0.000  0.000  0.000  0.000  0.003
   57  0.000  0.000  0.000  0.000  0.000  0.000  0.000  0.000  0.000  0.000  0.000  0.000  0.000  0.000  0.000  0.000  0.001
   58  0.001  0.000  0.002  0.000  0.000  0.000  0.000  0.000  0.000  0.000  0.000  0.000  0.000  0.000  0.000  0.000  0.003
   59  0.034  0.000  0.000  0.001  0.000  0.000  0.000  0.000  0.000  0.000  0.000  0.000  0.000  0.000  0.000  0.000  0.037
   60  0.165  0.000  0.000  0.000  0.000  0.001  0.000  0.000  0.000  0.000  0.000  0.000  0.000  0.000  0.000  0.000  0.167
tot    0.217  0.242  0.136  0.162  0.003  0.007  0.004  0.008  0.003  0.001  0.000  0.002  0.000  0.002  0.001  0.001  0.789
```

The filled states of r²SCAN, per eV and atom, summed from VASP's projections with a Gaussian of standard deviation 0.15 eV, and the two spectra in barns per eV and atom, are below. Rows with next to no filled states are left out.

| Binding energy (eV) | O s | O p | Si s | Si p | Si d | Si f | Sr s | Sr p | Sr d | Cd s | Cd d | Pb s | Pb p | Pb d | At 1.5 keV | At 6 keV |
| --- | --- | --- | --- | --- | --- | --- | --- | --- | --- | --- | --- | --- | --- | --- | --- | --- |
| -0.4 | 0.000 | 0.001 | 0.000 | 0.000 | 0.000 | 0.000 | 0.000 | 0.000 | 0.000 | 0.000 | 0.000 | 0.000 | 0.000 | 0.000 | 4.02 | 0.23 |
| -0.2 | 0.000 | 0.018 | 0.000 | 0.000 | 0.001 | 0.000 | 0.000 | 0.000 | 0.000 | 0.000 | 0.000 | 0.007 | 0.000 | 0.000 | 11.4 | 0.649 |
| 0.0 | 0.001 | 0.052 | 0.000 | 0.001 | 0.001 | 0.001 | 0.000 | 0.000 | 0.000 | 0.000 | 0.000 | 0.019 | 0.001 | 0.000 | 20.1 | 1.12 |
| 0.2 | 0.001 | 0.055 | 0.000 | 0.001 | 0.002 | 0.000 | 0.000 | 0.000 | 0.000 | 0.000 | 0.001 | 0.019 | 0.001 | 0.000 | 25.5 | 1.34 |
| 0.4 | 0.001 | 0.047 | 0.000 | 0.001 | 0.002 | 0.000 | 0.000 | 0.000 | 0.000 | 0.000 | 0.001 | 0.015 | 0.001 | 0.000 | 32.8 | 1.43 |
| 0.6 | 0.001 | 0.077 | 0.000 | 0.001 | 0.003 | 0.001 | 0.000 | 0.000 | 0.000 | 0.000 | 0.006 | 0.013 | 0.001 | 0.000 | 53.8 | 1.92 |
| 0.8 | 0.002 | 0.229 | 0.000 | 0.002 | 0.007 | 0.002 | 0.000 | 0.001 | 0.001 | 0.000 | 0.015 | 0.032 | 0.004 | 0.001 | 85.3 | 2.79 |
| 1.0 | 0.002 | 0.357 | 0.001 | 0.002 | 0.010 | 0.004 | 0.000 | 0.002 | 0.002 | 0.000 | 0.015 | 0.035 | 0.006 | 0.002 | 107 | 3.26 |
| 1.2 | 0.002 | 0.458 | 0.001 | 0.002 | 0.010 | 0.005 | 0.001 | 0.004 | 0.003 | 0.000 | 0.011 | 0.020 | 0.005 | 0.002 | 113 | 3.08 |
| 1.4 | 0.002 | 0.539 | 0.001 | 0.003 | 0.013 | 0.006 | 0.001 | 0.005 | 0.004 | 0.001 | 0.010 | 0.010 | 0.005 | 0.003 | 114 | 2.73 |
| 1.6 | 0.003 | 0.596 | 0.001 | 0.005 | 0.016 | 0.006 | 0.001 | 0.004 | 0.006 | 0.001 | 0.010 | 0.007 | 0.007 | 0.003 | 114 | 2.52 |
| 1.8 | 0.003 | 0.586 | 0.001 | 0.006 | 0.019 | 0.006 | 0.000 | 0.003 | 0.006 | 0.001 | 0.008 | 0.006 | 0.007 | 0.003 | 111 | 2.38 |
| 2.0 | 0.004 | 0.588 | 0.001 | 0.009 | 0.022 | 0.006 | 0.001 | 0.003 | 0.005 | 0.001 | 0.007 | 0.006 | 0.008 | 0.003 | 106 | 2.27 |
| 2.2 | 0.004 | 0.539 | 0.001 | 0.010 | 0.023 | 0.005 | 0.001 | 0.003 | 0.004 | 0.001 | 0.005 | 0.006 | 0.008 | 0.003 | 98.6 | 2.15 |
| 2.4 | 0.004 | 0.473 | 0.002 | 0.011 | 0.024 | 0.004 | 0.001 | 0.002 | 0.003 | 0.001 | 0.005 | 0.005 | 0.007 | 0.002 | 91.8 | 2.03 |
| 2.6 | 0.004 | 0.420 | 0.001 | 0.013 | 0.025 | 0.003 | 0.001 | 0.002 | 0.003 | 0.001 | 0.005 | 0.005 | 0.007 | 0.002 | 88.6 | 2.02 |
| 2.8 | 0.005 | 0.414 | 0.002 | 0.018 | 0.027 | 0.003 | 0.001 | 0.003 | 0.003 | 0.001 | 0.006 | 0.005 | 0.010 | 0.002 | 89.7 | 2.11 |
| 3.0 | 0.005 | 0.409 | 0.002 | 0.023 | 0.026 | 0.003 | 0.001 | 0.003 | 0.003 | 0.001 | 0.006 | 0.005 | 0.012 | 0.002 | 90 | 2.18 |
| 3.2 | 0.005 | 0.349 | 0.002 | 0.021 | 0.022 | 0.002 | 0.001 | 0.002 | 0.002 | 0.001 | 0.006 | 0.004 | 0.012 | 0.002 | 85.5 | 2.11 |
| 3.4 | 0.005 | 0.288 | 0.002 | 0.019 | 0.018 | 0.001 | 0.001 | 0.002 | 0.001 | 0.001 | 0.006 | 0.003 | 0.010 | 0.001 | 80.7 | 1.97 |
| 3.6 | 0.006 | 0.238 | 0.002 | 0.018 | 0.014 | 0.001 | 0.001 | 0.002 | 0.001 | 0.002 | 0.008 | 0.003 | 0.008 | 0.001 | 83 | 1.91 |
| 3.8 | 0.008 | 0.230 | 0.003 | 0.025 | 0.011 | 0.001 | 0.001 | 0.002 | 0.001 | 0.003 | 0.014 | 0.003 | 0.006 | 0.001 | 95 | 2.04 |
| 4.0 | 0.011 | 0.276 | 0.005 | 0.036 | 0.010 | 0.001 | 0.001 | 0.002 | 0.002 | 0.003 | 0.016 | 0.004 | 0.006 | 0.001 | 112 | 2.31 |
| 4.2 | 0.014 | 0.328 | 0.009 | 0.047 | 0.011 | 0.001 | 0.001 | 0.002 | 0.002 | 0.002 | 0.016 | 0.005 | 0.006 | 0.002 | 126 | 2.61 |
| 4.4 | 0.016 | 0.340 | 0.013 | 0.050 | 0.010 | 0.001 | 0.001 | 0.003 | 0.002 | 0.002 | 0.015 | 0.005 | 0.007 | 0.002 | 131 | 2.74 |
| 4.6 | 0.015 | 0.301 | 0.013 | 0.046 | 0.009 | 0.001 | 0.000 | 0.002 | 0.002 | 0.002 | 0.014 | 0.004 | 0.007 | 0.002 | 125 | 2.64 |
| 4.8 | 0.012 | 0.238 | 0.011 | 0.038 | 0.006 | 0.000 | 0.000 | 0.002 | 0.001 | 0.003 | 0.015 | 0.004 | 0.006 | 0.001 | 112 | 2.36 |
| 5.0 | 0.009 | 0.167 | 0.010 | 0.027 | 0.004 | 0.000 | 0.000 | 0.001 | 0.001 | 0.004 | 0.014 | 0.003 | 0.004 | 0.001 | 95.2 | 2.01 |
| 5.2 | 0.007 | 0.112 | 0.008 | 0.019 | 0.002 | 0.000 | 0.000 | 0.001 | 0.001 | 0.004 | 0.014 | 0.003 | 0.002 | 0.001 | 82.1 | 1.7 |
| 5.4 | 0.005 | 0.074 | 0.006 | 0.012 | 0.002 | 0.000 | 0.000 | 0.000 | 0.000 | 0.003 | 0.014 | 0.003 | 0.001 | 0.000 | 84.5 | 1.64 |
| 5.6 | 0.012 | 0.093 | 0.010 | 0.013 | 0.003 | 0.000 | 0.000 | 0.000 | 0.000 | 0.001 | 0.022 | 0.005 | 0.001 | 0.000 | 122 | 2.13 |
| 5.8 | 0.017 | 0.130 | 0.013 | 0.019 | 0.005 | 0.000 | 0.000 | 0.001 | 0.000 | 0.001 | 0.036 | 0.007 | 0.001 | 0.000 | 232 | 3.6 |
| 6.0 | 0.008 | 0.131 | 0.007 | 0.029 | 0.006 | 0.000 | 0.000 | 0.001 | 0.000 | 0.001 | 0.119 | 0.011 | 0.001 | 0.000 | 463 | 6.53 |
| 6.2 | 0.004 | 0.169 | 0.004 | 0.046 | 0.008 | 0.001 | 0.000 | 0.001 | 0.000 | 0.001 | 0.329 | 0.020 | 0.001 | 0.000 | 724 | 9.87 |
| 6.4 | 0.004 | 0.141 | 0.004 | 0.037 | 0.006 | 0.000 | 0.000 | 0.001 | 0.000 | 0.000 | 0.349 | 0.019 | 0.001 | 0.000 | 803 | 11.1 |
| 6.6 | 0.004 | 0.096 | 0.004 | 0.022 | 0.004 | 0.000 | 0.000 | 0.000 | 0.000 | 0.001 | 0.239 | 0.024 | 0.001 | 0.000 | 663 | 10 |
| 6.8 | 0.005 | 0.076 | 0.005 | 0.014 | 0.004 | 0.000 | 0.000 | 0.000 | 0.000 | 0.000 | 0.134 | 0.050 | 0.000 | 0.000 | 457 | 8.78 |
| 7.0 | 0.006 | 0.075 | 0.008 | 0.011 | 0.004 | 0.000 | 0.000 | 0.000 | 0.000 | 0.000 | 0.055 | 0.091 | 0.000 | 0.000 | 297 | 8.19 |
| 7.2 | 0.006 | 0.073 | 0.009 | 0.009 | 0.004 | 0.000 | 0.000 | 0.000 | 0.000 | 0.000 | 0.035 | 0.107 | 0.000 | 0.000 | 193 | 7.05 |
| 7.4 | 0.002 | 0.034 | 0.004 | 0.004 | 0.001 | 0.000 | 0.000 | 0.000 | 0.000 | 0.000 | 0.014 | 0.055 | 0.000 | 0.000 | 111 | 4.62 |
| 7.6 | 0.001 | 0.009 | 0.002 | 0.001 | 0.000 | 0.000 | 0.000 | 0.000 | 0.000 | 0.000 | 0.002 | 0.009 | 0.000 | 0.000 | 62.9 | 2.43 |
| 7.8 | 0.005 | 0.054 | 0.023 | 0.006 | 0.002 | 0.001 | 0.000 | 0.000 | 0.000 | 0.000 | 0.002 | 0.002 | 0.000 | 0.000 | 73.3 | 2.16 |
| 8.0 | 0.017 | 0.184 | 0.079 | 0.022 | 0.005 | 0.002 | 0.000 | 0.001 | 0.000 | 0.000 | 0.008 | 0.010 | 0.001 | 0.001 | 114 | 3.22 |
| 8.2 | 0.016 | 0.198 | 0.086 | 0.024 | 0.005 | 0.002 | 0.000 | 0.001 | 0.000 | 0.000 | 0.008 | 0.022 | 0.001 | 0.001 | 124 | 3.67 |
| 8.4 | 0.007 | 0.098 | 0.042 | 0.011 | 0.002 | 0.001 | 0.000 | 0.000 | 0.000 | 0.000 | 0.003 | 0.019 | 0.000 | 0.000 | 86.4 | 2.72 |
| 8.6 | 0.001 | 0.021 | 0.009 | 0.002 | 0.000 | 0.000 | 0.000 | 0.000 | 0.000 | 0.000 | 0.000 | 0.005 | 0.000 | 0.000 | 38.5 | 1.29 |
| 8.8 | 0.000 | 0.001 | 0.001 | 0.000 | 0.000 | 0.000 | 0.000 | 0.000 | 0.000 | 0.000 | 0.000 | 0.000 | 0.000 | 0.000 | 10.9 | 0.381 |
| 14.0 | 0.000 | 0.000 | 0.000 | 0.000 | 0.000 | 0.000 | 0.000 | 0.002 | 0.000 | 0.000 | 0.000 | 0.000 | 0.000 | 0.000 | 64 | 1.95 |
| 14.2 | 0.002 | 0.001 | 0.000 | 0.000 | 0.000 | 0.000 | 0.000 | 0.051 | 0.000 | 0.000 | 0.000 | 0.000 | 0.000 | 0.000 | 247 | 7.54 |
| 14.4 | 0.013 | 0.004 | 0.001 | 0.002 | 0.001 | 0.000 | 0.000 | 0.304 | 0.000 | 0.000 | 0.000 | 0.000 | 0.000 | 0.002 | 586 | 17.9 |
| 14.6 | 0.022 | 0.006 | 0.002 | 0.002 | 0.001 | 0.000 | 0.000 | 0.640 | 0.000 | 0.000 | 0.000 | 0.000 | 0.000 | 0.005 | 883 | 27.2 |
| 14.8 | 0.014 | 0.005 | 0.001 | 0.001 | 0.001 | 0.000 | 0.000 | 0.545 | 0.000 | 0.000 | 0.000 | 0.000 | 0.000 | 0.007 | 967 | 31.3 |
| 15.0 | 0.005 | 0.002 | 0.000 | 0.000 | 0.000 | 0.000 | 0.000 | 0.171 | 0.000 | 0.000 | 0.000 | 0.000 | 0.000 | 0.070 | 1170 | 42.3 |
| 15.2 | 0.007 | 0.002 | 0.001 | 0.001 | 0.000 | 0.000 | 0.000 | 0.020 | 0.000 | 0.000 | 0.000 | 0.000 | 0.000 | 0.444 | 1880 | 73.1 |
| 15.4 | 0.007 | 0.002 | 0.000 | 0.001 | 0.000 | 0.000 | 0.000 | 0.004 | 0.000 | 0.000 | 0.000 | 0.000 | 0.000 | 0.800 | 2880 | 114 |
| 15.6 | 0.011 | 0.002 | 0.001 | 0.001 | 0.000 | 0.000 | 0.000 | 0.003 | 0.000 | 0.000 | 0.000 | 0.000 | 0.000 | 0.895 | 3870 | 153 |
| 15.8 | 0.018 | 0.003 | 0.001 | 0.002 | 0.000 | 0.000 | 0.000 | 0.004 | 0.000 | 0.000 | 0.000 | 0.000 | 0.000 | 1.554 | 4220 | 167 |
| 16.0 | 0.007 | 0.001 | 0.000 | 0.001 | 0.000 | 0.000 | 0.000 | 0.002 | 0.000 | 0.000 | 0.000 | 0.000 | 0.000 | 0.876 | 3100 | 123 |
| 16.2 | 0.001 | 0.000 | 0.000 | 0.000 | 0.000 | 0.000 | 0.000 | 0.000 | 0.000 | 0.000 | 0.000 | 0.000 | 0.000 | 0.107 | 1360 | 54 |
| 16.4 | 0.000 | 0.000 | 0.000 | 0.000 | 0.000 | 0.000 | 0.000 | 0.000 | 0.000 | 0.000 | 0.000 | 0.000 | 0.000 | 0.003 | 339 | 13.4 |
| 17.8 | 0.006 | 0.000 | 0.000 | 0.000 | 0.000 | 0.000 | 0.000 | 0.000 | 0.000 | 0.000 | 0.000 | 0.000 | 0.000 | 0.000 | 70.2 | 1.5 |
| 18.0 | 0.102 | 0.001 | 0.000 | 0.007 | 0.003 | 0.000 | 0.000 | 0.002 | 0.000 | 0.000 | 0.000 | 0.000 | 0.000 | 0.002 | 229 | 4.92 |
| 18.2 | 0.425 | 0.006 | 0.002 | 0.030 | 0.012 | 0.001 | 0.000 | 0.010 | 0.001 | 0.000 | 0.001 | 0.000 | 0.000 | 0.011 | 450 | 9.73 |
| 18.4 | 0.560 | 0.008 | 0.003 | 0.039 | 0.016 | 0.002 | 0.000 | 0.015 | 0.000 | 0.001 | 0.001 | 0.001 | 0.001 | 0.017 | 578 | 12.6 |
| 18.6 | 0.386 | 0.006 | 0.005 | 0.026 | 0.011 | 0.001 | 0.000 | 0.009 | 0.000 | 0.000 | 0.001 | 0.001 | 0.001 | 0.012 | 578 | 12.6 |
| 18.8 | 0.428 | 0.008 | 0.013 | 0.027 | 0.011 | 0.002 | 0.000 | 0.006 | 0.000 | 0.000 | 0.001 | 0.001 | 0.001 | 0.012 | 563 | 12.2 |
| 19.0 | 0.526 | 0.010 | 0.018 | 0.033 | 0.014 | 0.003 | 0.000 | 0.006 | 0.000 | 0.000 | 0.001 | 0.002 | 0.001 | 0.013 | 507 | 11 |
| 19.2 | 0.253 | 0.005 | 0.009 | 0.016 | 0.006 | 0.001 | 0.000 | 0.003 | 0.000 | 0.000 | 0.000 | 0.002 | 0.001 | 0.005 | 333 | 7.17 |
| 19.4 | 0.034 | 0.001 | 0.001 | 0.002 | 0.001 | 0.000 | 0.000 | 0.000 | 0.000 | 0.000 | 0.000 | 0.000 | 0.000 | 0.000 | 151 | 3.21 |
| 19.6 | 0.010 | 0.000 | 0.001 | 0.000 | 0.000 | 0.000 | 0.000 | 0.000 | 0.000 | 0.000 | 0.000 | 0.000 | 0.000 | 0.000 | 105 | 2.17 |
| 19.8 | 0.126 | 0.002 | 0.011 | 0.006 | 0.003 | 0.001 | 0.000 | 0.000 | 0.000 | 0.000 | 0.000 | 0.000 | 0.000 | 0.000 | 205 | 4.18 |
| 20.0 | 0.394 | 0.007 | 0.034 | 0.019 | 0.010 | 0.004 | 0.000 | 0.001 | 0.000 | 0.000 | 0.000 | 0.000 | 0.000 | 0.001 | 318 | 6.49 |
| 20.2 | 0.309 | 0.006 | 0.027 | 0.015 | 0.008 | 0.003 | 0.000 | 0.001 | 0.000 | 0.000 | 0.000 | 0.000 | 0.000 | 0.001 | 288 | 5.88 |
| 20.4 | 0.062 | 0.001 | 0.005 | 0.003 | 0.002 | 0.001 | 0.000 | 0.000 | 0.000 | 0.000 | 0.000 | 0.000 | 0.000 | 0.000 | 152 | 3.1 |
| 20.6 | 0.003 | 0.000 | 0.000 | 0.000 | 0.000 | 0.000 | 0.000 | 0.000 | 0.000 | 0.000 | 0.000 | 0.000 | 0.000 | 0.000 | 60.4 | 1.24 |
| 20.8 | 0.017 | 0.000 | 0.003 | 0.000 | 0.000 | 0.000 | 0.000 | 0.000 | 0.000 | 0.000 | 0.000 | 0.000 | 0.000 | 0.000 | 69.5 | 1.46 |
| 21.0 | 0.122 | 0.003 | 0.022 | 0.003 | 0.001 | 0.002 | 0.000 | 0.000 | 0.000 | 0.000 | 0.000 | 0.000 | 0.000 | 0.000 | 134 | 2.82 |
| 21.2 | 0.195 | 0.005 | 0.036 | 0.005 | 0.001 | 0.003 | 0.000 | 0.001 | 0.000 | 0.000 | 0.000 | 0.000 | 0.000 | 0.000 | 160 | 3.38 |
| 21.4 | 0.073 | 0.002 | 0.013 | 0.002 | 0.000 | 0.001 | 0.000 | 0.000 | 0.000 | 0.000 | 0.000 | 0.000 | 0.000 | 0.000 | 109 | 2.3 |
| 21.6 | 0.006 | 0.000 | 0.001 | 0.000 | 0.000 | 0.000 | 0.000 | 0.000 | 0.000 | 0.000 | 0.000 | 0.000 | 0.000 | 0.000 | 41.8 | 0.88 |
| 32.8 | 0.000 | 0.000 | 0.000 | 0.000 | 0.000 | 0.000 | 0.003 | 0.000 | 0.000 | 0.000 | 0.000 | 0.000 | 0.000 | 0.000 | 51.4 | 3.22 |
| 33.0 | 0.000 | 0.000 | 0.000 | 0.000 | 0.000 | 0.000 | 0.048 | 0.000 | 0.000 | 0.000 | 0.000 | 0.000 | 0.000 | 0.000 | 165 | 10.4 |
| 33.2 | 0.000 | 0.000 | 0.000 | 0.000 | 0.000 | 0.000 | 0.193 | 0.000 | 0.000 | 0.000 | 0.000 | 0.000 | 0.000 | 0.000 | 317 | 19.9 |
| 33.4 | 0.000 | 0.000 | 0.000 | 0.000 | 0.000 | 0.000 | 0.276 | 0.000 | 0.000 | 0.000 | 0.000 | 0.000 | 0.000 | 0.000 | 360 | 22.6 |
| 33.6 | 0.000 | 0.000 | 0.000 | 0.000 | 0.000 | 0.000 | 0.098 | 0.000 | 0.000 | 0.000 | 0.000 | 0.000 | 0.000 | 0.000 | 235 | 14.8 |
| 33.8 | 0.000 | 0.000 | 0.000 | 0.000 | 0.000 | 0.000 | 0.006 | 0.000 | 0.000 | 0.000 | 0.000 | 0.000 | 0.000 | 0.000 | 87.3 | 5.48 |

The peaks at 1.5 keV are below. A peak's place in LAK is the energy that has the same share of the electrons above it.

| Phase | Binding energy (eV) | In LAK (eV) | Height (b/eV per atom) | Made of |
| --- | --- | --- | --- | --- |
| F1-7 | 1.5 ± <0.1 | 1.5 | 115 | O p 39%, Cd d 22% |
| F1-7 | 4.4 ± <0.1 | 4.4 | 131 | Cd d 30%, O p 20%, O s 12% |
| F1-7 | 6.4 ± <0.1 | 6.4 | 803 | Cd d 94% |
| F1-7 | 8.1 ± 0.1 | 8.2 | 126 | Si s 49%, Cd d 13%, O s 11% |
| F1-7 | 15.8 ± 0.2 | 16.0 | 4220 | Pb d 100% |
| F1-7 | 18.5 ± 0.5 | 19.0 | 587 | O s 85% |
| F1-7 | 20.1 ± 0.5 | 20.6 | 325 | O s 91% |
| F1-7 | 21.2 ± 0.5 | 21.7 | 160 | O s 85%, Si s 13% |
| F1-7 | 33.3 ± 0.3 | 33.6 | 361 | Sr s 100% |

### CdSi6Pb8O21, a competing phase

In r²SCAN, on a 4×4×2 mesh, the highest filled level is at 2.6502 eV. The settings and the last cycles are below, and then, as a sample of VASP's projections, those of the highest filled band at the first k-point. The atoms are 42 O, 12 Si, 2 Cd, 16 Pb, in that order.

```
ENCUT = 500
ISMEAR = 0
SIGMA = 0.03
METAGGA = R2SCAN
LORBIT = 1
RWIGS = 0.85 1.11 1.44 1.45

       N       E                     dE             d eps       ncg     rms          rms(c)
DAV:   6    -0.145402176722E+04   -0.27151E-04   -0.16903E-03 10040   0.113E-01    0.528E-02
DAV:   7    -0.145402179554E+04   -0.28317E-04   -0.91617E-05  5552   0.554E-02
   1 F= -.14540218E+04 E0= -.14540218E+04  d E =-.108289E-21

band   290 # energy    2.55867620 # occ.  2.00000000
ion      s     py     pz     px    dxy    dyz    dz2    dxz  x2-y2  fy3x2   fxyz   fyz2    fz3   fxz2   fzx2    fx3    tot
    1  0.000  0.003  0.002  0.000  0.000  0.000  0.000  0.000  0.000  0.000  0.000  0.000  0.000  0.000  0.000  0.000  0.004
    2  0.000  0.001  0.003  0.003  0.000  0.000  0.000  0.000  0.000  0.000  0.000  0.000  0.000  0.000  0.000  0.000  0.006
    3  0.000  0.001  0.002  0.002  0.000  0.000  0.000  0.000  0.000  0.000  0.000  0.000  0.000  0.000  0.000  0.000  0.004
    4  0.000  0.003  0.008  0.001  0.000  0.000  0.000  0.000  0.000  0.000  0.000  0.000  0.000  0.000  0.000  0.000  0.011
    5  0.000  0.001  0.003  0.003  0.000  0.000  0.000  0.000  0.000  0.000  0.000  0.000  0.000  0.000  0.000  0.000  0.006
    6  0.000  0.010  0.001  0.016  0.000  0.000  0.000  0.000  0.000  0.000  0.000  0.000  0.000  0.000  0.000  0.000  0.027
    7  0.000  0.004  0.001  0.022  0.000  0.000  0.000  0.000  0.000  0.000  0.000  0.000  0.000  0.000  0.000  0.000  0.027
    8  0.000  0.001  0.003  0.002  0.000  0.000  0.000  0.000  0.000  0.000  0.000  0.000  0.000  0.000  0.000  0.000  0.006
    9  0.000  0.001  0.003  0.003  0.000  0.000  0.000  0.000  0.000  0.000  0.000  0.000  0.000  0.000  0.000  0.000  0.006
   10  0.000  0.000  0.008  0.003  0.000  0.000  0.000  0.000  0.000  0.000  0.000  0.000  0.000  0.000  0.000  0.000  0.011
   11  0.000  0.001  0.002  0.002  0.000  0.000  0.000  0.000  0.000  0.000  0.000  0.000  0.000  0.000  0.000  0.000  0.004
   12  0.000  0.026  0.001  0.000  0.000  0.000  0.000  0.000  0.000  0.000  0.000  0.000  0.000  0.000  0.000  0.000  0.027
   13  0.000  0.000  0.008  0.003  0.000  0.000  0.000  0.000  0.000  0.000  0.000  0.000  0.000  0.000  0.000  0.000  0.011
   14  0.000  0.003  0.008  0.001  0.000  0.000  0.000  0.000  0.000  0.000  0.000  0.000  0.000  0.000  0.000  0.000  0.011
   15  0.000  0.001  0.002  0.002  0.000  0.000  0.000  0.000  0.000  0.000  0.000  0.000  0.000  0.000  0.000  0.000  0.004
   16  0.000  0.001  0.003  0.003  0.000  0.000  0.000  0.000  0.000  0.000  0.000  0.000  0.000  0.000  0.000  0.000  0.006
   17  0.000  0.010  0.001  0.016  0.000  0.000  0.000  0.000  0.000  0.000  0.000  0.000  0.000  0.000  0.000  0.000  0.027
   18  0.000  0.004  0.001  0.022  0.000  0.000  0.000  0.000  0.000  0.000  0.000  0.000  0.000  0.000  0.000  0.000  0.027
   19  0.000  0.003  0.002  0.000  0.000  0.000  0.000  0.000  0.000  0.000  0.000  0.000  0.000  0.000  0.000  0.000  0.004
   20  0.000  0.003  0.008  0.001  0.000  0.000  0.000  0.000  0.000  0.000  0.000  0.000  0.000  0.000  0.000  0.000  0.011
   21  0.000  0.000  0.008  0.003  0.000  0.000  0.000  0.000  0.000  0.000  0.000  0.000  0.000  0.000  0.000  0.000  0.011
   22  0.000  0.010  0.001  0.016  0.000  0.000  0.000  0.000  0.000  0.000  0.000  0.000  0.000  0.000  0.000  0.000  0.027
   23  0.000  0.002  0.008  0.001  0.000  0.000  0.000  0.000  0.000  0.000  0.000  0.000  0.000  0.000  0.000  0.000  0.011
   24  0.000  0.002  0.008  0.001  0.000  0.000  0.000  0.000  0.000  0.000  0.000  0.000  0.000  0.000  0.000  0.000  0.011
   25  0.000  0.026  0.001  0.000  0.000  0.000  0.000  0.000  0.000  0.000  0.000  0.000  0.000  0.000  0.000  0.000  0.027
   26  0.000  0.004  0.001  0.022  0.000  0.000  0.000  0.000  0.000  0.000  0.000  0.000  0.000  0.000  0.000  0.000  0.027
   27  0.000  0.003  0.003  0.000  0.000  0.000  0.000  0.000  0.000  0.000  0.000  0.000  0.000  0.000  0.000  0.000  0.006
   28  0.000  0.001  0.003  0.002  0.000  0.000  0.000  0.000  0.000  0.000  0.000  0.000  0.000  0.000  0.000  0.000  0.006
   29  0.000  0.026  0.001  0.000  0.000  0.000  0.000  0.000  0.000  0.000  0.000  0.000  0.000  0.000  0.000  0.000  0.027
   30  0.000  0.001  0.003  0.002  0.000  0.000  0.000  0.000  0.000  0.000  0.000  0.000  0.000  0.000  0.000  0.000  0.006
   31  0.000  0.026  0.001  0.000  0.000  0.000  0.000  0.000  0.000  0.000  0.000  0.000  0.000  0.000  0.000  0.000  0.027
   32  0.000  0.002  0.008  0.001  0.000  0.000  0.000  0.000  0.000  0.000  0.000  0.000  0.000  0.000  0.000  0.000  0.011
   33  0.000  0.001  0.003  0.002  0.000  0.000  0.000  0.000  0.000  0.000  0.000  0.000  0.000  0.000  0.000  0.000  0.006
   34  0.000  0.003  0.008  0.001  0.000  0.000  0.000  0.000  0.000  0.000  0.000  0.000  0.000  0.000  0.000  0.000  0.011
   35  0.000  0.003  0.003  0.000  0.000  0.000  0.000  0.000  0.000  0.000  0.000  0.000  0.000  0.000  0.000  0.000  0.006
   36  0.000  0.010  0.001  0.016  0.000  0.000  0.000  0.000  0.000  0.000  0.000  0.000  0.000  0.000  0.000  0.000  0.027
   37  0.000  0.000  0.008  0.003  0.000  0.000  0.000  0.000  0.000  0.000  0.000  0.000  0.000  0.000  0.000  0.000  0.011
   38  0.000  0.001  0.002  0.002  0.000  0.000  0.000  0.000  0.000  0.000  0.000  0.000  0.000  0.000  0.000  0.000  0.004
   39  0.000  0.003  0.003  0.000  0.000  0.000  0.000  0.000  0.000  0.000  0.000  0.000  0.000  0.000  0.000  0.000  0.006
   40  0.000  0.003  0.003  0.000  0.000  0.000  0.000  0.000  0.000  0.000  0.000  0.000  0.000  0.000  0.000  0.000  0.006
   41  0.000  0.002  0.008  0.001  0.000  0.000  0.000  0.000  0.000  0.000  0.000  0.000  0.000  0.000  0.000  0.000  0.011
   42  0.000  0.004  0.001  0.022  0.000  0.000  0.000  0.000  0.000  0.000  0.000  0.000  0.000  0.000  0.000  0.000  0.027
   43  0.000  0.000  0.000  0.000  0.000  0.000  0.000  0.000  0.000  0.000  0.000  0.000  0.000  0.000  0.000  0.000  0.002
   44  0.000  0.000  0.000  0.000  0.000  0.000  0.000  0.000  0.000  0.000  0.000  0.000  0.000  0.000  0.000  0.000  0.002
   45  0.000  0.000  0.000  0.000  0.000  0.000  0.000  0.000  0.000  0.000  0.000  0.000  0.000  0.000  0.000  0.000  0.002
   46  0.000  0.000  0.000  0.000  0.000  0.000  0.000  0.000  0.000  0.000  0.000  0.000  0.000  0.000  0.000  0.000  0.002
   47  0.000  0.000  0.000  0.000  0.000  0.000  0.000  0.000  0.000  0.000  0.000  0.000  0.000  0.000  0.000  0.000  0.002
   48  0.000  0.000  0.000  0.000  0.000  0.000  0.000  0.000  0.000  0.000  0.000  0.000  0.000  0.000  0.000  0.000  0.002
   49  0.000  0.000  0.000  0.000  0.000  0.000  0.000  0.000  0.000  0.000  0.000  0.000  0.000  0.000  0.000  0.000  0.002
   50  0.000  0.000  0.000  0.000  0.000  0.000  0.000  0.000  0.000  0.000  0.000  0.000  0.000  0.000  0.000  0.000  0.002
   51  0.000  0.000  0.000  0.000  0.000  0.000  0.000  0.000  0.000  0.000  0.000  0.000  0.000  0.000  0.000  0.000  0.002
   52  0.000  0.000  0.000  0.000  0.000  0.000  0.000  0.000  0.000  0.000  0.000  0.000  0.000  0.000  0.000  0.000  0.002
   53  0.000  0.000  0.000  0.000  0.000  0.000  0.000  0.000  0.000  0.000  0.000  0.000  0.000  0.000  0.000  0.000  0.002
   54  0.000  0.000  0.000  0.000  0.000  0.000  0.000  0.000  0.000  0.000  0.000  0.000  0.000  0.000  0.000  0.000  0.002
   55  0.000  0.000  0.000  0.000  0.000  0.000  0.000  0.000  0.000  0.000  0.000  0.000  0.000  0.000  0.000  0.000  0.001
   56  0.000  0.000  0.000  0.000  0.000  0.000  0.000  0.000  0.000  0.000  0.000  0.000  0.000  0.000  0.000  0.000  0.001
   57  0.002  0.000  0.000  0.001  0.000  0.000  0.000  0.000  0.000  0.000  0.000  0.000  0.000  0.000  0.000  0.000  0.004
   58  0.032  0.000  0.001  0.000  0.000  0.000  0.000  0.000  0.000  0.000  0.000  0.000  0.000  0.000  0.000  0.000  0.033
   59  0.002  0.001  0.000  0.001  0.000  0.000  0.000  0.000  0.000  0.000  0.000  0.000  0.000  0.000  0.000  0.000  0.004
   60  0.002  0.001  0.000  0.001  0.000  0.000  0.000  0.000  0.000  0.000  0.000  0.000  0.000  0.000  0.000  0.000  0.004
   61  0.002  0.000  0.000  0.001  0.000  0.000  0.000  0.000  0.000  0.000  0.000  0.000  0.000  0.000  0.000  0.000  0.004
   62  0.032  0.000  0.001  0.000  0.000  0.000  0.000  0.000  0.000  0.000  0.000  0.000  0.000  0.000  0.000  0.000  0.033
   63  0.002  0.001  0.000  0.001  0.000  0.000  0.000  0.000  0.000  0.000  0.000  0.000  0.000  0.000  0.000  0.000  0.004
   64  0.002  0.001  0.000  0.001  0.000  0.000  0.000  0.000  0.000  0.000  0.000  0.000  0.000  0.000  0.000  0.000  0.004
   65  0.002  0.001  0.000  0.000  0.000  0.000  0.000  0.000  0.000  0.000  0.000  0.000  0.000  0.000  0.000  0.000  0.004
   66  0.002  0.000  0.000  0.001  0.000  0.000  0.000  0.000  0.000  0.000  0.000  0.000  0.000  0.000  0.000  0.000  0.004
   67  0.002  0.001  0.000  0.000  0.000  0.000  0.000  0.000  0.000  0.000  0.000  0.000  0.000  0.000  0.000  0.000  0.004
   68  0.032  0.000  0.001  0.000  0.000  0.000  0.000  0.000  0.000  0.000  0.000  0.000  0.000  0.000  0.000  0.000  0.033
   69  0.032  0.000  0.001  0.000  0.000  0.000  0.000  0.000  0.000  0.000  0.000  0.000  0.000  0.000  0.000  0.000  0.033
   70  0.002  0.001  0.000  0.000  0.000  0.000  0.000  0.000  0.000  0.000  0.000  0.000  0.000  0.000  0.000  0.000  0.004
   71  0.002  0.000  0.000  0.001  0.000  0.000  0.000  0.000  0.000  0.000  0.000  0.000  0.000  0.000  0.000  0.000  0.004
   72  0.002  0.001  0.000  0.000  0.000  0.000  0.000  0.000  0.000  0.000  0.000  0.000  0.000  0.000  0.000  0.000  0.004
tot    0.153  0.212  0.155  0.212  0.003  0.002  0.002  0.002  0.003  0.001  0.002  0.000  0.001  0.000  0.002  0.002  0.753
```

In LAK, on a 4×4×2 mesh, the highest filled level is at 2.8298 eV. The settings and the last cycles are below, and then, as a sample of VASP's projections, those of the highest filled band at the first k-point. The atoms are 42 O, 12 Si, 2 Cd, 16 Pb, in that order.

```
ENCUT = 500
ISMEAR = 0
SIGMA = 0.03
METAGGA = LAK
LORBIT = 1
RWIGS = 0.85 1.11 1.44 1.45

       N       E                     dE             d eps       ncg     rms          rms(c)
DAV:   8     0.513539389517E+03    0.95025E-04   -0.41494E-04  9480   0.935E-02    0.220E-02
DAV:   9     0.513539401139E+03    0.11622E-04   -0.11069E-04  5896   0.605E-02
   1 F= 0.51353940E+03 E0= 0.51353940E+03  d E =-.991934E-33

band   290 # energy    2.72871759 # occ.  2.00000000
ion      s     py     pz     px    dxy    dyz    dz2    dxz  x2-y2  fy3x2   fxyz   fyz2    fz3   fxz2   fzx2    fx3    tot
    1  0.000  0.002  0.001  0.000  0.000  0.000  0.000  0.000  0.000  0.000  0.000  0.000  0.000  0.000  0.000  0.000  0.004
    2  0.000  0.001  0.003  0.003  0.000  0.000  0.000  0.000  0.000  0.000  0.000  0.000  0.000  0.000  0.000  0.000  0.006
    3  0.000  0.001  0.001  0.002  0.000  0.000  0.000  0.000  0.000  0.000  0.000  0.000  0.000  0.000  0.000  0.000  0.004
    4  0.000  0.003  0.008  0.001  0.000  0.000  0.000  0.000  0.000  0.000  0.000  0.000  0.000  0.000  0.000  0.000  0.011
    5  0.000  0.001  0.003  0.003  0.000  0.000  0.000  0.000  0.000  0.000  0.000  0.000  0.000  0.000  0.000  0.000  0.006
    6  0.000  0.010  0.000  0.016  0.000  0.000  0.000  0.000  0.000  0.000  0.000  0.000  0.000  0.000  0.000  0.000  0.027
    7  0.000  0.004  0.000  0.022  0.000  0.000  0.000  0.000  0.000  0.000  0.000  0.000  0.000  0.000  0.000  0.000  0.027
    8  0.000  0.001  0.003  0.002  0.000  0.000  0.000  0.000  0.000  0.000  0.000  0.000  0.000  0.000  0.000  0.000  0.006
    9  0.000  0.001  0.003  0.003  0.000  0.000  0.000  0.000  0.000  0.000  0.000  0.000  0.000  0.000  0.000  0.000  0.006
   10  0.000  0.000  0.008  0.003  0.000  0.000  0.000  0.000  0.000  0.000  0.000  0.000  0.000  0.000  0.000  0.000  0.011
   11  0.000  0.001  0.001  0.002  0.000  0.000  0.000  0.000  0.000  0.000  0.000  0.000  0.000  0.000  0.000  0.000  0.004
   12  0.000  0.026  0.000  0.000  0.000  0.000  0.000  0.000  0.000  0.000  0.000  0.000  0.000  0.000  0.000  0.000  0.027
   13  0.000  0.000  0.008  0.003  0.000  0.000  0.000  0.000  0.000  0.000  0.000  0.000  0.000  0.000  0.000  0.000  0.011
   14  0.000  0.003  0.008  0.001  0.000  0.000  0.000  0.000  0.000  0.000  0.000  0.000  0.000  0.000  0.000  0.000  0.011
   15  0.000  0.001  0.001  0.002  0.000  0.000  0.000  0.000  0.000  0.000  0.000  0.000  0.000  0.000  0.000  0.000  0.004
   16  0.000  0.001  0.003  0.003  0.000  0.000  0.000  0.000  0.000  0.000  0.000  0.000  0.000  0.000  0.000  0.000  0.006
   17  0.000  0.010  0.000  0.016  0.000  0.000  0.000  0.000  0.000  0.000  0.000  0.000  0.000  0.000  0.000  0.000  0.027
   18  0.000  0.004  0.000  0.022  0.000  0.000  0.000  0.000  0.000  0.000  0.000  0.000  0.000  0.000  0.000  0.000  0.027
   19  0.000  0.002  0.001  0.000  0.000  0.000  0.000  0.000  0.000  0.000  0.000  0.000  0.000  0.000  0.000  0.000  0.004
   20  0.000  0.003  0.008  0.001  0.000  0.000  0.000  0.000  0.000  0.000  0.000  0.000  0.000  0.000  0.000  0.000  0.011
   21  0.000  0.000  0.008  0.003  0.000  0.000  0.000  0.000  0.000  0.000  0.000  0.000  0.000  0.000  0.000  0.000  0.011
   22  0.000  0.010  0.000  0.016  0.000  0.000  0.000  0.000  0.000  0.000  0.000  0.000  0.000  0.000  0.000  0.000  0.027
   23  0.000  0.002  0.008  0.001  0.000  0.000  0.000  0.000  0.000  0.000  0.000  0.000  0.000  0.000  0.000  0.000  0.011
   24  0.000  0.002  0.008  0.001  0.000  0.000  0.000  0.000  0.000  0.000  0.000  0.000  0.000  0.000  0.000  0.000  0.011
   25  0.000  0.026  0.000  0.000  0.000  0.000  0.000  0.000  0.000  0.000  0.000  0.000  0.000  0.000  0.000  0.000  0.027
   26  0.000  0.004  0.000  0.022  0.000  0.000  0.000  0.000  0.000  0.000  0.000  0.000  0.000  0.000  0.000  0.000  0.027
   27  0.000  0.003  0.003  0.000  0.000  0.000  0.000  0.000  0.000  0.000  0.000  0.000  0.000  0.000  0.000  0.000  0.006
   28  0.000  0.001  0.003  0.002  0.000  0.000  0.000  0.000  0.000  0.000  0.000  0.000  0.000  0.000  0.000  0.000  0.006
   29  0.000  0.026  0.000  0.000  0.000  0.000  0.000  0.000  0.000  0.000  0.000  0.000  0.000  0.000  0.000  0.000  0.027
   30  0.000  0.001  0.003  0.002  0.000  0.000  0.000  0.000  0.000  0.000  0.000  0.000  0.000  0.000  0.000  0.000  0.006
   31  0.000  0.026  0.000  0.000  0.000  0.000  0.000  0.000  0.000  0.000  0.000  0.000  0.000  0.000  0.000  0.000  0.027
   32  0.000  0.002  0.008  0.001  0.000  0.000  0.000  0.000  0.000  0.000  0.000  0.000  0.000  0.000  0.000  0.000  0.011
   33  0.000  0.001  0.003  0.002  0.000  0.000  0.000  0.000  0.000  0.000  0.000  0.000  0.000  0.000  0.000  0.000  0.006
   34  0.000  0.003  0.008  0.001  0.000  0.000  0.000  0.000  0.000  0.000  0.000  0.000  0.000  0.000  0.000  0.000  0.011
   35  0.000  0.003  0.003  0.000  0.000  0.000  0.000  0.000  0.000  0.000  0.000  0.000  0.000  0.000  0.000  0.000  0.006
   36  0.000  0.010  0.000  0.016  0.000  0.000  0.000  0.000  0.000  0.000  0.000  0.000  0.000  0.000  0.000  0.000  0.027
   37  0.000  0.000  0.008  0.003  0.000  0.000  0.000  0.000  0.000  0.000  0.000  0.000  0.000  0.000  0.000  0.000  0.011
   38  0.000  0.001  0.001  0.002  0.000  0.000  0.000  0.000  0.000  0.000  0.000  0.000  0.000  0.000  0.000  0.000  0.004
   39  0.000  0.003  0.003  0.000  0.000  0.000  0.000  0.000  0.000  0.000  0.000  0.000  0.000  0.000  0.000  0.000  0.006
   40  0.000  0.003  0.003  0.000  0.000  0.000  0.000  0.000  0.000  0.000  0.000  0.000  0.000  0.000  0.000  0.000  0.006
   41  0.000  0.002  0.008  0.001  0.000  0.000  0.000  0.000  0.000  0.000  0.000  0.000  0.000  0.000  0.000  0.000  0.011
   42  0.000  0.004  0.000  0.022  0.000  0.000  0.000  0.000  0.000  0.000  0.000  0.000  0.000  0.000  0.000  0.000  0.027
   43  0.000  0.000  0.000  0.000  0.000  0.000  0.000  0.000  0.000  0.000  0.000  0.000  0.000  0.000  0.000  0.000  0.002
   44  0.000  0.000  0.000  0.000  0.000  0.000  0.000  0.000  0.000  0.000  0.000  0.000  0.000  0.000  0.000  0.000  0.002
   45  0.000  0.000  0.000  0.000  0.000  0.000  0.000  0.000  0.000  0.000  0.000  0.000  0.000  0.000  0.000  0.000  0.002
   46  0.000  0.000  0.000  0.000  0.000  0.000  0.000  0.000  0.000  0.000  0.000  0.000  0.000  0.000  0.000  0.000  0.002
   47  0.000  0.000  0.000  0.000  0.000  0.000  0.000  0.000  0.000  0.000  0.000  0.000  0.000  0.000  0.000  0.000  0.002
   48  0.000  0.000  0.000  0.000  0.000  0.000  0.000  0.000  0.000  0.000  0.000  0.000  0.000  0.000  0.000  0.000  0.002
   49  0.000  0.000  0.000  0.000  0.000  0.000  0.000  0.000  0.000  0.000  0.000  0.000  0.000  0.000  0.000  0.000  0.002
   50  0.000  0.000  0.000  0.000  0.000  0.000  0.000  0.000  0.000  0.000  0.000  0.000  0.000  0.000  0.000  0.000  0.002
   51  0.000  0.000  0.000  0.000  0.000  0.000  0.000  0.000  0.000  0.000  0.000  0.000  0.000  0.000  0.000  0.000  0.002
   52  0.000  0.000  0.000  0.000  0.000  0.000  0.000  0.000  0.000  0.000  0.000  0.000  0.000  0.000  0.000  0.000  0.002
   53  0.000  0.000  0.000  0.000  0.000  0.000  0.000  0.000  0.000  0.000  0.000  0.000  0.000  0.000  0.000  0.000  0.002
   54  0.000  0.000  0.000  0.000  0.000  0.000  0.000  0.000  0.000  0.000  0.000  0.000  0.000  0.000  0.000  0.000  0.002
   55  0.000  0.000  0.000  0.000  0.000  0.000  0.000  0.000  0.000  0.000  0.000  0.000  0.000  0.000  0.000  0.000  0.001
   56  0.000  0.000  0.000  0.000  0.000  0.000  0.000  0.000  0.000  0.000  0.000  0.000  0.000  0.000  0.000  0.000  0.001
   57  0.002  0.000  0.000  0.001  0.000  0.000  0.000  0.000  0.000  0.000  0.000  0.000  0.000  0.000  0.000  0.000  0.004
   58  0.031  0.000  0.001  0.000  0.000  0.000  0.000  0.000  0.000  0.000  0.000  0.000  0.000  0.000  0.000  0.000  0.033
   59  0.002  0.001  0.000  0.001  0.000  0.000  0.000  0.000  0.000  0.000  0.000  0.000  0.000  0.000  0.000  0.000  0.004
   60  0.002  0.001  0.000  0.001  0.000  0.000  0.000  0.000  0.000  0.000  0.000  0.000  0.000  0.000  0.000  0.000  0.004
   61  0.002  0.000  0.000  0.001  0.000  0.000  0.000  0.000  0.000  0.000  0.000  0.000  0.000  0.000  0.000  0.000  0.004
   62  0.031  0.000  0.001  0.000  0.000  0.000  0.000  0.000  0.000  0.000  0.000  0.000  0.000  0.000  0.000  0.000  0.033
   63  0.002  0.001  0.000  0.001  0.000  0.000  0.000  0.000  0.000  0.000  0.000  0.000  0.000  0.000  0.000  0.000  0.004
   64  0.002  0.001  0.000  0.001  0.000  0.000  0.000  0.000  0.000  0.000  0.000  0.000  0.000  0.000  0.000  0.000  0.004
   65  0.002  0.001  0.000  0.000  0.000  0.000  0.000  0.000  0.000  0.000  0.000  0.000  0.000  0.000  0.000  0.000  0.004
   66  0.002  0.000  0.000  0.001  0.000  0.000  0.000  0.000  0.000  0.000  0.000  0.000  0.000  0.000  0.000  0.000  0.004
   67  0.002  0.001  0.000  0.000  0.000  0.000  0.000  0.000  0.000  0.000  0.000  0.000  0.000  0.000  0.000  0.000  0.004
   68  0.031  0.000  0.001  0.000  0.000  0.000  0.000  0.000  0.000  0.000  0.000  0.000  0.000  0.000  0.000  0.000  0.033
   69  0.031  0.000  0.001  0.000  0.000  0.000  0.000  0.000  0.000  0.000  0.000  0.000  0.000  0.000  0.000  0.000  0.033
   70  0.002  0.001  0.000  0.000  0.000  0.000  0.000  0.000  0.000  0.000  0.000  0.000  0.000  0.000  0.000  0.000  0.004
   71  0.002  0.000  0.000  0.001  0.000  0.000  0.000  0.000  0.000  0.000  0.000  0.000  0.000  0.000  0.000  0.000  0.004
   72  0.002  0.001  0.000  0.000  0.000  0.000  0.000  0.000  0.000  0.000  0.000  0.000  0.000  0.000  0.000  0.000  0.004
tot    0.152  0.213  0.152  0.213  0.003  0.002  0.002  0.002  0.003  0.001  0.002  0.000  0.001  0.000  0.002  0.002  0.749
```

The filled states of r²SCAN, per eV and atom, summed from VASP's projections with a Gaussian of standard deviation 0.15 eV, and the two spectra in barns per eV and atom, are below. Rows with next to no filled states are left out.

| Binding energy (eV) | O s | O p | Si s | Si p | Si d | Si f | Cd s | Cd d | Pb s | Pb p | Pb d | At 1.5 keV | At 6 keV |
| --- | --- | --- | --- | --- | --- | --- | --- | --- | --- | --- | --- | --- | --- |
| -0.4 | 0.000 | 0.001 | 0.000 | 0.000 | 0.000 | 0.000 | 0.000 | 0.000 | 0.000 | 0.000 | 0.000 | 4.35 | 0.246 |
| -0.2 | 0.000 | 0.017 | 0.000 | 0.000 | 0.000 | 0.000 | 0.000 | 0.000 | 0.005 | 0.001 | 0.000 | 15.8 | 0.875 |
| 0.0 | 0.000 | 0.081 | 0.000 | 0.001 | 0.002 | 0.001 | 0.000 | 0.001 | 0.025 | 0.004 | 0.000 | 37.2 | 1.98 |
| 0.2 | 0.001 | 0.139 | 0.000 | 0.001 | 0.003 | 0.001 | 0.000 | 0.004 | 0.040 | 0.006 | 0.000 | 64 | 3.23 |
| 0.4 | 0.002 | 0.198 | 0.000 | 0.001 | 0.005 | 0.002 | 0.000 | 0.007 | 0.048 | 0.010 | 0.001 | 91.9 | 4.38 |
| 0.6 | 0.002 | 0.288 | 0.000 | 0.002 | 0.007 | 0.003 | 0.000 | 0.011 | 0.061 | 0.015 | 0.001 | 115 | 5.18 |
| 0.8 | 0.003 | 0.331 | 0.000 | 0.002 | 0.008 | 0.003 | 0.000 | 0.011 | 0.055 | 0.015 | 0.002 | 126 | 5.26 |
| 1.0 | 0.003 | 0.410 | 0.001 | 0.003 | 0.008 | 0.004 | 0.000 | 0.012 | 0.039 | 0.013 | 0.004 | 126 | 4.78 |
| 1.2 | 0.002 | 0.465 | 0.000 | 0.003 | 0.009 | 0.005 | 0.001 | 0.007 | 0.025 | 0.013 | 0.005 | 124 | 4.36 |
| 1.4 | 0.002 | 0.585 | 0.000 | 0.004 | 0.014 | 0.006 | 0.001 | 0.004 | 0.023 | 0.017 | 0.007 | 129 | 4.35 |
| 1.6 | 0.003 | 0.647 | 0.001 | 0.006 | 0.021 | 0.006 | 0.001 | 0.005 | 0.024 | 0.021 | 0.008 | 132 | 4.37 |
| 1.8 | 0.003 | 0.561 | 0.001 | 0.007 | 0.023 | 0.005 | 0.001 | 0.005 | 0.017 | 0.019 | 0.007 | 126 | 4.07 |
| 2.0 | 0.004 | 0.484 | 0.001 | 0.009 | 0.023 | 0.004 | 0.001 | 0.006 | 0.013 | 0.017 | 0.006 | 118 | 3.68 |
| 2.2 | 0.004 | 0.407 | 0.001 | 0.010 | 0.021 | 0.002 | 0.001 | 0.008 | 0.012 | 0.017 | 0.005 | 115 | 3.55 |
| 2.4 | 0.005 | 0.401 | 0.001 | 0.013 | 0.020 | 0.002 | 0.001 | 0.010 | 0.014 | 0.019 | 0.005 | 119 | 3.73 |
| 2.6 | 0.006 | 0.421 | 0.002 | 0.017 | 0.022 | 0.002 | 0.001 | 0.009 | 0.016 | 0.022 | 0.006 | 124 | 3.99 |
| 2.8 | 0.007 | 0.422 | 0.002 | 0.019 | 0.022 | 0.002 | 0.001 | 0.008 | 0.016 | 0.025 | 0.005 | 122 | 4.03 |
| 3.0 | 0.007 | 0.372 | 0.002 | 0.021 | 0.019 | 0.001 | 0.002 | 0.006 | 0.013 | 0.023 | 0.005 | 112 | 3.77 |
| 3.2 | 0.007 | 0.300 | 0.002 | 0.021 | 0.015 | 0.001 | 0.001 | 0.004 | 0.012 | 0.020 | 0.004 | 98.7 | 3.39 |
| 3.4 | 0.006 | 0.258 | 0.002 | 0.023 | 0.012 | 0.001 | 0.001 | 0.004 | 0.012 | 0.018 | 0.003 | 87.3 | 3.04 |
| 3.6 | 0.006 | 0.210 | 0.002 | 0.023 | 0.009 | 0.000 | 0.001 | 0.004 | 0.012 | 0.015 | 0.003 | 81.1 | 2.78 |
| 3.8 | 0.007 | 0.188 | 0.002 | 0.024 | 0.007 | 0.000 | 0.001 | 0.005 | 0.010 | 0.013 | 0.003 | 84.1 | 2.73 |
| 4.0 | 0.009 | 0.198 | 0.004 | 0.028 | 0.007 | 0.000 | 0.002 | 0.009 | 0.010 | 0.013 | 0.003 | 99.1 | 2.99 |
| 4.2 | 0.012 | 0.221 | 0.005 | 0.033 | 0.006 | 0.000 | 0.003 | 0.013 | 0.012 | 0.014 | 0.004 | 125 | 3.5 |
| 4.4 | 0.015 | 0.273 | 0.007 | 0.045 | 0.006 | 0.000 | 0.002 | 0.022 | 0.013 | 0.015 | 0.005 | 153 | 4.06 |
| 4.6 | 0.018 | 0.317 | 0.008 | 0.056 | 0.005 | 0.000 | 0.002 | 0.027 | 0.014 | 0.017 | 0.006 | 167 | 4.3 |
| 4.8 | 0.015 | 0.269 | 0.010 | 0.049 | 0.004 | 0.000 | 0.002 | 0.021 | 0.012 | 0.014 | 0.005 | 153 | 3.98 |
| 5.0 | 0.012 | 0.202 | 0.011 | 0.036 | 0.004 | 0.000 | 0.004 | 0.013 | 0.011 | 0.010 | 0.003 | 126 | 3.41 |
| 5.2 | 0.011 | 0.128 | 0.014 | 0.019 | 0.003 | 0.000 | 0.004 | 0.009 | 0.012 | 0.006 | 0.002 | 108 | 3.01 |
| 5.4 | 0.013 | 0.098 | 0.019 | 0.010 | 0.002 | 0.000 | 0.003 | 0.013 | 0.014 | 0.004 | 0.001 | 115 | 3 |
| 5.6 | 0.012 | 0.086 | 0.022 | 0.007 | 0.001 | 0.000 | 0.002 | 0.028 | 0.011 | 0.004 | 0.002 | 154 | 3.46 |
| 5.8 | 0.007 | 0.051 | 0.013 | 0.003 | 0.001 | 0.000 | 0.002 | 0.057 | 0.016 | 0.003 | 0.001 | 242 | 4.67 |
| 6.0 | 0.004 | 0.038 | 0.005 | 0.004 | 0.001 | 0.000 | 0.001 | 0.116 | 0.033 | 0.001 | 0.000 | 396 | 6.89 |
| 6.2 | 0.005 | 0.066 | 0.006 | 0.011 | 0.003 | 0.000 | 0.000 | 0.227 | 0.043 | 0.002 | 0.000 | 567 | 9.32 |
| 6.4 | 0.006 | 0.085 | 0.008 | 0.014 | 0.004 | 0.000 | 0.000 | 0.265 | 0.042 | 0.002 | 0.001 | 628 | 10.2 |
| 6.6 | 0.005 | 0.079 | 0.009 | 0.013 | 0.003 | 0.000 | 0.000 | 0.192 | 0.036 | 0.001 | 0.001 | 527 | 9.37 |
| 6.8 | 0.004 | 0.065 | 0.010 | 0.008 | 0.002 | 0.000 | 0.000 | 0.088 | 0.053 | 0.001 | 0.001 | 373 | 8.99 |
| 7.0 | 0.005 | 0.086 | 0.011 | 0.010 | 0.003 | 0.000 | 0.000 | 0.035 | 0.122 | 0.001 | 0.001 | 283 | 10.6 |
| 7.2 | 0.007 | 0.126 | 0.015 | 0.015 | 0.005 | 0.000 | 0.000 | 0.028 | 0.198 | 0.002 | 0.001 | 259 | 12.3 |
| 7.4 | 0.008 | 0.124 | 0.024 | 0.014 | 0.004 | 0.001 | 0.000 | 0.028 | 0.157 | 0.002 | 0.001 | 228 | 11.2 |
| 7.6 | 0.007 | 0.087 | 0.024 | 0.009 | 0.002 | 0.001 | 0.000 | 0.014 | 0.078 | 0.002 | 0.001 | 167 | 7.98 |
| 7.8 | 0.004 | 0.060 | 0.022 | 0.005 | 0.001 | 0.001 | 0.000 | 0.004 | 0.042 | 0.001 | 0.001 | 118 | 5.57 |
| 8.0 | 0.005 | 0.085 | 0.035 | 0.006 | 0.001 | 0.001 | 0.000 | 0.004 | 0.057 | 0.001 | 0.001 | 97.6 | 4.66 |
| 8.2 | 0.004 | 0.073 | 0.030 | 0.005 | 0.001 | 0.001 | 0.000 | 0.003 | 0.049 | 0.001 | 0.001 | 74.7 | 3.6 |
| 8.4 | 0.001 | 0.017 | 0.007 | 0.001 | 0.000 | 0.000 | 0.000 | 0.001 | 0.012 | 0.000 | 0.000 | 38.7 | 1.88 |
| 8.6 | 0.000 | 0.001 | 0.000 | 0.000 | 0.000 | 0.000 | 0.000 | 0.000 | 0.001 | 0.000 | 0.000 | 12 | 0.582 |
| 14.8 | 0.000 | 0.000 | 0.000 | 0.000 | 0.000 | 0.000 | 0.000 | 0.000 | 0.000 | 0.000 | 0.002 | 377 | 14.9 |
| 15.0 | 0.003 | 0.000 | 0.000 | 0.000 | 0.000 | 0.000 | 0.000 | 0.000 | 0.000 | 0.000 | 0.086 | 1840 | 72.8 |
| 15.2 | 0.033 | 0.005 | 0.001 | 0.003 | 0.001 | 0.000 | 0.000 | 0.000 | 0.000 | 0.000 | 0.979 | 5400 | 214 |
| 15.4 | 0.068 | 0.011 | 0.004 | 0.006 | 0.002 | 0.000 | 0.000 | 0.000 | 0.000 | 0.000 | 3.031 | 9860 | 391 |
| 15.6 | 0.039 | 0.009 | 0.003 | 0.003 | 0.001 | 0.000 | 0.000 | 0.000 | 0.000 | 0.000 | 4.131 | 11300 | 447 |
| 15.8 | 0.008 | 0.002 | 0.001 | 0.000 | 0.000 | 0.000 | 0.000 | 0.000 | 0.000 | 0.000 | 2.060 | 7910 | 314 |
| 16.0 | 0.001 | 0.000 | 0.000 | 0.000 | 0.000 | 0.000 | 0.000 | 0.000 | 0.000 | 0.000 | 0.238 | 3300 | 131 |
| 16.2 | 0.000 | 0.000 | 0.000 | 0.000 | 0.000 | 0.000 | 0.000 | 0.000 | 0.000 | 0.000 | 0.005 | 791 | 31.4 |
| 17.8 | 0.002 | 0.000 | 0.000 | 0.000 | 0.000 | 0.000 | 0.000 | 0.000 | 0.000 | 0.000 | 0.000 | 67.7 | 1.59 |
| 18.0 | 0.068 | 0.001 | 0.000 | 0.004 | 0.002 | 0.000 | 0.000 | 0.000 | 0.000 | 0.000 | 0.005 | 264 | 6.23 |
| 18.2 | 0.449 | 0.005 | 0.001 | 0.029 | 0.012 | 0.001 | 0.000 | 0.001 | 0.002 | 0.002 | 0.031 | 618 | 14.6 |
| 18.4 | 0.836 | 0.009 | 0.001 | 0.054 | 0.021 | 0.002 | 0.000 | 0.001 | 0.005 | 0.004 | 0.060 | 911 | 21.6 |
| 18.6 | 0.752 | 0.008 | 0.002 | 0.047 | 0.019 | 0.002 | 0.001 | 0.001 | 0.006 | 0.004 | 0.054 | 907 | 21.5 |
| 18.8 | 0.468 | 0.005 | 0.004 | 0.029 | 0.013 | 0.002 | 0.001 | 0.000 | 0.004 | 0.002 | 0.026 | 667 | 15.6 |
| 19.0 | 0.238 | 0.003 | 0.005 | 0.014 | 0.007 | 0.001 | 0.001 | 0.000 | 0.002 | 0.001 | 0.008 | 425 | 9.78 |
| 19.2 | 0.180 | 0.004 | 0.021 | 0.004 | 0.002 | 0.002 | 0.000 | 0.000 | 0.001 | 0.001 | 0.008 | 314 | 7.2 |
| 19.4 | 0.267 | 0.007 | 0.037 | 0.003 | 0.002 | 0.003 | 0.000 | 0.000 | 0.002 | 0.001 | 0.011 | 261 | 6.03 |
| 19.6 | 0.094 | 0.002 | 0.013 | 0.001 | 0.001 | 0.001 | 0.000 | 0.000 | 0.001 | 0.000 | 0.003 | 162 | 3.75 |
| 19.8 | 0.007 | 0.000 | 0.001 | 0.000 | 0.000 | 0.000 | 0.000 | 0.000 | 0.000 | 0.000 | 0.000 | 68.9 | 1.58 |
| 20.0 | 0.005 | 0.000 | 0.001 | 0.000 | 0.000 | 0.000 | 0.000 | 0.000 | 0.000 | 0.000 | 0.000 | 62.3 | 1.35 |
| 20.2 | 0.084 | 0.002 | 0.014 | 0.002 | 0.001 | 0.001 | 0.000 | 0.000 | 0.000 | 0.000 | 0.001 | 140 | 3 |
| 20.4 | 0.268 | 0.007 | 0.044 | 0.006 | 0.002 | 0.004 | 0.000 | 0.000 | 0.001 | 0.000 | 0.002 | 210 | 4.49 |
| 20.6 | 0.153 | 0.004 | 0.025 | 0.003 | 0.001 | 0.002 | 0.000 | 0.000 | 0.001 | 0.000 | 0.001 | 172 | 3.68 |
| 20.8 | 0.016 | 0.000 | 0.003 | 0.000 | 0.000 | 0.000 | 0.000 | 0.000 | 0.000 | 0.000 | 0.000 | 76.7 | 1.64 |

The peaks at 1.5 keV are below. A peak's place in LAK is the energy that has the same share of the electrons above it.

| Phase | Binding energy (eV) | In LAK (eV) | Height (b/eV per atom) | Made of |
| --- | --- | --- | --- | --- |
| CdSi6Pb8O21 | 1.6 ± <0.1 | 1.6 | 132 | O p 36%, Pb d 22%, Pb s 14%, Pb p 12% |
| CdSi6Pb8O21 | 4.6 ± <0.1 | 4.6 | 167 | Cd d 35%, O p 14%, Pb d 12%, O s 10% |
| CdSi6Pb8O21 | 6.4 ± <0.1 | 6.4 | 628 | Cd d 90% |
| CdSi6Pb8O21 | 15.6 ± 0.2 | 15.8 | 11300 | Pb d 100% |
| CdSi6Pb8O21 | 18.5 ± 0.5 | 19.0 | 950 | O s 78%, Pb d 19% |
| CdSi6Pb8O21 | 20.4 ± 0.5 | 20.9 | 210 | O s 85%, Si s 12% |

### SrSiO3, a competing phase

In r²SCAN, on a 5×5×3 mesh, the highest filled level is at 2.0116 eV. The settings and the last cycles are below, and then, as a sample of VASP's projections, those of the highest filled band at the first k-point. The atoms are 18 O, 6 Si, 6 Sr, in that order.

```
ENCUT = 500
ISMEAR = 0
SIGMA = 0.03
METAGGA = R2SCAN
LORBIT = 1
RWIGS = 0.85 1.11 1.45

       N       E                     dE             d eps       ncg     rms          rms(c)
DAV:   6    -0.378011886227E+03   -0.78985E-04   -0.28298E-04  7968   0.805E-02    0.575E-02
DAV:   7    -0.378011907679E+03   -0.21452E-04   -0.16132E-05  4336   0.272E-02
   1 F= -.37801191E+03 E0= -.37801191E+03  d E =-.488081E-23

band    96 # energy    1.95926351 # occ.  2.00000000
ion      s     py     pz     px    dxy    dyz    dz2    dxz  x2-y2  fy3x2   fxyz   fyz2    fz3   fxz2   fzx2    fx3    tot
    1  0.000  0.024  0.004  0.014  0.000  0.000  0.000  0.000  0.000  0.000  0.000  0.000  0.000  0.000  0.000  0.000  0.042
    2  0.000  0.024  0.004  0.014  0.000  0.000  0.000  0.000  0.000  0.000  0.000  0.000  0.000  0.000  0.000  0.000  0.042
    3  0.000  0.024  0.004  0.014  0.000  0.000  0.000  0.000  0.000  0.000  0.000  0.000  0.000  0.000  0.000  0.000  0.042
    4  0.000  0.024  0.004  0.014  0.000  0.000  0.000  0.000  0.000  0.000  0.000  0.000  0.000  0.000  0.000  0.000  0.042
    5  0.000  0.031  0.004  0.002  0.000  0.000  0.000  0.000  0.000  0.000  0.000  0.000  0.000  0.000  0.000  0.000  0.037
    6  0.000  0.031  0.004  0.002  0.000  0.000  0.000  0.000  0.000  0.000  0.000  0.000  0.000  0.000  0.000  0.000  0.037
    7  0.000  0.031  0.004  0.002  0.000  0.000  0.000  0.000  0.000  0.000  0.000  0.000  0.000  0.000  0.000  0.000  0.037
    8  0.000  0.031  0.004  0.002  0.000  0.000  0.000  0.000  0.000  0.000  0.000  0.000  0.000  0.000  0.000  0.000  0.037
    9  0.000  0.000  0.033  0.000  0.000  0.000  0.000  0.000  0.000  0.000  0.000  0.000  0.000  0.000  0.000  0.000  0.033
   10  0.000  0.000  0.033  0.000  0.000  0.000  0.000  0.000  0.000  0.000  0.000  0.000  0.000  0.000  0.000  0.000  0.033
   11  0.000  0.000  0.033  0.000  0.000  0.000  0.000  0.000  0.000  0.000  0.000  0.000  0.000  0.000  0.000  0.000  0.033
   12  0.000  0.000  0.033  0.000  0.000  0.000  0.000  0.000  0.000  0.000  0.000  0.000  0.000  0.000  0.000  0.000  0.033
   13  0.000  0.000  0.000  0.061  0.000  0.000  0.000  0.000  0.000  0.000  0.000  0.000  0.000  0.000  0.000  0.000  0.062
   14  0.000  0.000  0.000  0.061  0.000  0.000  0.000  0.000  0.000  0.000  0.000  0.000  0.000  0.000  0.000  0.000  0.062
   15  0.000  0.000  0.000  0.061  0.000  0.000  0.000  0.000  0.000  0.000  0.000  0.000  0.000  0.000  0.000  0.000  0.062
   16  0.000  0.000  0.000  0.061  0.000  0.000  0.000  0.000  0.000  0.000  0.000  0.000  0.000  0.000  0.000  0.000  0.062
   17  0.000  0.000  0.000  0.000  0.000  0.000  0.000  0.000  0.000  0.000  0.000  0.000  0.000  0.000  0.000  0.000  0.000
   18  0.000  0.000  0.000  0.000  0.000  0.000  0.000  0.000  0.000  0.000  0.000  0.000  0.000  0.000  0.000  0.000  0.000
   19  0.000  0.000  0.000  0.000  0.000  0.000  0.000  0.000  0.000  0.000  0.000  0.000  0.001  0.000  0.000  0.000  0.002
   20  0.000  0.000  0.000  0.000  0.000  0.000  0.000  0.000  0.000  0.000  0.000  0.000  0.001  0.000  0.000  0.000  0.002
   21  0.000  0.000  0.000  0.000  0.000  0.000  0.000  0.000  0.000  0.000  0.000  0.000  0.001  0.000  0.000  0.000  0.002
   22  0.000  0.000  0.000  0.000  0.000  0.000  0.000  0.000  0.000  0.000  0.000  0.000  0.001  0.000  0.000  0.000  0.002
   23  0.000  0.000  0.000  0.000  0.000  0.000  0.000  0.001  0.000  0.000  0.002  0.000  0.000  0.000  0.000  0.000  0.004
   24  0.000  0.000  0.000  0.000  0.000  0.000  0.000  0.001  0.000  0.000  0.002  0.000  0.000  0.000  0.000  0.000  0.004
   25  0.000  0.000  0.000  0.000  0.000  0.000  0.000  0.000  0.000  0.000  0.000  0.000  0.000  0.000  0.000  0.000  0.002
   26  0.000  0.000  0.000  0.000  0.000  0.000  0.000  0.000  0.000  0.000  0.000  0.000  0.000  0.000  0.000  0.000  0.002
   27  0.000  0.000  0.000  0.000  0.000  0.000  0.000  0.000  0.000  0.000  0.000  0.000  0.000  0.000  0.000  0.000  0.002
   28  0.000  0.000  0.000  0.000  0.000  0.000  0.000  0.000  0.000  0.000  0.000  0.000  0.000  0.000  0.000  0.000  0.002
   29  0.000  0.000  0.001  0.000  0.000  0.000  0.000  0.000  0.000  0.000  0.000  0.000  0.001  0.000  0.000  0.000  0.003
   30  0.000  0.000  0.001  0.000  0.000  0.000  0.000  0.000  0.000  0.000  0.000  0.000  0.001  0.000  0.000  0.000  0.003
tot    0.002  0.224  0.164  0.308  0.001  0.001  0.002  0.003  0.000  0.001  0.006  0.000  0.006  0.000  0.001  0.000  0.721
```

In LAK, on a 5×5×3 mesh, the highest filled level is at 2.0853 eV. The settings and the last cycles are below, and then, as a sample of VASP's projections, those of the highest filled band at the first k-point. The atoms are 18 O, 6 Si, 6 Sr, in that order.

```
ENCUT = 500
ISMEAR = 0
SIGMA = 0.03
METAGGA = LAK
LORBIT = 1
RWIGS = 0.85 1.11 1.45

       N       E                     dE             d eps       ncg     rms          rms(c)
DAV:  27    -0.119140902772E+03    0.12994E-03   -0.12784E-04  6632   0.658E-02    0.105E-01
DAV:  28    -0.119140885986E+03    0.16786E-04   -0.23386E-04  7968   0.773E-02
   1 F= -.11914089E+03 E0= -.11914089E+03  d E =-.342262E-28

band    96 # energy    2.03468327 # occ.  2.00000000
ion      s     py     pz     px    dxy    dyz    dz2    dxz  x2-y2  fy3x2   fxyz   fyz2    fz3   fxz2   fzx2    fx3    tot
    1  0.000  0.023  0.004  0.014  0.000  0.000  0.000  0.000  0.000  0.000  0.000  0.000  0.000  0.000  0.000  0.000  0.041
    2  0.000  0.023  0.004  0.014  0.000  0.000  0.000  0.000  0.000  0.000  0.000  0.000  0.000  0.000  0.000  0.000  0.041
    3  0.000  0.023  0.004  0.014  0.000  0.000  0.000  0.000  0.000  0.000  0.000  0.000  0.000  0.000  0.000  0.000  0.041
    4  0.000  0.023  0.004  0.014  0.000  0.000  0.000  0.000  0.000  0.000  0.000  0.000  0.000  0.000  0.000  0.000  0.041
    5  0.000  0.032  0.004  0.001  0.000  0.000  0.000  0.000  0.000  0.000  0.000  0.000  0.000  0.000  0.000  0.000  0.037
    6  0.000  0.032  0.004  0.001  0.000  0.000  0.000  0.000  0.000  0.000  0.000  0.000  0.000  0.000  0.000  0.000  0.037
    7  0.000  0.032  0.004  0.001  0.000  0.000  0.000  0.000  0.000  0.000  0.000  0.000  0.000  0.000  0.000  0.000  0.037
    8  0.000  0.032  0.004  0.001  0.000  0.000  0.000  0.000  0.000  0.000  0.000  0.000  0.000  0.000  0.000  0.000  0.037
    9  0.000  0.000  0.032  0.000  0.000  0.000  0.000  0.000  0.000  0.000  0.000  0.000  0.000  0.000  0.000  0.000  0.032
   10  0.000  0.000  0.032  0.000  0.000  0.000  0.000  0.000  0.000  0.000  0.000  0.000  0.000  0.000  0.000  0.000  0.032
   11  0.000  0.000  0.032  0.000  0.000  0.000  0.000  0.000  0.000  0.000  0.000  0.000  0.000  0.000  0.000  0.000  0.032
   12  0.000  0.000  0.032  0.000  0.000  0.000  0.000  0.000  0.000  0.000  0.000  0.000  0.000  0.000  0.000  0.000  0.032
   13  0.000  0.000  0.000  0.063  0.000  0.000  0.000  0.000  0.000  0.000  0.000  0.000  0.000  0.000  0.000  0.000  0.063
   14  0.000  0.000  0.000  0.063  0.000  0.000  0.000  0.000  0.000  0.000  0.000  0.000  0.000  0.000  0.000  0.000  0.063
   15  0.000  0.000  0.000  0.063  0.000  0.000  0.000  0.000  0.000  0.000  0.000  0.000  0.000  0.000  0.000  0.000  0.063
   16  0.000  0.000  0.000  0.063  0.000  0.000  0.000  0.000  0.000  0.000  0.000  0.000  0.000  0.000  0.000  0.000  0.063
   17  0.000  0.000  0.000  0.000  0.000  0.000  0.000  0.000  0.000  0.000  0.000  0.000  0.000  0.000  0.000  0.000  0.000
   18  0.000  0.000  0.000  0.000  0.000  0.000  0.000  0.000  0.000  0.000  0.000  0.000  0.000  0.000  0.000  0.000  0.000
   19  0.000  0.000  0.000  0.000  0.000  0.000  0.000  0.000  0.000  0.000  0.000  0.000  0.001  0.000  0.000  0.000  0.002
   20  0.000  0.000  0.000  0.000  0.000  0.000  0.000  0.000  0.000  0.000  0.000  0.000  0.001  0.000  0.000  0.000  0.002
   21  0.000  0.000  0.000  0.000  0.000  0.000  0.000  0.000  0.000  0.000  0.000  0.000  0.001  0.000  0.000  0.000  0.002
   22  0.000  0.000  0.000  0.000  0.000  0.000  0.000  0.000  0.000  0.000  0.000  0.000  0.001  0.000  0.000  0.000  0.002
   23  0.000  0.000  0.000  0.000  0.000  0.000  0.000  0.001  0.000  0.000  0.002  0.000  0.000  0.000  0.000  0.000  0.004
   24  0.000  0.000  0.000  0.000  0.000  0.000  0.000  0.001  0.000  0.000  0.002  0.000  0.000  0.000  0.000  0.000  0.004
   25  0.000  0.000  0.000  0.000  0.000  0.000  0.000  0.000  0.000  0.000  0.000  0.000  0.000  0.000  0.000  0.000  0.002
   26  0.000  0.000  0.000  0.000  0.000  0.000  0.000  0.000  0.000  0.000  0.000  0.000  0.000  0.000  0.000  0.000  0.002
   27  0.000  0.000  0.000  0.000  0.000  0.000  0.000  0.000  0.000  0.000  0.000  0.000  0.000  0.000  0.000  0.000  0.002
   28  0.000  0.000  0.000  0.000  0.000  0.000  0.000  0.000  0.000  0.000  0.000  0.000  0.000  0.000  0.000  0.000  0.002
   29  0.000  0.000  0.001  0.000  0.000  0.000  0.000  0.000  0.000  0.000  0.000  0.000  0.001  0.000  0.000  0.000  0.003
   30  0.000  0.000  0.001  0.000  0.000  0.000  0.000  0.000  0.000  0.000  0.000  0.000  0.001  0.000  0.000  0.000  0.003
tot    0.001  0.222  0.162  0.311  0.001  0.001  0.002  0.003  0.000  0.001  0.006  0.000  0.006  0.000  0.001  0.000  0.720
```

The filled states of r²SCAN, per eV and atom, summed from VASP's projections with a Gaussian of standard deviation 0.15 eV, and the two spectra in barns per eV and atom, are below. Rows with next to no filled states are left out.

| Binding energy (eV) | O s | O p | Si s | Si p | Si d | Si f | Sr s | Sr p | Sr d | At 1.5 keV | At 6 keV |
| --- | --- | --- | --- | --- | --- | --- | --- | --- | --- | --- | --- |
| -0.4 | 0.000 | 0.002 | 0.000 | 0.000 | 0.000 | 0.000 | 0.000 | 0.000 | 0.000 | 3.54 | 0.0356 |
| -0.2 | 0.000 | 0.050 | 0.000 | 0.000 | 0.000 | 0.001 | 0.000 | 0.000 | 0.000 | 13.5 | 0.137 |
| 0.0 | 0.000 | 0.300 | 0.000 | 0.001 | 0.002 | 0.005 | 0.001 | 0.002 | 0.003 | 31.8 | 0.326 |
| 0.2 | 0.001 | 0.543 | 0.000 | 0.002 | 0.004 | 0.008 | 0.001 | 0.004 | 0.008 | 50.2 | 0.528 |
| 0.4 | 0.001 | 0.525 | 0.000 | 0.002 | 0.010 | 0.007 | 0.001 | 0.005 | 0.010 | 63.3 | 0.702 |
| 0.6 | 0.001 | 0.607 | 0.000 | 0.002 | 0.024 | 0.007 | 0.001 | 0.009 | 0.011 | 76 | 0.905 |
| 0.8 | 0.001 | 0.716 | 0.000 | 0.004 | 0.034 | 0.007 | 0.001 | 0.012 | 0.015 | 89.2 | 1.12 |
| 1.0 | 0.003 | 0.737 | 0.001 | 0.009 | 0.036 | 0.006 | 0.001 | 0.014 | 0.019 | 95.8 | 1.26 |
| 1.2 | 0.004 | 0.648 | 0.001 | 0.014 | 0.033 | 0.004 | 0.001 | 0.012 | 0.017 | 92.3 | 1.25 |
| 1.4 | 0.006 | 0.551 | 0.002 | 0.019 | 0.029 | 0.003 | 0.002 | 0.009 | 0.013 | 81.2 | 1.13 |
| 1.6 | 0.006 | 0.379 | 0.002 | 0.018 | 0.020 | 0.003 | 0.002 | 0.006 | 0.008 | 69.1 | 1 |
| 1.8 | 0.004 | 0.318 | 0.002 | 0.018 | 0.019 | 0.003 | 0.002 | 0.006 | 0.006 | 67.1 | 1.01 |
| 2.0 | 0.006 | 0.502 | 0.004 | 0.026 | 0.032 | 0.005 | 0.002 | 0.010 | 0.007 | 75.7 | 1.17 |
| 2.2 | 0.006 | 0.595 | 0.003 | 0.030 | 0.038 | 0.005 | 0.005 | 0.009 | 0.008 | 77.1 | 1.23 |
| 2.4 | 0.004 | 0.419 | 0.001 | 0.026 | 0.027 | 0.004 | 0.006 | 0.005 | 0.007 | 59.7 | 0.982 |
| 2.6 | 0.001 | 0.124 | 0.000 | 0.009 | 0.008 | 0.001 | 0.002 | 0.001 | 0.002 | 38.7 | 0.662 |
| 2.8 | 0.002 | 0.050 | 0.002 | 0.008 | 0.002 | 0.000 | 0.000 | 0.001 | 0.001 | 43.2 | 0.758 |
| 3.0 | 0.012 | 0.280 | 0.014 | 0.049 | 0.007 | 0.001 | 0.001 | 0.008 | 0.005 | 78.7 | 1.38 |
| 3.2 | 0.021 | 0.556 | 0.020 | 0.089 | 0.015 | 0.002 | 0.002 | 0.015 | 0.011 | 109 | 1.93 |
| 3.4 | 0.016 | 0.433 | 0.012 | 0.061 | 0.012 | 0.001 | 0.004 | 0.011 | 0.009 | 106 | 1.93 |
| 3.6 | 0.013 | 0.217 | 0.021 | 0.026 | 0.006 | 0.001 | 0.002 | 0.004 | 0.005 | 84.7 | 1.68 |
| 3.8 | 0.015 | 0.154 | 0.032 | 0.017 | 0.003 | 0.001 | 0.001 | 0.003 | 0.003 | 67.5 | 1.44 |
| 4.0 | 0.009 | 0.108 | 0.017 | 0.014 | 0.002 | 0.000 | 0.001 | 0.003 | 0.002 | 54.6 | 1.16 |
| 4.2 | 0.009 | 0.154 | 0.004 | 0.025 | 0.002 | 0.000 | 0.001 | 0.006 | 0.004 | 45.8 | 0.9 |
| 4.4 | 0.008 | 0.134 | 0.001 | 0.022 | 0.002 | 0.000 | 0.001 | 0.004 | 0.003 | 40.8 | 0.744 |
| 4.6 | 0.012 | 0.129 | 0.007 | 0.013 | 0.005 | 0.000 | 0.000 | 0.001 | 0.002 | 38.2 | 0.67 |
| 4.8 | 0.015 | 0.153 | 0.009 | 0.014 | 0.006 | 0.000 | 0.000 | 0.001 | 0.001 | 31.8 | 0.55 |
| 5.0 | 0.004 | 0.042 | 0.002 | 0.004 | 0.002 | 0.000 | 0.000 | 0.000 | 0.000 | 18 | 0.309 |
| 5.2 | 0.000 | 0.002 | 0.000 | 0.000 | 0.000 | 0.000 | 0.000 | 0.000 | 0.000 | 6.35 | 0.105 |
| 5.4 | 0.000 | 0.000 | 0.000 | 0.000 | 0.000 | 0.000 | 0.000 | 0.000 | 0.000 | 3.64 | 0.0395 |
| 5.6 | 0.000 | 0.019 | 0.000 | 0.006 | 0.001 | 0.000 | 0.000 | 0.000 | 0.000 | 9.52 | 0.079 |
| 5.8 | 0.000 | 0.137 | 0.000 | 0.048 | 0.007 | 0.000 | 0.000 | 0.001 | 0.000 | 18.9 | 0.155 |
| 6.0 | 0.000 | 0.175 | 0.000 | 0.061 | 0.009 | 0.001 | 0.000 | 0.001 | 0.001 | 20.6 | 0.169 |
| 6.2 | 0.000 | 0.039 | 0.000 | 0.013 | 0.002 | 0.000 | 0.000 | 0.000 | 0.000 | 12.2 | 0.0996 |
| 6.4 | 0.000 | 0.001 | 0.000 | 0.001 | 0.000 | 0.000 | 0.000 | 0.000 | 0.000 | 3.99 | 0.0342 |
| 6.8 | 0.000 | 0.000 | 0.000 | 0.000 | 0.000 | 0.000 | 0.000 | 0.000 | 0.000 | 11.1 | 0.264 |
| 7.0 | 0.002 | 0.019 | 0.007 | 0.003 | 0.001 | 0.000 | 0.000 | 0.000 | 0.000 | 45.1 | 1.08 |
| 7.2 | 0.021 | 0.186 | 0.072 | 0.027 | 0.007 | 0.002 | 0.000 | 0.002 | 0.001 | 100 | 2.39 |
| 7.4 | 0.035 | 0.315 | 0.123 | 0.046 | 0.012 | 0.004 | 0.000 | 0.003 | 0.001 | 121 | 2.88 |
| 7.6 | 0.010 | 0.094 | 0.037 | 0.014 | 0.003 | 0.001 | 0.000 | 0.001 | 0.000 | 78.8 | 1.88 |
| 7.8 | 0.001 | 0.005 | 0.002 | 0.001 | 0.000 | 0.000 | 0.000 | 0.000 | 0.000 | 28 | 0.667 |
| 13.2 | 0.000 | 0.000 | 0.000 | 0.000 | 0.000 | 0.000 | 0.000 | 0.001 | 0.000 | 109 | 3.31 |
| 13.4 | 0.004 | 0.001 | 0.000 | 0.000 | 0.000 | 0.000 | 0.000 | 0.058 | 0.000 | 515 | 15.6 |
| 13.6 | 0.031 | 0.007 | 0.003 | 0.004 | 0.001 | 0.000 | 0.000 | 0.599 | 0.000 | 1440 | 43.7 |
| 13.8 | 0.061 | 0.018 | 0.006 | 0.007 | 0.003 | 0.000 | 0.000 | 1.794 | 0.000 | 2440 | 74.1 |
| 14.0 | 0.037 | 0.015 | 0.004 | 0.003 | 0.002 | 0.000 | 0.000 | 1.926 | 0.000 | 2520 | 76.9 |
| 14.2 | 0.009 | 0.006 | 0.001 | 0.001 | 0.000 | 0.000 | 0.000 | 0.779 | 0.000 | 1610 | 49 |
| 14.4 | 0.001 | 0.001 | 0.000 | 0.000 | 0.000 | 0.000 | 0.000 | 0.105 | 0.000 | 628 | 19.2 |
| 14.6 | 0.000 | 0.000 | 0.000 | 0.000 | 0.000 | 0.000 | 0.000 | 0.004 | 0.000 | 148 | 4.54 |
| 16.8 | 0.003 | 0.000 | 0.000 | 0.000 | 0.000 | 0.000 | 0.000 | 0.000 | 0.000 | 66.2 | 1.33 |
| 17.0 | 0.081 | 0.002 | 0.000 | 0.007 | 0.002 | 0.000 | 0.000 | 0.003 | 0.000 | 250 | 5.03 |
| 17.2 | 0.503 | 0.009 | 0.003 | 0.043 | 0.013 | 0.002 | 0.001 | 0.022 | 0.001 | 555 | 11.2 |
| 17.4 | 0.834 | 0.016 | 0.010 | 0.066 | 0.023 | 0.004 | 0.001 | 0.043 | 0.002 | 772 | 15.7 |
| 17.6 | 0.614 | 0.013 | 0.023 | 0.037 | 0.018 | 0.004 | 0.001 | 0.033 | 0.001 | 741 | 15.2 |
| 17.8 | 0.477 | 0.011 | 0.031 | 0.021 | 0.015 | 0.004 | 0.000 | 0.026 | 0.001 | 537 | 11.1 |
| 18.0 | 0.167 | 0.004 | 0.012 | 0.007 | 0.005 | 0.001 | 0.000 | 0.010 | 0.000 | 285 | 5.94 |
| 18.2 | 0.013 | 0.000 | 0.001 | 0.001 | 0.000 | 0.000 | 0.000 | 0.001 | 0.000 | 98.8 | 2.06 |
| 19.0 | 0.010 | 0.000 | 0.001 | 0.001 | 0.000 | 0.000 | 0.000 | 0.000 | 0.000 | 86.2 | 1.75 |
| 19.2 | 0.160 | 0.002 | 0.011 | 0.008 | 0.004 | 0.001 | 0.000 | 0.002 | 0.000 | 232 | 4.71 |
| 19.4 | 0.468 | 0.006 | 0.032 | 0.025 | 0.012 | 0.004 | 0.001 | 0.007 | 0.000 | 340 | 6.9 |
| 19.6 | 0.247 | 0.003 | 0.017 | 0.013 | 0.006 | 0.002 | 0.000 | 0.004 | 0.000 | 272 | 5.52 |
| 19.8 | 0.023 | 0.000 | 0.002 | 0.001 | 0.001 | 0.000 | 0.000 | 0.000 | 0.000 | 125 | 2.54 |
| 20.0 | 0.003 | 0.000 | 0.001 | 0.000 | 0.000 | 0.000 | 0.000 | 0.000 | 0.000 | 65.5 | 1.36 |
| 20.2 | 0.061 | 0.001 | 0.010 | 0.002 | 0.000 | 0.001 | 0.000 | 0.001 | 0.000 | 111 | 2.34 |
| 20.4 | 0.212 | 0.004 | 0.035 | 0.006 | 0.001 | 0.003 | 0.000 | 0.003 | 0.000 | 167 | 3.52 |
| 20.6 | 0.128 | 0.003 | 0.021 | 0.003 | 0.001 | 0.002 | 0.000 | 0.002 | 0.000 | 140 | 2.94 |
| 20.8 | 0.013 | 0.000 | 0.002 | 0.000 | 0.000 | 0.000 | 0.000 | 0.000 | 0.000 | 63.4 | 1.34 |
| 32.0 | 0.000 | 0.000 | 0.000 | 0.000 | 0.000 | 0.000 | 0.001 | 0.000 | 0.000 | 82.6 | 5.18 |
| 32.2 | 0.000 | 0.000 | 0.000 | 0.000 | 0.000 | 0.000 | 0.038 | 0.000 | 0.000 | 365 | 22.9 |
| 32.4 | 0.000 | 0.000 | 0.000 | 0.000 | 0.000 | 0.000 | 0.452 | 0.000 | 0.000 | 882 | 55.3 |
| 32.6 | 0.000 | 0.000 | 0.000 | 0.000 | 0.000 | 0.000 | 0.970 | 0.000 | 0.000 | 1160 | 72.8 |
| 32.8 | 0.000 | 0.000 | 0.000 | 0.000 | 0.000 | 0.000 | 0.385 | 0.000 | 0.000 | 833 | 52.3 |
| 33.0 | 0.000 | 0.000 | 0.000 | 0.000 | 0.000 | 0.000 | 0.029 | 0.000 | 0.000 | 327 | 20.5 |

The peaks at 1.5 keV are below. A peak's place in LAK is the energy that has the same share of the electrons above it.

| Phase | Binding energy (eV) | In LAK (eV) | Height (b/eV per atom) | Made of |
| --- | --- | --- | --- | --- |
| SrSiO3 | 1.0 ± <0.1 | 1.0 | 95.8 | O p 59%, Sr p 26% |
| SrSiO3 | 2.1 ± <0.1 | 2.1 | 78.5 | O p 51%, Sr p 21% |
| SrSiO3 | 3.3 ± <0.1 | 3.3 | 111 | O p 30%, Sr p 19%, O s 16%, Si p 14%, Si s 14% |
| SrSiO3 | 5.9 ± 0.1 | 6.0 | 21.3 | Si p 49%, O p 44% |
| SrSiO3 | 7.4 ± 0.1 | 7.5 | 121 | Si s 58%, O s 19%, O p 13% |
| SrSiO3 | 13.9 ± 0.2 | 14.1 | 2630 | Sr p 98% |
| SrSiO3 | 17.5 ± 0.5 | 18.0 | 786 | O s 89% |
| SrSiO3 | 19.4 ± 0.5 | 19.9 | 340 | O s 91% |
| SrSiO3 | 20.4 ± 0.5 | 20.9 | 167 | O s 85%, Si s 12% |
| SrSiO3 | 32.6 ± 0.3 | 32.9 | 1160 | Sr s 100% |

### SiO2, a competing phase

In r²SCAN, on a 7×7×5 mesh, the highest filled level is at 1.4770 eV. The settings and the last cycles are below, and then, as a sample of VASP's projections, those of the highest filled band at the first k-point. The atoms are 6 O, 3 Si, in that order.

```
ENCUT = 500
ISMEAR = 0
SIGMA = 0.03
METAGGA = R2SCAN
LORBIT = 1
RWIGS = 0.85 1.11

       N       E                     dE             d eps       ncg     rms          rms(c)
DAV:   6    -0.895651240626E+02   -0.15830E-04   -0.25795E-05  2272   0.461E-02    0.305E-02
DAV:   7    -0.895651258747E+02   -0.18120E-05   -0.48084E-06  1920   0.282E-02
   1 F= -.89565126E+02 E0= -.89565126E+02  d E =-.759945E-11

band    24 # energy    1.21636792 # occ.  2.00000000
ion      s     py     pz     px    dxy    dyz    dz2    dxz  x2-y2    tot
    1  0.000  0.007  0.005  0.031  0.000  0.000  0.000  0.000  0.000  0.043
    2  0.000  0.025  0.057  0.025  0.000  0.000  0.000  0.000  0.000  0.107
    3  0.000  0.064  0.097  0.040  0.000  0.000  0.000  0.000  0.000  0.201
    4  0.000  0.084  0.089  0.017  0.000  0.000  0.000  0.000  0.000  0.191
    5  0.000  0.007  0.069  0.051  0.000  0.000  0.000  0.000  0.000  0.127
    6  0.000  0.015  0.001  0.017  0.000  0.000  0.000  0.000  0.000  0.034
    7  0.000  0.001  0.001  0.000  0.004  0.001  0.000  0.000  0.000  0.007
    8  0.000  0.000  0.002  0.000  0.001  0.002  0.000  0.000  0.002  0.007
    9  0.000  0.000  0.000  0.001  0.001  0.000  0.000  0.000  0.004  0.007
tot    0.001  0.203  0.321  0.183  0.006  0.003  0.000  0.001  0.006  0.725
```

In LAK, on a 7×7×5 mesh, the highest filled level is at 1.5102 eV. The settings and the last cycles are below, and then, as a sample of VASP's projections, those of the highest filled band at the first k-point. The atoms are 6 O, 3 Si, in that order.

```
ENCUT = 500
ISMEAR = 0
SIGMA = 0.03
METAGGA = LAK
LORBIT = 1
RWIGS = 0.85 1.11

       N       E                     dE             d eps       ncg     rms          rms(c)
DAV:   6    -0.687094081561E+02   -0.84545E-05   -0.16102E-04  3456   0.111E-01    0.322E-02
DAV:   7    -0.687094083078E+02   -0.15170E-06   -0.61804E-05  2704   0.864E-02
   1 F= -.68709408E+02 E0= -.68709408E+02  d E =-.892757E-20

band    24 # energy    1.25679080 # occ.  2.00000000
ion      s     py     pz     px    dxy    dyz    dz2    dxz  x2-y2    tot
    1  0.000  0.004  0.002  0.029  0.000  0.000  0.000  0.000  0.000  0.036
    2  0.000  0.023  0.065  0.033  0.000  0.000  0.000  0.000  0.000  0.121
    3  0.000  0.067  0.091  0.035  0.000  0.000  0.000  0.000  0.000  0.195
    4  0.000  0.089  0.095  0.015  0.000  0.000  0.000  0.000  0.000  0.200
    5  0.000  0.005  0.060  0.047  0.000  0.000  0.000  0.000  0.000  0.111
    6  0.000  0.013  0.004  0.024  0.000  0.000  0.000  0.000  0.000  0.040
    7  0.000  0.001  0.001  0.000  0.005  0.001  0.000  0.000  0.000  0.007
    8  0.000  0.000  0.002  0.000  0.001  0.001  0.000  0.000  0.002  0.007
    9  0.000  0.000  0.001  0.000  0.001  0.000  0.000  0.001  0.004  0.007
tot    0.001  0.201  0.321  0.184  0.006  0.003  0.000  0.001  0.006  0.723
```

The filled states of r²SCAN, per eV and atom, summed from VASP's projections with a Gaussian of standard deviation 0.15 eV, and the two spectra in barns per eV and atom, are below. Rows with next to no filled states are left out.

| Binding energy (eV) | O s | O p | Si s | Si p | Si d | At 1.5 keV | At 6 keV |
| --- | --- | --- | --- | --- | --- | --- | --- |
| -0.4 | 0.000 | 0.002 | 0.000 | 0.000 | 0.000 | 3.33 | 0.0206 |
| -0.2 | 0.000 | 0.057 | 0.000 | 0.000 | 0.001 | 12.4 | 0.0777 |
| 0.0 | 0.001 | 0.331 | 0.001 | 0.002 | 0.005 | 28 | 0.179 |
| 0.2 | 0.002 | 0.565 | 0.002 | 0.004 | 0.011 | 41.4 | 0.274 |
| 0.4 | 0.003 | 0.496 | 0.002 | 0.004 | 0.012 | 46.6 | 0.328 |
| 0.6 | 0.004 | 0.448 | 0.002 | 0.006 | 0.015 | 49.6 | 0.375 |
| 0.8 | 0.005 | 0.540 | 0.003 | 0.009 | 0.022 | 57.2 | 0.452 |
| 1.0 | 0.007 | 0.697 | 0.004 | 0.012 | 0.036 | 65.6 | 0.525 |
| 1.2 | 0.007 | 0.696 | 0.004 | 0.013 | 0.044 | 68 | 0.543 |
| 1.4 | 0.007 | 0.626 | 0.003 | 0.013 | 0.047 | 63.9 | 0.514 |
| 1.6 | 0.008 | 0.518 | 0.002 | 0.014 | 0.040 | 57.2 | 0.472 |
| 1.8 | 0.007 | 0.424 | 0.002 | 0.013 | 0.034 | 52.4 | 0.446 |
| 2.0 | 0.008 | 0.459 | 0.003 | 0.015 | 0.039 | 50.6 | 0.44 |
| 2.2 | 0.008 | 0.432 | 0.002 | 0.016 | 0.038 | 49 | 0.436 |
| 2.4 | 0.007 | 0.367 | 0.002 | 0.014 | 0.034 | 48.1 | 0.455 |
| 2.6 | 0.010 | 0.382 | 0.005 | 0.015 | 0.035 | 51 | 0.526 |
| 2.8 | 0.013 | 0.404 | 0.005 | 0.020 | 0.036 | 55.7 | 0.607 |
| 3.0 | 0.016 | 0.398 | 0.005 | 0.027 | 0.033 | 56.5 | 0.627 |
| 3.2 | 0.016 | 0.370 | 0.003 | 0.032 | 0.028 | 47 | 0.52 |
| 3.4 | 0.006 | 0.146 | 0.001 | 0.014 | 0.011 | 27.7 | 0.303 |
| 3.6 | 0.001 | 0.014 | 0.000 | 0.001 | 0.001 | 10.3 | 0.111 |
| 4.2 | 0.000 | 0.002 | 0.000 | 0.001 | 0.000 | 3.1 | 0.023 |
| 4.4 | 0.000 | 0.029 | 0.000 | 0.009 | 0.003 | 11.5 | 0.0868 |
| 4.6 | 0.001 | 0.141 | 0.001 | 0.046 | 0.012 | 28.2 | 0.218 |
| 4.8 | 0.002 | 0.295 | 0.002 | 0.098 | 0.024 | 49.2 | 0.389 |
| 5.0 | 0.003 | 0.379 | 0.003 | 0.130 | 0.028 | 67.7 | 0.542 |
| 5.2 | 0.003 | 0.457 | 0.004 | 0.165 | 0.030 | 77.9 | 0.629 |
| 5.4 | 0.002 | 0.474 | 0.003 | 0.176 | 0.028 | 72.1 | 0.6 |
| 5.6 | 0.002 | 0.213 | 0.004 | 0.079 | 0.012 | 52.6 | 0.508 |
| 5.8 | 0.002 | 0.092 | 0.008 | 0.031 | 0.005 | 39.1 | 0.524 |
| 6.0 | 0.004 | 0.118 | 0.017 | 0.036 | 0.007 | 40.8 | 0.7 |
| 6.2 | 0.006 | 0.148 | 0.025 | 0.044 | 0.009 | 47 | 0.878 |
| 6.4 | 0.006 | 0.136 | 0.026 | 0.039 | 0.008 | 45.5 | 0.884 |
| 6.6 | 0.004 | 0.074 | 0.017 | 0.021 | 0.004 | 37.9 | 0.773 |
| 6.8 | 0.003 | 0.054 | 0.016 | 0.013 | 0.003 | 37.8 | 0.828 |
| 7.0 | 0.005 | 0.086 | 0.030 | 0.019 | 0.005 | 52.1 | 1.2 |
| 7.2 | 0.010 | 0.149 | 0.058 | 0.030 | 0.008 | 68.7 | 1.61 |
| 7.4 | 0.010 | 0.149 | 0.061 | 0.028 | 0.008 | 65.8 | 1.56 |
| 7.6 | 0.003 | 0.052 | 0.022 | 0.009 | 0.003 | 45.2 | 1.09 |
| 7.8 | 0.002 | 0.025 | 0.013 | 0.004 | 0.001 | 35.1 | 0.876 |
| 8.0 | 0.003 | 0.052 | 0.030 | 0.006 | 0.002 | 52.1 | 1.35 |
| 8.2 | 0.007 | 0.134 | 0.081 | 0.015 | 0.004 | 82.2 | 2.14 |
| 8.4 | 0.008 | 0.166 | 0.103 | 0.017 | 0.005 | 92.4 | 2.42 |
| 8.6 | 0.004 | 0.087 | 0.058 | 0.007 | 0.002 | 72.4 | 1.92 |
| 8.8 | 0.002 | 0.048 | 0.034 | 0.003 | 0.001 | 44.4 | 1.19 |
| 9.0 | 0.001 | 0.024 | 0.018 | 0.001 | 0.000 | 24 | 0.654 |
| 9.2 | 0.000 | 0.010 | 0.008 | 0.000 | 0.000 | 11.3 | 0.312 |
| 9.4 | 0.000 | 0.002 | 0.001 | 0.000 | 0.000 | 4.12 | 0.114 |
| 17.8 | 0.018 | 0.000 | 0.000 | 0.002 | 0.001 | 189 | 3.64 |
| 18.0 | 0.346 | 0.003 | 0.000 | 0.036 | 0.016 | 547 | 10.5 |
| 18.2 | 1.216 | 0.012 | 0.001 | 0.128 | 0.057 | 882 | 17 |
| 18.4 | 0.855 | 0.009 | 0.003 | 0.090 | 0.039 | 833 | 16.1 |
| 18.6 | 0.283 | 0.004 | 0.012 | 0.025 | 0.011 | 552 | 10.8 |
| 18.8 | 0.315 | 0.005 | 0.025 | 0.023 | 0.010 | 370 | 7.35 |
| 19.0 | 0.215 | 0.003 | 0.020 | 0.015 | 0.006 | 303 | 6.12 |
| 19.2 | 0.212 | 0.004 | 0.029 | 0.011 | 0.005 | 296 | 6.06 |
| 19.4 | 0.289 | 0.005 | 0.044 | 0.013 | 0.006 | 313 | 6.48 |
| 19.6 | 0.222 | 0.004 | 0.039 | 0.007 | 0.003 | 321 | 6.7 |
| 19.8 | 0.278 | 0.005 | 0.056 | 0.006 | 0.003 | 316 | 6.65 |
| 20.0 | 0.239 | 0.004 | 0.051 | 0.004 | 0.002 | 267 | 5.65 |
| 20.2 | 0.117 | 0.002 | 0.026 | 0.001 | 0.001 | 170 | 3.61 |
| 20.4 | 0.037 | 0.001 | 0.009 | 0.000 | 0.000 | 78 | 1.66 |
| 20.6 | 0.004 | 0.000 | 0.001 | 0.000 | 0.000 | 24.9 | 0.53 |

The peaks at 1.5 keV are below. A peak's place in LAK is the energy that has the same share of the electrons above it.

| Phase | Binding energy (eV) | In LAK (eV) | Height (b/eV per atom) | Made of |
| --- | --- | --- | --- | --- |
| SiO2 | 1.2 ± <0.1 | 1.2 | 68 | O p 79%, O s 12% |
| SiO2 | 2.9 ± <0.1 | 2.9 | 57 | O p 56%, O s 26%, Si p 11% |
| SiO2 | 5.2 ± 0.1 | 5.3 | 77.9 | Si p 49%, O p 43% |
| SiO2 | 6.3 ± 0.1 | 6.4 | 47.5 | Si s 45%, O p 22%, Si p 20%, O s 13% |
| SiO2 | 7.3 ± 0.1 | 7.4 | 70.5 | Si s 65%, O p 14%, O s 12% |
| SiO2 | 8.4 ± 0.1 | 8.5 | 92.4 | Si s 79%, O p 11% |
| SiO2 | 18.3 ± 0.6 | 18.9 | 911 | O s 97% |
| SiO2 | 19.7 ± 0.5 | 20.2 | 321 | O s 86%, Si s 14% |

### CdSiO3, a competing phase

In r²SCAN, on a 4×4×2 mesh, the highest filled level is at 2.8667 eV. The settings and the last cycles are below, and then, as a sample of VASP's projections, those of the highest filled band at the first k-point. The atoms are 36 O, 12 Si, 12 Cd, in that order.

```
ENCUT = 500
ISMEAR = 0
SIGMA = 0.03
METAGGA = R2SCAN
LORBIT = 1
RWIGS = 0.85 1.11 1.44

       N       E                     dE             d eps       ncg     rms          rms(c)
DAV:   6    -0.705003105380E+03    0.88797E-04   -0.55527E-04 11944   0.785E-02    0.511E-02
DAV:   7    -0.705003137546E+03   -0.32166E-04   -0.48288E-05  6808   0.425E-02
   1 F= -.70500314E+03 E0= -.70500314E+03  d E =-.163892E-15

band   204 # energy    2.83490011 # occ.  2.00000000
ion      s     py     pz     px    dxy    dyz    dz2    dxz  x2-y2  fy3x2   fxyz   fyz2    fz3   fxz2   fzx2    fx3    tot
    1  0.000  0.001  0.000  0.000  0.000  0.000  0.000  0.000  0.000  0.000  0.000  0.000  0.000  0.000  0.000  0.000  0.001
    2  0.000  0.001  0.000  0.000  0.000  0.000  0.000  0.000  0.000  0.000  0.000  0.000  0.000  0.000  0.000  0.000  0.001
    3  0.000  0.000  0.001  0.001  0.000  0.000  0.000  0.000  0.000  0.000  0.000  0.000  0.000  0.000  0.000  0.000  0.002
    4  0.000  0.000  0.001  0.001  0.000  0.000  0.000  0.000  0.000  0.000  0.000  0.000  0.000  0.000  0.000  0.000  0.002
    5  0.000  0.000  0.001  0.001  0.000  0.000  0.000  0.000  0.000  0.000  0.000  0.000  0.000  0.000  0.000  0.000  0.002
    6  0.000  0.001  0.000  0.000  0.000  0.000  0.000  0.000  0.000  0.000  0.000  0.000  0.000  0.000  0.000  0.000  0.001
    7  0.000  0.036  0.001  0.000  0.000  0.000  0.000  0.000  0.000  0.000  0.000  0.000  0.000  0.000  0.000  0.000  0.037
    8  0.000  0.004  0.000  0.000  0.000  0.000  0.000  0.000  0.000  0.000  0.000  0.000  0.000  0.000  0.000  0.000  0.004
    9  0.000  0.004  0.000  0.000  0.000  0.000  0.000  0.000  0.000  0.000  0.000  0.000  0.000  0.000  0.000  0.000  0.004
   10  0.000  0.036  0.001  0.000  0.000  0.000  0.000  0.000  0.000  0.000  0.000  0.000  0.000  0.000  0.000  0.000  0.037
   11  0.000  0.007  0.000  0.000  0.000  0.000  0.000  0.000  0.000  0.000  0.000  0.000  0.000  0.000  0.000  0.000  0.007
   12  0.000  0.044  0.001  0.000  0.000  0.000  0.000  0.000  0.000  0.000  0.000  0.000  0.000  0.000  0.000  0.000  0.046
   13  0.000  0.000  0.000  0.002  0.000  0.000  0.000  0.000  0.000  0.000  0.000  0.000  0.000  0.000  0.000  0.000  0.002
   14  0.000  0.021  0.000  0.000  0.000  0.000  0.000  0.000  0.000  0.000  0.000  0.000  0.000  0.000  0.000  0.000  0.022
   15  0.000  0.000  0.000  0.002  0.000  0.000  0.000  0.000  0.000  0.000  0.000  0.000  0.000  0.000  0.000  0.000  0.002
   16  0.000  0.021  0.000  0.000  0.000  0.000  0.000  0.000  0.000  0.000  0.000  0.000  0.000  0.000  0.000  0.000  0.022
   17  0.000  0.044  0.001  0.000  0.000  0.000  0.000  0.000  0.000  0.000  0.000  0.000  0.000  0.000  0.000  0.000  0.046
   18  0.000  0.004  0.000  0.000  0.000  0.000  0.000  0.000  0.000  0.000  0.000  0.000  0.000  0.000  0.000  0.000  0.004
   19  0.000  0.000  0.000  0.002  0.000  0.000  0.000  0.000  0.000  0.000  0.000  0.000  0.000  0.000  0.000  0.000  0.002
   20  0.000  0.001  0.000  0.000  0.000  0.000  0.000  0.000  0.000  0.000  0.000  0.000  0.000  0.000  0.000  0.000  0.001
   21  0.000  0.004  0.000  0.000  0.000  0.000  0.000  0.000  0.000  0.000  0.000  0.000  0.000  0.000  0.000  0.000  0.004
   22  0.000  0.044  0.001  0.000  0.000  0.000  0.000  0.000  0.000  0.000  0.000  0.000  0.000  0.000  0.000  0.000  0.046
   23  0.000  0.021  0.000  0.000  0.000  0.000  0.000  0.000  0.000  0.000  0.000  0.000  0.000  0.000  0.000  0.000  0.022
   24  0.000  0.036  0.001  0.000  0.000  0.000  0.000  0.000  0.000  0.000  0.000  0.000  0.000  0.000  0.000  0.000  0.037
   25  0.000  0.007  0.000  0.000  0.000  0.000  0.000  0.000  0.000  0.000  0.000  0.000  0.000  0.000  0.000  0.000  0.007
   26  0.000  0.021  0.000  0.000  0.000  0.000  0.000  0.000  0.000  0.000  0.000  0.000  0.000  0.000  0.000  0.000  0.022
   27  0.000  0.044  0.001  0.000  0.000  0.000  0.000  0.000  0.000  0.000  0.000  0.000  0.000  0.000  0.000  0.000  0.046
   28  0.000  0.000  0.000  0.002  0.000  0.000  0.000  0.000  0.000  0.000  0.000  0.000  0.000  0.000  0.000  0.000  0.002
   29  0.000  0.007  0.000  0.000  0.000  0.000  0.000  0.000  0.000  0.000  0.000  0.000  0.000  0.000  0.000  0.000  0.007
   30  0.000  0.028  0.001  0.000  0.000  0.000  0.000  0.000  0.000  0.000  0.000  0.000  0.000  0.000  0.000  0.000  0.029
   31  0.000  0.000  0.001  0.001  0.000  0.000  0.000  0.000  0.000  0.000  0.000  0.000  0.000  0.000  0.000  0.000  0.002
   32  0.000  0.036  0.001  0.000  0.000  0.000  0.000  0.000  0.000  0.000  0.000  0.000  0.000  0.000  0.000  0.000  0.037
   33  0.000  0.028  0.001  0.000  0.000  0.000  0.000  0.000  0.000  0.000  0.000  0.000  0.000  0.000  0.000  0.000  0.029
   34  0.000  0.028  0.001  0.000  0.000  0.000  0.000  0.000  0.000  0.000  0.000  0.000  0.000  0.000  0.000  0.000  0.029
   35  0.000  0.007  0.000  0.000  0.000  0.000  0.000  0.000  0.000  0.000  0.000  0.000  0.000  0.000  0.000  0.000  0.007
   36  0.000  0.028  0.001  0.000  0.000  0.000  0.000  0.000  0.000  0.000  0.000  0.000  0.000  0.000  0.000  0.000  0.029
   37  0.000  0.000  0.000  0.000  0.000  0.002  0.000  0.000  0.000  0.000  0.000  0.000  0.000  0.000  0.000  0.000  0.002
   38  0.000  0.000  0.000  0.000  0.000  0.001  0.000  0.000  0.000  0.000  0.000  0.000  0.000  0.000  0.000  0.000  0.002
   39  0.000  0.000  0.000  0.000  0.002  0.000  0.000  0.000  0.000  0.000  0.000  0.000  0.000  0.000  0.000  0.000  0.003
   40  0.000  0.000  0.000  0.000  0.000  0.002  0.000  0.000  0.000  0.000  0.000  0.000  0.000  0.000  0.000  0.000  0.002
   41  0.000  0.000  0.000  0.000  0.000  0.001  0.000  0.000  0.000  0.000  0.000  0.000  0.000  0.000  0.000  0.000  0.002
   42  0.000  0.000  0.000  0.000  0.002  0.000  0.000  0.000  0.000  0.000  0.000  0.000  0.000  0.000  0.000  0.000  0.003
   43  0.000  0.000  0.000  0.000  0.000  0.002  0.000  0.000  0.000  0.000  0.000  0.000  0.000  0.000  0.000  0.000  0.002
   44  0.000  0.000  0.000  0.000  0.000  0.001  0.000  0.000  0.000  0.000  0.000  0.000  0.000  0.000  0.000  0.000  0.002
   45  0.000  0.000  0.000  0.000  0.000  0.002  0.000  0.000  0.000  0.000  0.000  0.000  0.000  0.000  0.000  0.000  0.002
   46  0.000  0.000  0.000  0.000  0.002  0.000  0.000  0.000  0.000  0.000  0.000  0.000  0.000  0.000  0.000  0.000  0.003
   47  0.000  0.000  0.000  0.000  0.002  0.000  0.000  0.000  0.000  0.000  0.000  0.000  0.000  0.000  0.000  0.000  0.003
   48  0.000  0.000  0.000  0.000  0.000  0.001  0.000  0.000  0.000  0.000  0.000  0.000  0.000  0.000  0.000  0.000  0.002
   49  0.000  0.000  0.000  0.000  0.001  0.003  0.000  0.000  0.000  0.000  0.000  0.000  0.000  0.000  0.000  0.000  0.004
   50  0.000  0.000  0.000  0.000  0.000  0.014  0.000  0.000  0.000  0.000  0.000  0.000  0.000  0.000  0.000  0.000  0.015
   51  0.000  0.000  0.000  0.000  0.000  0.018  0.000  0.000  0.000  0.000  0.000  0.000  0.000  0.000  0.000  0.000  0.019
   52  0.000  0.000  0.000  0.000  0.001  0.003  0.000  0.000  0.000  0.000  0.000  0.000  0.000  0.000  0.000  0.000  0.004
   53  0.000  0.000  0.000  0.000  0.000  0.018  0.000  0.000  0.000  0.000  0.000  0.000  0.000  0.000  0.000  0.000  0.019
   54  0.000  0.000  0.000  0.000  0.000  0.014  0.000  0.000  0.000  0.000  0.000  0.000  0.000  0.000  0.000  0.000  0.015
   55  0.000  0.000  0.000  0.000  0.000  0.018  0.000  0.000  0.000  0.000  0.000  0.000  0.000  0.000  0.000  0.000  0.019
   56  0.000  0.000  0.000  0.000  0.000  0.018  0.000  0.000  0.000  0.000  0.000  0.000  0.000  0.000  0.000  0.000  0.019
   57  0.000  0.000  0.000  0.000  0.001  0.003  0.000  0.000  0.000  0.000  0.000  0.000  0.000  0.000  0.000  0.000  0.004
   58  0.000  0.000  0.000  0.000  0.000  0.014  0.000  0.000  0.000  0.000  0.000  0.000  0.000  0.000  0.000  0.000  0.015
   59  0.000  0.000  0.000  0.000  0.000  0.014  0.000  0.000  0.000  0.000  0.000  0.000  0.000  0.000  0.000  0.000  0.015
   60  0.000  0.000  0.000  0.000  0.001  0.003  0.000  0.000  0.000  0.000  0.000  0.000  0.000  0.000  0.000  0.000  0.004
tot    0.001  0.568  0.022  0.014  0.010  0.158  0.001  0.000  0.002  0.002  0.001  0.002  0.001  0.000  0.001  0.000  0.783
```

In LAK, on a 4×4×2 mesh, the highest filled level is at 2.9906 eV. The settings and the last cycles are below, and then, as a sample of VASP's projections, those of the highest filled band at the first k-point. The atoms are 36 O, 12 Si, 12 Cd, in that order.

```
ENCUT = 500
ISMEAR = 0
SIGMA = 0.03
METAGGA = LAK
LORBIT = 1
RWIGS = 0.85 1.11 1.44

       N       E                     dE             d eps       ncg     rms          rms(c)
DAV:   9    -0.115780302874E+02    0.24222E-03   -0.13865E-04  7256   0.393E-02    0.139E-02
DAV:  10    -0.115780373824E+02   -0.70950E-05   -0.44012E-05  6144   0.345E-02
   1 F= -.11578037E+02 E0= -.11578037E+02  d E =-.376080E-27

band   204 # energy    2.95814887 # occ.  2.00000000
ion      s     py     pz     px    dxy    dyz    dz2    dxz  x2-y2  fy3x2   fxyz   fyz2    fz3   fxz2   fzx2    fx3    tot
    1  0.000  0.001  0.000  0.000  0.000  0.000  0.000  0.000  0.000  0.000  0.000  0.000  0.000  0.000  0.000  0.000  0.001
    2  0.000  0.001  0.000  0.000  0.000  0.000  0.000  0.000  0.000  0.000  0.000  0.000  0.000  0.000  0.000  0.000  0.001
    3  0.000  0.000  0.001  0.001  0.000  0.000  0.000  0.000  0.000  0.000  0.000  0.000  0.000  0.000  0.000  0.000  0.002
    4  0.000  0.000  0.001  0.001  0.000  0.000  0.000  0.000  0.000  0.000  0.000  0.000  0.000  0.000  0.000  0.000  0.002
    5  0.000  0.000  0.001  0.001  0.000  0.000  0.000  0.000  0.000  0.000  0.000  0.000  0.000  0.000  0.000  0.000  0.002
    6  0.000  0.001  0.000  0.000  0.000  0.000  0.000  0.000  0.000  0.000  0.000  0.000  0.000  0.000  0.000  0.000  0.001
    7  0.000  0.036  0.001  0.000  0.000  0.000  0.000  0.000  0.000  0.000  0.000  0.000  0.000  0.000  0.000  0.000  0.038
    8  0.000  0.004  0.000  0.000  0.000  0.000  0.000  0.000  0.000  0.000  0.000  0.000  0.000  0.000  0.000  0.000  0.004
    9  0.000  0.004  0.000  0.000  0.000  0.000  0.000  0.000  0.000  0.000  0.000  0.000  0.000  0.000  0.000  0.000  0.004
   10  0.000  0.036  0.001  0.000  0.000  0.000  0.000  0.000  0.000  0.000  0.000  0.000  0.000  0.000  0.000  0.000  0.038
   11  0.000  0.006  0.000  0.000  0.000  0.000  0.000  0.000  0.000  0.000  0.000  0.000  0.000  0.000  0.000  0.000  0.007
   12  0.000  0.045  0.002  0.000  0.000  0.000  0.000  0.000  0.000  0.000  0.000  0.000  0.000  0.000  0.000  0.000  0.046
   13  0.000  0.000  0.000  0.001  0.000  0.000  0.000  0.000  0.000  0.000  0.000  0.000  0.000  0.000  0.000  0.000  0.002
   14  0.000  0.021  0.000  0.000  0.000  0.000  0.000  0.000  0.000  0.000  0.000  0.000  0.000  0.000  0.000  0.000  0.022
   15  0.000  0.000  0.000  0.001  0.000  0.000  0.000  0.000  0.000  0.000  0.000  0.000  0.000  0.000  0.000  0.000  0.002
   16  0.000  0.021  0.000  0.000  0.000  0.000  0.000  0.000  0.000  0.000  0.000  0.000  0.000  0.000  0.000  0.000  0.022
   17  0.000  0.045  0.002  0.000  0.000  0.000  0.000  0.000  0.000  0.000  0.000  0.000  0.000  0.000  0.000  0.000  0.046
   18  0.000  0.004  0.000  0.000  0.000  0.000  0.000  0.000  0.000  0.000  0.000  0.000  0.000  0.000  0.000  0.000  0.004
   19  0.000  0.000  0.000  0.001  0.000  0.000  0.000  0.000  0.000  0.000  0.000  0.000  0.000  0.000  0.000  0.000  0.002
   20  0.000  0.001  0.000  0.000  0.000  0.000  0.000  0.000  0.000  0.000  0.000  0.000  0.000  0.000  0.000  0.000  0.001
   21  0.000  0.004  0.000  0.000  0.000  0.000  0.000  0.000  0.000  0.000  0.000  0.000  0.000  0.000  0.000  0.000  0.004
   22  0.000  0.045  0.002  0.000  0.000  0.000  0.000  0.000  0.000  0.000  0.000  0.000  0.000  0.000  0.000  0.000  0.046
   23  0.000  0.021  0.000  0.000  0.000  0.000  0.000  0.000  0.000  0.000  0.000  0.000  0.000  0.000  0.000  0.000  0.022
   24  0.000  0.036  0.001  0.000  0.000  0.000  0.000  0.000  0.000  0.000  0.000  0.000  0.000  0.000  0.000  0.000  0.038
   25  0.000  0.006  0.000  0.000  0.000  0.000  0.000  0.000  0.000  0.000  0.000  0.000  0.000  0.000  0.000  0.000  0.007
   26  0.000  0.021  0.000  0.000  0.000  0.000  0.000  0.000  0.000  0.000  0.000  0.000  0.000  0.000  0.000  0.000  0.022
   27  0.000  0.045  0.002  0.000  0.000  0.000  0.000  0.000  0.000  0.000  0.000  0.000  0.000  0.000  0.000  0.000  0.046
   28  0.000  0.000  0.000  0.001  0.000  0.000  0.000  0.000  0.000  0.000  0.000  0.000  0.000  0.000  0.000  0.000  0.002
   29  0.000  0.006  0.000  0.000  0.000  0.000  0.000  0.000  0.000  0.000  0.000  0.000  0.000  0.000  0.000  0.000  0.007
   30  0.000  0.028  0.001  0.000  0.000  0.000  0.000  0.000  0.000  0.000  0.000  0.000  0.000  0.000  0.000  0.000  0.029
   31  0.000  0.000  0.001  0.001  0.000  0.000  0.000  0.000  0.000  0.000  0.000  0.000  0.000  0.000  0.000  0.000  0.002
   32  0.000  0.036  0.001  0.000  0.000  0.000  0.000  0.000  0.000  0.000  0.000  0.000  0.000  0.000  0.000  0.000  0.038
   33  0.000  0.028  0.001  0.000  0.000  0.000  0.000  0.000  0.000  0.000  0.000  0.000  0.000  0.000  0.000  0.000  0.029
   34  0.000  0.028  0.001  0.000  0.000  0.000  0.000  0.000  0.000  0.000  0.000  0.000  0.000  0.000  0.000  0.000  0.029
   35  0.000  0.006  0.000  0.000  0.000  0.000  0.000  0.000  0.000  0.000  0.000  0.000  0.000  0.000  0.000  0.000  0.007
   36  0.000  0.028  0.001  0.000  0.000  0.000  0.000  0.000  0.000  0.000  0.000  0.000  0.000  0.000  0.000  0.000  0.029
   37  0.000  0.000  0.000  0.000  0.000  0.002  0.000  0.000  0.000  0.000  0.000  0.000  0.000  0.000  0.000  0.000  0.002
   38  0.000  0.000  0.000  0.000  0.000  0.001  0.000  0.000  0.000  0.000  0.000  0.000  0.000  0.000  0.000  0.000  0.002
   39  0.000  0.000  0.000  0.000  0.002  0.000  0.000  0.000  0.000  0.000  0.000  0.000  0.000  0.000  0.000  0.000  0.003
   40  0.000  0.000  0.000  0.000  0.000  0.002  0.000  0.000  0.000  0.000  0.000  0.000  0.000  0.000  0.000  0.000  0.002
   41  0.000  0.000  0.000  0.000  0.000  0.001  0.000  0.000  0.000  0.000  0.000  0.000  0.000  0.000  0.000  0.000  0.002
   42  0.000  0.000  0.000  0.000  0.002  0.000  0.000  0.000  0.000  0.000  0.000  0.000  0.000  0.000  0.000  0.000  0.003
   43  0.000  0.000  0.000  0.000  0.000  0.002  0.000  0.000  0.000  0.000  0.000  0.000  0.000  0.000  0.000  0.000  0.002
   44  0.000  0.000  0.000  0.000  0.000  0.001  0.000  0.000  0.000  0.000  0.000  0.000  0.000  0.000  0.000  0.000  0.002
   45  0.000  0.000  0.000  0.000  0.000  0.002  0.000  0.000  0.000  0.000  0.000  0.000  0.000  0.000  0.000  0.000  0.002
   46  0.000  0.000  0.000  0.000  0.002  0.000  0.000  0.000  0.000  0.000  0.000  0.000  0.000  0.000  0.000  0.000  0.003
   47  0.000  0.000  0.000  0.000  0.002  0.000  0.000  0.000  0.000  0.000  0.000  0.000  0.000  0.000  0.000  0.000  0.003
   48  0.000  0.000  0.000  0.000  0.000  0.001  0.000  0.000  0.000  0.000  0.000  0.000  0.000  0.000  0.000  0.000  0.002
   49  0.000  0.000  0.000  0.000  0.001  0.003  0.000  0.000  0.000  0.000  0.000  0.000  0.000  0.000  0.000  0.000  0.004
   50  0.000  0.000  0.000  0.000  0.000  0.014  0.000  0.000  0.000  0.000  0.000  0.000  0.000  0.000  0.000  0.000  0.015
   51  0.000  0.000  0.000  0.000  0.000  0.018  0.000  0.000  0.000  0.000  0.000  0.000  0.000  0.000  0.000  0.000  0.019
   52  0.000  0.000  0.000  0.000  0.001  0.003  0.000  0.000  0.000  0.000  0.000  0.000  0.000  0.000  0.000  0.000  0.004
   53  0.000  0.000  0.000  0.000  0.000  0.018  0.000  0.000  0.000  0.000  0.000  0.000  0.000  0.000  0.000  0.000  0.019
   54  0.000  0.000  0.000  0.000  0.000  0.014  0.000  0.000  0.000  0.000  0.000  0.000  0.000  0.000  0.000  0.000  0.015
   55  0.000  0.000  0.000  0.000  0.000  0.018  0.000  0.000  0.000  0.000  0.000  0.000  0.000  0.000  0.000  0.000  0.019
   56  0.000  0.000  0.000  0.000  0.000  0.018  0.000  0.000  0.000  0.000  0.000  0.000  0.000  0.000  0.000  0.000  0.019
   57  0.000  0.000  0.000  0.000  0.001  0.003  0.000  0.000  0.000  0.000  0.000  0.000  0.000  0.000  0.000  0.000  0.004
   58  0.000  0.000  0.000  0.000  0.000  0.014  0.000  0.000  0.000  0.000  0.000  0.000  0.000  0.000  0.000  0.000  0.015
   59  0.000  0.000  0.000  0.000  0.000  0.014  0.000  0.000  0.000  0.000  0.000  0.000  0.000  0.000  0.000  0.000  0.015
   60  0.000  0.000  0.000  0.000  0.001  0.003  0.000  0.000  0.000  0.000  0.000  0.000  0.000  0.000  0.000  0.000  0.004
tot    0.000  0.569  0.022  0.014  0.010  0.154  0.001  0.000  0.002  0.002  0.001  0.002  0.001  0.000  0.001  0.000  0.780
```

The filled states of r²SCAN, per eV and atom, summed from VASP's projections with a Gaussian of standard deviation 0.15 eV, and the two spectra in barns per eV and atom, are below. Rows with next to no filled states are left out.

| Binding energy (eV) | O s | O p | Si s | Si p | Si d | Si f | Cd s | Cd p | Cd d | At 1.5 keV | At 6 keV |
| --- | --- | --- | --- | --- | --- | --- | --- | --- | --- | --- | --- |
| -0.4 | 0.000 | 0.002 | 0.000 | 0.000 | 0.000 | 0.000 | 0.000 | 0.000 | 0.000 | 15.7 | 0.183 |
| -0.2 | 0.000 | 0.045 | 0.000 | 0.000 | 0.001 | 0.001 | 0.000 | 0.000 | 0.007 | 60.1 | 0.705 |
| 0.0 | 0.001 | 0.280 | 0.000 | 0.001 | 0.006 | 0.004 | 0.001 | 0.003 | 0.043 | 141 | 1.66 |
| 0.2 | 0.002 | 0.552 | 0.001 | 0.003 | 0.011 | 0.007 | 0.002 | 0.005 | 0.080 | 217 | 2.57 |
| 0.4 | 0.003 | 0.588 | 0.001 | 0.005 | 0.013 | 0.007 | 0.003 | 0.006 | 0.079 | 246 | 2.95 |
| 0.6 | 0.004 | 0.534 | 0.001 | 0.005 | 0.014 | 0.006 | 0.004 | 0.006 | 0.067 | 236 | 2.89 |
| 0.8 | 0.004 | 0.502 | 0.001 | 0.006 | 0.017 | 0.005 | 0.004 | 0.008 | 0.061 | 215 | 2.7 |
| 1.0 | 0.004 | 0.468 | 0.001 | 0.006 | 0.017 | 0.004 | 0.003 | 0.010 | 0.052 | 194 | 2.51 |
| 1.2 | 0.004 | 0.447 | 0.001 | 0.007 | 0.018 | 0.004 | 0.003 | 0.013 | 0.043 | 173 | 2.34 |
| 1.4 | 0.004 | 0.420 | 0.001 | 0.008 | 0.018 | 0.004 | 0.004 | 0.015 | 0.037 | 158 | 2.22 |
| 1.6 | 0.005 | 0.387 | 0.001 | 0.009 | 0.018 | 0.003 | 0.004 | 0.014 | 0.033 | 151 | 2.19 |
| 1.8 | 0.005 | 0.376 | 0.002 | 0.011 | 0.020 | 0.003 | 0.005 | 0.014 | 0.036 | 155 | 2.31 |
| 2.0 | 0.007 | 0.369 | 0.002 | 0.015 | 0.020 | 0.002 | 0.006 | 0.015 | 0.042 | 167 | 2.5 |
| 2.2 | 0.008 | 0.367 | 0.003 | 0.019 | 0.020 | 0.002 | 0.007 | 0.014 | 0.045 | 178 | 2.67 |
| 2.4 | 0.008 | 0.372 | 0.003 | 0.023 | 0.021 | 0.002 | 0.007 | 0.015 | 0.047 | 182 | 2.76 |
| 2.6 | 0.007 | 0.325 | 0.003 | 0.021 | 0.019 | 0.002 | 0.009 | 0.013 | 0.045 | 181 | 2.81 |
| 2.8 | 0.008 | 0.279 | 0.005 | 0.020 | 0.016 | 0.001 | 0.011 | 0.011 | 0.045 | 185 | 2.94 |
| 3.0 | 0.009 | 0.284 | 0.005 | 0.022 | 0.015 | 0.001 | 0.013 | 0.011 | 0.052 | 196 | 3.14 |
| 3.2 | 0.010 | 0.281 | 0.005 | 0.024 | 0.014 | 0.001 | 0.013 | 0.011 | 0.056 | 206 | 3.31 |
| 3.4 | 0.010 | 0.258 | 0.005 | 0.024 | 0.012 | 0.001 | 0.014 | 0.010 | 0.055 | 217 | 3.48 |
| 3.6 | 0.011 | 0.248 | 0.006 | 0.025 | 0.011 | 0.001 | 0.014 | 0.010 | 0.063 | 242 | 3.83 |
| 3.8 | 0.012 | 0.250 | 0.007 | 0.028 | 0.010 | 0.001 | 0.016 | 0.010 | 0.081 | 287 | 4.51 |
| 4.0 | 0.011 | 0.257 | 0.008 | 0.032 | 0.010 | 0.001 | 0.023 | 0.009 | 0.105 | 341 | 5.36 |
| 4.2 | 0.010 | 0.260 | 0.010 | 0.036 | 0.009 | 0.001 | 0.029 | 0.009 | 0.127 | 378 | 5.92 |
| 4.4 | 0.008 | 0.217 | 0.012 | 0.033 | 0.007 | 0.001 | 0.025 | 0.008 | 0.122 | 372 | 5.76 |
| 4.6 | 0.007 | 0.163 | 0.012 | 0.026 | 0.005 | 0.001 | 0.017 | 0.006 | 0.113 | 325 | 4.89 |
| 4.8 | 0.004 | 0.082 | 0.008 | 0.013 | 0.003 | 0.000 | 0.008 | 0.003 | 0.075 | 288 | 4.06 |
| 5.0 | 0.001 | 0.043 | 0.003 | 0.010 | 0.003 | 0.000 | 0.002 | 0.001 | 0.061 | 445 | 5.63 |
| 5.2 | 0.001 | 0.069 | 0.003 | 0.019 | 0.005 | 0.001 | 0.001 | 0.000 | 0.231 | 1080 | 13.2 |
| 5.4 | 0.002 | 0.085 | 0.005 | 0.020 | 0.006 | 0.000 | 0.002 | 0.000 | 0.829 | 2220 | 26.9 |
| 5.6 | 0.003 | 0.115 | 0.006 | 0.021 | 0.007 | 0.000 | 0.003 | 0.001 | 1.510 | 3290 | 39.9 |
| 5.8 | 0.004 | 0.157 | 0.006 | 0.027 | 0.008 | 0.000 | 0.004 | 0.002 | 1.512 | 3680 | 44.7 |
| 6.0 | 0.004 | 0.189 | 0.005 | 0.031 | 0.008 | 0.000 | 0.005 | 0.003 | 1.336 | 3470 | 42.2 |
| 6.2 | 0.003 | 0.218 | 0.006 | 0.037 | 0.007 | 0.000 | 0.005 | 0.003 | 1.192 | 2920 | 35.5 |
| 6.4 | 0.003 | 0.203 | 0.009 | 0.039 | 0.005 | 0.000 | 0.004 | 0.003 | 0.820 | 2100 | 25.6 |
| 6.6 | 0.004 | 0.127 | 0.016 | 0.022 | 0.003 | 0.000 | 0.004 | 0.001 | 0.361 | 1210 | 14.9 |
| 6.8 | 0.004 | 0.071 | 0.015 | 0.011 | 0.002 | 0.000 | 0.003 | 0.001 | 0.121 | 550 | 6.99 |
| 7.0 | 0.002 | 0.046 | 0.011 | 0.008 | 0.002 | 0.000 | 0.001 | 0.001 | 0.037 | 220 | 2.95 |
| 7.2 | 0.002 | 0.042 | 0.012 | 0.008 | 0.002 | 0.000 | 0.001 | 0.000 | 0.016 | 104 | 1.55 |
| 7.4 | 0.005 | 0.075 | 0.024 | 0.013 | 0.003 | 0.001 | 0.001 | 0.001 | 0.020 | 73.7 | 1.21 |
| 7.6 | 0.003 | 0.042 | 0.014 | 0.007 | 0.002 | 0.000 | 0.000 | 0.000 | 0.011 | 57.4 | 1 |
| 7.8 | 0.003 | 0.031 | 0.012 | 0.005 | 0.001 | 0.000 | 0.000 | 0.000 | 0.005 | 47.4 | 0.892 |
| 8.0 | 0.005 | 0.061 | 0.025 | 0.009 | 0.002 | 0.001 | 0.000 | 0.000 | 0.008 | 49.6 | 0.992 |
| 8.2 | 0.004 | 0.054 | 0.023 | 0.008 | 0.002 | 0.001 | 0.000 | 0.000 | 0.006 | 55.1 | 1.15 |
| 8.4 | 0.005 | 0.068 | 0.032 | 0.009 | 0.002 | 0.001 | 0.000 | 0.000 | 0.006 | 62.3 | 1.35 |
| 8.6 | 0.008 | 0.101 | 0.050 | 0.014 | 0.002 | 0.001 | 0.001 | 0.001 | 0.008 | 62.1 | 1.38 |
| 8.8 | 0.004 | 0.049 | 0.024 | 0.006 | 0.001 | 0.001 | 0.000 | 0.000 | 0.003 | 42.7 | 0.956 |
| 9.0 | 0.001 | 0.007 | 0.003 | 0.001 | 0.000 | 0.000 | 0.000 | 0.000 | 0.000 | 18 | 0.404 |
| 17.0 | 0.000 | 0.000 | 0.000 | 0.000 | 0.000 | 0.000 | 0.000 | 0.000 | 0.000 | 22.5 | 0.437 |
| 17.2 | 0.021 | 0.000 | 0.000 | 0.002 | 0.001 | 0.000 | 0.000 | 0.000 | 0.000 | 99.4 | 1.93 |
| 17.4 | 0.191 | 0.003 | 0.002 | 0.014 | 0.005 | 0.001 | 0.001 | 0.001 | 0.002 | 268 | 5.22 |
| 17.6 | 0.460 | 0.007 | 0.004 | 0.034 | 0.012 | 0.002 | 0.002 | 0.004 | 0.006 | 477 | 9.29 |
| 17.8 | 0.598 | 0.009 | 0.006 | 0.042 | 0.016 | 0.002 | 0.003 | 0.005 | 0.007 | 616 | 12 |
| 18.0 | 0.584 | 0.008 | 0.012 | 0.036 | 0.016 | 0.003 | 0.003 | 0.004 | 0.006 | 632 | 12.4 |
| 18.2 | 0.487 | 0.007 | 0.015 | 0.027 | 0.013 | 0.002 | 0.004 | 0.003 | 0.004 | 541 | 10.7 |
| 18.4 | 0.344 | 0.005 | 0.016 | 0.017 | 0.008 | 0.002 | 0.003 | 0.003 | 0.003 | 384 | 7.65 |
| 18.6 | 0.126 | 0.002 | 0.008 | 0.005 | 0.003 | 0.001 | 0.001 | 0.001 | 0.001 | 222 | 4.44 |
| 18.8 | 0.054 | 0.001 | 0.001 | 0.004 | 0.002 | 0.000 | 0.000 | 0.000 | 0.000 | 140 | 2.78 |
| 19.0 | 0.142 | 0.001 | 0.003 | 0.011 | 0.005 | 0.001 | 0.000 | 0.000 | 0.000 | 144 | 2.84 |
| 19.2 | 0.158 | 0.002 | 0.007 | 0.011 | 0.005 | 0.001 | 0.000 | 0.000 | 0.000 | 162 | 3.22 |
| 19.4 | 0.129 | 0.002 | 0.010 | 0.008 | 0.004 | 0.001 | 0.000 | 0.000 | 0.000 | 160 | 3.21 |
| 19.6 | 0.121 | 0.002 | 0.011 | 0.006 | 0.003 | 0.001 | 0.000 | 0.000 | 0.000 | 157 | 3.18 |
| 19.8 | 0.132 | 0.002 | 0.016 | 0.005 | 0.002 | 0.002 | 0.000 | 0.000 | 0.000 | 165 | 3.38 |
| 20.0 | 0.139 | 0.002 | 0.019 | 0.005 | 0.002 | 0.002 | 0.000 | 0.000 | 0.000 | 185 | 3.82 |
| 20.2 | 0.171 | 0.002 | 0.027 | 0.005 | 0.002 | 0.002 | 0.000 | 0.000 | 0.000 | 207 | 4.31 |
| 20.4 | 0.207 | 0.003 | 0.035 | 0.005 | 0.001 | 0.003 | 0.001 | 0.000 | 0.000 | 194 | 4.06 |
| 20.6 | 0.092 | 0.001 | 0.016 | 0.002 | 0.001 | 0.001 | 0.000 | 0.000 | 0.000 | 126 | 2.64 |
| 20.8 | 0.010 | 0.000 | 0.002 | 0.000 | 0.000 | 0.000 | 0.000 | 0.000 | 0.000 | 50 | 1.05 |

The peaks at 1.5 keV are below. A peak's place in LAK is the energy that has the same share of the electrons above it.

| Phase | Binding energy (eV) | In LAK (eV) | Height (b/eV per atom) | Made of |
| --- | --- | --- | --- | --- |
| CdSiO3 | 5.8 ± <0.1 | 5.8 | 3680 | Cd d 99% |
| CdSiO3 | 17.9 ± 0.5 | 18.4 | 640 | O s 94% |

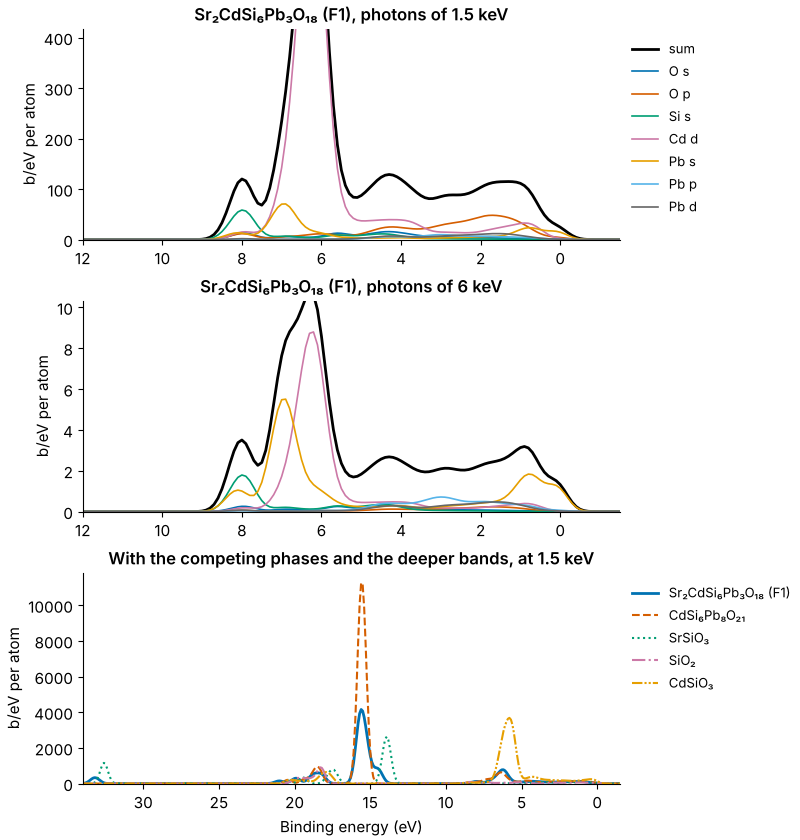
The valence photoemission of Sr2CdSi6Pb3O18 (F1) in r²SCAN without spin–orbit coupling, by orbital at two photon energies, and beside its competing phases. Each crystal's energies are counted from its own valence top, or Fermi level if it has no gap, and lines are drawn 0.6 eV wide. The first two panels are scaled to the upper band, so a deeper peak may run off them.

### Wall times

Each is the whole time from the start to the converged result. Like runs can differ several times over from one machine to another.

```
VASP, r²SCAN, valence states, Sr2CdSi6Pb3O18 (F1-1), 60 atoms, 500 eV, 4×3×3 k-points: 26.9 min on 16 virtual CPU cores (Intel(R) Xeon(R) Processor)
VASP, LAK, valence states, Sr2CdSi6Pb3O18 (F1-1), 60 atoms, 500 eV, 4×3×3 k-points: 30.9 min on 16 virtual CPU cores (AMD EPYC)
VASP, r²SCAN, valence states, Sr2CdSi6Pb3O18 (F1-7), 60 atoms, 500 eV, 4×3×3 k-points: 19.8 min on 16 virtual CPU cores (AMD EPYC)
VASP, LAK, valence states, Sr2CdSi6Pb3O18 (F1-7), 60 atoms, 500 eV, 4×3×3 k-points: 34.7 min on 16 virtual CPU cores (AMD EPYC)
VASP, r²SCAN, valence states, CdSi6Pb8O21, 72 atoms, 500 eV, 4×4×2 k-points: 40.5 min on 16 virtual CPU cores (AMD EPYC)
VASP, LAK, valence states, CdSi6Pb8O21, 72 atoms, 500 eV, 4×4×2 k-points: 37.1 min on 16 virtual CPU cores (AMD EPYC)
VASP, r²SCAN, valence states, SrSiO3, 30 atoms, 500 eV, 5×5×3 k-points: 3.5 min on 16 virtual CPU cores (AMD EPYC)
VASP, LAK, valence states, SrSiO3, 30 atoms, 500 eV, 5×5×3 k-points: 10.3 min on 16 virtual CPU cores (AMD EPYC)
VASP, r²SCAN, valence states, SiO2, 9 atoms, 500 eV, 7×7×5 k-points: 0.30 min on 16 virtual CPU cores (AMD EPYC)
VASP, LAK, valence states, SiO2, 9 atoms, 500 eV, 7×7×5 k-points: 0.77 min on 16 virtual CPU cores (AMD EPYC)
VASP, r²SCAN, valence states, CdSiO3, 60 atoms, 500 eV, 4×4×2 k-points: 14.4 min on 16 virtual CPU cores (AMD EPYC)
VASP, LAK, valence states, CdSiO3, 60 atoms, 500 eV, 4×4×2 k-points: 18.2 min on 16 virtual CPU cores (AMD EPYC)
```

## X-ray absorption at the K edges of Sr2CdSi6Pb3O18, polymorph F1

At a K edge an X-ray lifts a 1s electron into the empty states that have p character at the same atom. The edge's place follows the atom's charge, and its shape the neighbours' arrangement, so it is a fingerprint of the site that needs no long-range order. An electron-loss spectrum at small angles has the same shape.

The hole pulls those states down, so it is put in. For each absorbing site a supercell is converged in r²SCAN at a cutoff of 450 eV, with the atoms held and one electron taken from that atom's 1s shell. With that density held, many more bands are found on a mesh at least as fine, and VASP sums the dipole transitions into the imaginary permittivity ε₂. It prints that multiplied by the factor CH_AMPLIFICATION, and the cross-section is σ = ωε₂V/c, with V the supercell's volume.

A transition's energy is the cost of making the hole, plus the empty level's own energy, which in a metal is counted from the Fermi level. That holds a constant of the absorber's PAW file, so only differences between crystals have meaning. The absorbing atom can have a fuller PAW file than the others, with its hole or without, so one supercell's energy and count of electrons can differ from one absorbing element to the next. The holes are made on sites that are picked to differ in the ground state's core levels and in neighbours, and each stands for the sites that are most like it in both. Quadrupole transitions, spin–orbit coupling, vibrations, multiplets and the hole's lifetime are left out.

Orderings of polymorph F1: F1-1, P-1, 60 atoms, standing for orderings with 58% of the polymorph's weight at 300 K; F1-7, P1, 60 atoms, standing for orderings with 31% of the polymorph's weight at 300 K.

For reference, CdSi6Pb8O21, SrSiO3, SiO2 and CdSiO3 are relaxed in the same way and put through the same calculation. They made up the lowest mixture of competing phases at 0 K in the learned potential of the structure search. DFT may favour another mixture, so a sample that split could hold other phases, with other spectra.

### Sr2CdSi6Pb3O18, polymorph F1, ordering F1-1

Within 0.02 Å its space group is P-1, and its cell of 60 atoms has these vectors in Å, which fix x, y and z: a₁ = (8.4459, 0.0128, 0.0048); a₂ = (-1.7153, 9.5012, -0.0033); a₃ = (-0.0443, -3.4420, 10.3441). Each atom's number in VASP's tables for this cell (a supercell has its own), its site and its fractional coordinates are:

(This output is printed above, under “Field gradients at the nuclei of Sr2CdSi6Pb3O18, polymorph F1”.)

(This table is printed above, under “NMR shieldings of Sr2CdSi6Pb3O18, polymorph F1”.)

Its holes are made in a supercell of 60 atoms, in which a hole's images lie at least 8.4 Å away. The electron leaves the cell, whose charge a uniform background cancels.

With this electronic permittivity, from r²SCAN for independent particles, the images' energy is 0.639 eV.

(This output is printed above, under “Core-level photoemission of Sr2CdSi6Pb3O18, polymorph F1”.)

A hole in O1's 1s shell, on a 2×2×2 mesh. The settings with the hole are below, and then the last cycles without it and with it.

(This output is printed above, under “Core-level photoemission of Sr2CdSi6Pb3O18, polymorph F1”.)

The transitions use 656 bands on a 3×3×3 mesh, and are amplified 10000 times. These are VASP's rows round the strongest, with the energy in eV on its own scale and ε₂ along xx, yy and zz, cut of the off-diagonal columns, which aren't used:

```
    526.329469243578      0.974250964157      0.248298920696      0.715073369975
    526.351891384130      0.824105884930      0.210009113336      0.762888225365
    526.374313524683      0.890065775355      0.183762148834      0.800873376583
    526.396735665236      1.178548230158      0.191516860155      0.841142009842
    526.419157805788      1.494987319549      0.246231578452      0.909019878305
    526.441579946341      1.622304764397      0.333537168922      1.004216608810
    526.464002086894      1.554848298315      0.410224413819      1.065062282479
    526.486424227446      1.397927134260      0.425235325751      0.997469182451
    526.508846367999      1.163023492692      0.365482860320      0.792340471680
    526.531268508552      0.864782486153      0.276792193806      0.560536025350
    526.553690649104      0.669473722282      0.221651904104      0.425672629874
    526.576112789657      0.733181404800      0.223434086412      0.431497122993
    526.598534930210      0.967778457689      0.258208096804      0.538302549193
```

In the strongest row the mean of xx, yy and zz is 1.01, so before any further broadening σ = 526.5 eV × (1.01/10000) × 830 Å³/(ħc = 1973.3 eV Å) = 2.24 Mb, as 1 Å² is 100 Mb. The table's scale differs from the bands' by a constant, and on theirs that row is at 11.76 eV.

With the PAW file's arbitrary constant, the hole changes the energy by (-1049.026) − (-920.022) = -129.004 eV, and the lowest empty level is at 6.363 eV. So on the scale with that constant, which isn't the photon's energy, the transitions begin at -122.642 eV. This site stands for O1, O13, O14, O17.

A hole in O2's 1s shell, on a 2×2×2 mesh. The settings with the hole are below, and then the last cycles without it and with it.

(This output is printed above, under “Core-level photoemission of Sr2CdSi6Pb3O18, polymorph F1”.)

The transitions use 656 bands on a 3×3×3 mesh, and are amplified 10000 times. These are VASP's rows round the strongest, with the energy in eV on its own scale and ε₂ along xx, yy and zz, cut of the off-diagonal columns, which aren't used:

```
    524.250309033436      0.403070685339      0.351176272828      0.131596879407
    524.272832748204      0.504743523465      0.384441044456      0.120014484789
    524.295356462971      0.640403338405      0.510342397073      0.096803676695
    524.317880177739      0.899400187770      0.838991933705      0.097588898765
    524.340403892506      1.316230043179      1.356416259477      0.133991969698
    524.362927607273      1.690077193709      1.816697648897      0.175447382531
    524.385451322041      1.769049137110      1.935530572609      0.190285830936
    524.407975036808      1.548421420456      1.699700592032      0.189025021780
    524.430498751576      1.217867948460      1.325256137654      0.197920613071
    524.453022466343      0.948207832558      0.998980555396      0.218704478923
    524.475546181111      0.845386086976      0.824735972344      0.258251933927
    524.498069895878      0.929526444478      0.844933036338      0.361603427866
    524.520593610646      1.098621922027      0.988930300876      0.559672330929
```

In the strongest row the mean of xx, yy and zz is 1.3, so before any further broadening σ = 524.4 eV × (1.3/10000) × 830 Å³/(ħc = 1973.3 eV Å) = 2.86 Mb, as 1 Å² is 100 Mb. The table's scale differs from the bands' by a constant, and on theirs that row is at 9.68 eV.

With the PAW file's arbitrary constant, the hole changes the energy by (-1050.151) − (-920.016) = -130.135 eV, and the lowest empty level is at 6.015 eV. So on the scale with that constant, which isn't the photon's energy, the transitions begin at -124.120 eV. This site stands for O2.

A hole in O8's 1s shell, on a 2×2×2 mesh. The settings with the hole are below, and then the last cycles without it and with it.

(This output is printed above, under “Core-level photoemission of Sr2CdSi6Pb3O18, polymorph F1”.)

The transitions use 656 bands on a 3×3×3 mesh, and are amplified 10000 times. These are VASP's rows round the strongest, with the energy in eV on its own scale and ε₂ along xx, yy and zz, cut of the off-diagonal columns, which aren't used:

```
    525.715398418383      0.876344557021      0.847549022827      0.659147950334
    525.737898178084      0.860795111871      0.793272199957      0.602611602477
    525.760397937785      0.884534404113      0.835429531885      0.574935686743
    525.782897697486      0.888241275389      1.059674316694      0.577539030947
    525.805397457187      0.886215264489      1.471665202528      0.589150304606
    525.827897216888      0.916199080787      1.906466011647      0.579156340547
    525.850396976590      0.953618975164      2.125447494030      0.525647901083
    525.872896736291      0.966339459281      2.093689887393      0.451486612298
    525.895396495992      0.955490945681      1.996346494016      0.407849775822
    525.917896255693      0.913484422980      1.937453803671      0.403909483543
    525.940396015394      0.833603966856      1.851302926072      0.399710762021
    525.962895775095      0.761382250399      1.720480905516      0.371382444759
    525.985395534796      0.741851084649      1.640831220478      0.338944743934
```

In the strongest row the mean of xx, yy and zz is 1.2, so before any further broadening σ = 525.9 eV × (1.2/10000) × 830 Å³/(ħc = 1973.3 eV Å) = 2.66 Mb, as 1 Å² is 100 Mb. The table's scale differs from the bands' by a constant, and on theirs that row is at 11.15 eV.

With the PAW file's arbitrary constant, the hole changes the energy by (-1048.943) − (-920.015) = -128.928 eV, and the lowest empty level is at 6.533 eV. So on the scale with that constant, which isn't the photon's energy, the transitions begin at -122.395 eV. This site stands for O7, O8.

A hole in O10's 1s shell, on a 2×2×2 mesh. The settings with the hole are below, and then the last cycles without it and with it.

(This output is printed above, under “Core-level photoemission of Sr2CdSi6Pb3O18, polymorph F1”.)

The transitions use 656 bands on a 3×3×3 mesh, and are amplified 10000 times. These are VASP's rows round the strongest, with the energy in eV on its own scale and ε₂ along xx, yy and zz, cut of the off-diagonal columns, which aren't used:

```
    525.373269489873      0.375748631071      0.634594015653      1.006097069096
    525.395718804816      0.378759894185      0.686471004417      1.099453362034
    525.418168119759      0.397727451876      0.712832132923      1.107907512026
    525.440617434702      0.400928923131      0.732789837109      1.085124114710
    525.463066749644      0.380270808375      0.767104421461      1.169822228831
    525.485516064587      0.353861381325      0.804826364569      1.384499573986
    525.507965379530      0.331668482545      0.804378386752      1.578129440475
    525.530414694472      0.309662438634      0.743019283093      1.627407705734
    525.552864009415      0.289638368701      0.656013924981      1.570677811804
    525.575313324358      0.277750751870      0.596583884068      1.463656489682
    525.597762639301      0.272187354074      0.566389443536      1.295865488666
    525.620211954243      0.268133092432      0.535850357731      1.143577664041
    525.642661269186      0.257638203314      0.498306567554      1.149131328294
```

In the strongest row the mean of xx, yy and zz is 0.905, so before any further broadening σ = 525.5 eV × (0.905/10000) × 830 Å³/(ħc = 1973.3 eV Å) = 2 Mb, as 1 Å² is 100 Mb. The table's scale differs from the bands' by a constant, and on theirs that row is at 10.80 eV.

With the PAW file's arbitrary constant, the hole changes the energy by (-1050.533) − (-920.019) = -130.515 eV, and the lowest empty level is at 6.236 eV. So on the scale with that constant, which isn't the photon's energy, the transitions begin at -124.279 eV. This site stands for O10.

A hole in O11's 1s shell, on a 2×2×2 mesh. The settings with the hole are below, and then the last cycles without it and with it.

(This output is printed above, under “Core-level photoemission of Sr2CdSi6Pb3O18, polymorph F1”.)

The transitions use 656 bands on a 3×3×3 mesh, and are amplified 10000 times. These are VASP's rows round the strongest, with the energy in eV on its own scale and ε₂ along xx, yy and zz, cut of the off-diagonal columns, which aren't used:

```
    523.973223230758      0.208463543351      0.256731678154      0.437816242412
    523.995769503031      0.257672927867      0.321013942605      0.435610442993
    524.018315775303      0.299898105468      0.378755193273      0.417638680654
    524.040862047576      0.372228920764      0.457149899276      0.406797342117
    524.063408319849      0.523319459464      0.608502055733      0.457837759828
    524.085954592121      0.732743348752      0.808351037006      0.576798112494
    524.108500864394      0.885881199987      0.914985613105      0.662805934525
    524.131047136666      0.888664199725      0.830437546546      0.619933244290
    524.153593408939      0.794277708066      0.625776807624      0.484988510740
    524.176139681212      0.731520161212      0.419776866227      0.357822870321
    524.198685953484      0.763131431384      0.260725483411      0.287843653116
    524.221232225757      0.885522831328      0.158885149066      0.278387434792
    524.243778498029      1.067566840862      0.114407306008      0.308985755343
```

In the strongest row the mean of xx, yy and zz is 0.821, so before any further broadening σ = 524.1 eV × (0.821/10000) × 830 Å³/(ħc = 1973.3 eV Å) = 1.81 Mb, as 1 Å² is 100 Mb. The table's scale differs from the bands' by a constant, and on theirs that row is at 9.40 eV.

With the PAW file's arbitrary constant, the hole changes the energy by (-1050.695) − (-920.020) = -130.675 eV, and the lowest empty level is at 6.446 eV. So on the scale with that constant, which isn't the photon's energy, the transitions begin at -124.229 eV. This site stands for O11.

A hole in O12's 1s shell, on a 2×2×2 mesh. The settings with the hole are below, and then the last cycles without it and with it.

(This output is printed above, under “Core-level photoemission of Sr2CdSi6Pb3O18, polymorph F1”.)

The transitions use 656 bands on a 3×3×3 mesh, and are amplified 10000 times. These are VASP's rows round the strongest, with the energy in eV on its own scale and ε₂ along xx, yy and zz, cut of the off-diagonal columns, which aren't used:

```
    526.929327842736      0.300067430517      0.462954946986      0.890640696192
    526.951890989075      0.365377196948      0.471936631544      0.745053659939
    526.974454135414      0.456166191881      0.563124553521      0.799818503395
    526.997017281753      0.528294474600      0.714515550461      1.021915339774
    527.019580428092      0.561676560642      0.868157703730      1.242113821305
    527.042143574430      0.578258938511      1.005801513667      1.349693468681
    527.064706720769      0.588286932137      1.107315787375      1.381425221282
    527.087269867108      0.569921227660      1.115940119093      1.358976885475
    527.109833013447      0.517634665959      1.015673026330      1.243919367032
    527.132396159785      0.464432099324      0.886843516010      1.121999729934
    527.154959306124      0.438654357347      0.818329839317      1.164548821373
    527.177522452463      0.433243096108      0.807391910237      1.366597536281
    527.200085598802      0.423059409993      0.784090496944      1.507259114732
```

In the strongest row the mean of xx, yy and zz is 1.03, so before any further broadening σ = 527.1 eV × (1.03/10000) × 830 Å³/(ħc = 1973.3 eV Å) = 2.27 Mb, as 1 Å² is 100 Mb. The table's scale differs from the bands' by a constant, and on theirs that row is at 12.36 eV.

With the PAW file's arbitrary constant, the hole changes the energy by (-1050.634) − (-920.020) = -130.614 eV, and the lowest empty level is at 6.379 eV. So on the scale with that constant, which isn't the photon's energy, the transitions begin at -124.235 eV. This site stands for O12, O18.

A hole in O15's 1s shell, on a 2×2×2 mesh. The settings with the hole are below, and then the last cycles without it and with it.

(This output is printed above, under “Core-level photoemission of Sr2CdSi6Pb3O18, polymorph F1”.)

The transitions use 656 bands on a 3×3×3 mesh, and are amplified 10000 times. These are VASP's rows round the strongest, with the energy in eV on its own scale and ε₂ along xx, yy and zz, cut of the off-diagonal columns, which aren't used:

```
    524.255637483731      0.990085701665      0.486377335034      0.321768477314
    524.278171483640      1.445850670997      0.580399855465      0.409422093164
    524.300705483550      1.740915921735      0.608137715119      0.419319637643
    524.323239483459      1.837040838706      0.522913505467      0.417615963116
    524.345773483369      1.810407103730      0.433944409956      0.557951941422
    524.368307483279      1.675752743928      0.443892824982      0.900537213025
    524.390841483188      1.432685348543      0.526956600448      1.265965602581
    524.413375483098      1.125959046356      0.580740103676      1.387318241551
    524.435909483008      0.839773683258      0.550401939092      1.240049442960
    524.458443482917      0.689213022328      0.469244760018      1.050522054332
    524.480977482827      0.709304810534      0.385341202548      0.977573040228
    524.503511482737      0.778924121795      0.307835888225      0.951165551530
    524.526045482646      0.743436331707      0.234794530881      0.826176109345
```

In the strongest row the mean of xx, yy and zz is 1.08, so before any further broadening σ = 524.4 eV × (1.08/10000) × 830 Å³/(ħc = 1973.3 eV Å) = 2.37 Mb, as 1 Å² is 100 Mb. The table's scale differs from the bands' by a constant, and on theirs that row is at 9.69 eV.

With the PAW file's arbitrary constant, the hole changes the energy by (-1050.269) − (-920.018) = -130.251 eV, and the lowest empty level is at 6.020 eV. So on the scale with that constant, which isn't the photon's energy, the transitions begin at -124.232 eV. This site stands for O4, O5, O9, O15.

A hole in O16's 1s shell, on a 2×2×2 mesh. The settings with the hole are below, and then the last cycles without it and with it.

(This output is printed above, under “Core-level photoemission of Sr2CdSi6Pb3O18, polymorph F1”.)

The transitions use 656 bands on a 3×3×3 mesh, and are amplified 10000 times. These are VASP's rows round the strongest, with the energy in eV on its own scale and ε₂ along xx, yy and zz, cut of the off-diagonal columns, which aren't used:

```
    524.463107421581      0.451679617916      1.491690895769      0.442244030709
    524.485676364335      0.465868868625      1.949952699981      0.630816962645
    524.508245307090      0.500935402494      2.341049974318      0.775862099718
    524.530814249844      0.534284608637      2.501604678006      0.903573893930
    524.553383192599      0.571634597393      2.588980034248      1.082826996124
    524.575952135354      0.603238446444      2.867145876006      1.307913818504
    524.598521078108      0.601371793725      3.253354849209      1.450748294471
    524.621090020863      0.521209334963      3.219617811631      1.325515135420
    524.643658963617      0.359318935383      2.514095971404      0.919476447665
    524.666227906372      0.196548851756      1.669656724311      0.472309433273
    524.688796849126      0.117189344822      1.345568832843      0.209043533561
    524.711365791881      0.127908548001      1.547684371983      0.145615633093
    524.733934734636      0.181653626862      1.797350542972      0.180104366960
```

In the strongest row the mean of xx, yy and zz is 1.77, so before any further broadening σ = 524.6 eV × (1.77/10000) × 830 Å³/(ħc = 1973.3 eV Å) = 3.9 Mb, as 1 Å² is 100 Mb. The table's scale differs from the bands' by a constant, and on theirs that row is at 9.89 eV.

With the PAW file's arbitrary constant, the hole changes the energy by (-1050.523) − (-920.016) = -130.506 eV, and the lowest empty level is at 6.379 eV. So on the scale with that constant, which isn't the photon's energy, the transitions begin at -124.127 eV. This site stands for O3, O6, O16.

A hole in Si6's 1s shell, on a 2×2×2 mesh. The settings with the hole are below, and then the last cycles without it and with it.

```
ENCUT = 450
LREAL = Auto
NBANDS = 189
ISMEAR = 0
SIGMA = 0.03
NELECT = 360.0
METAGGA = R2SCAN
ICORELEVEL = 2
CLNT = 2
CLN = 1
CLL = 0
CLZ = 1

       N       E                     dE             d eps       ncg     rms          rms(c)
DAV:   7    -0.919242147425E+03   -0.17472E-04   -0.68677E-04  3536   0.946E-02    0.607E-02
DAV:   8    -0.919242126103E+03    0.21322E-04   -0.12153E-04  1792   0.447E-02
   1 F= -.91924213E+03 E0= -.91924213E+03  d E =-.305151E-18
the core state eigenenergies are
  37-  1s  -1803.9453

       N       E                     dE             d eps       ncg     rms          rms(c)
DAV:  14    -0.136529043112E+04    0.83565E-04   -0.28702E-04  3016   0.791E-02    0.760E-02
DAV:  15    -0.136529041503E+04    0.16093E-04   -0.43175E-04  3096   0.658E-02
   1 F= -.13652904E+04 E0= -.13652904E+04  d E =-.335375-144
```

The transitions use 656 bands on a 3×3×3 mesh, and are amplified 100000 times. These are VASP's rows round the strongest, with the energy in eV on its own scale and ε₂ along xx, yy and zz, cut of the off-diagonal columns, which aren't used:

```
   1795.114509982050      1.219495706061      0.381377420153      0.321585296450
   1795.152593089241      1.633112377121      0.512240321204      0.282246215345
   1795.190676196431      2.140324809085      0.591721199296      0.442693992429
   1795.228759303622      2.289401305357      0.510362232626      0.558812878854
   1795.266842410812      2.453089182913      0.560216844787      0.416595770323
   1795.304925518003      3.401767308117      0.789241884783      0.317703651985
   1795.343008625193      3.716743814761      0.884626474738      0.328301941374
   1795.381091732384      2.921969790114      0.820821161078      0.342245291118
   1795.419174839574      2.564331817703      0.785168509811      0.365869050560
   1795.457257946764      2.297295721579      0.781016875064      0.464789559498
   1795.495341053955      1.979722299866      0.913339675980      0.625327642875
   1795.533424161145      1.387306587712      1.013281255463      0.590012942716
   1795.571507268336      0.882073015318      1.044083105728      0.383137425165
```

In the strongest row the mean of xx, yy and zz is 1.64, so before any further broadening σ = 1795.3 eV × (1.64/100000) × 830 Å³/(ħc = 1973.3 eV Å) = 1.24 Mb, as 1 Å² is 100 Mb. The table's scale differs from the bands' by a constant, and on theirs that row is at 8.66 eV.

With the PAW file's arbitrary constant, the hole changes the energy by (-1365.290) − (-919.242) = -446.048 eV, and the lowest empty level is at 6.460 eV. So on the scale with that constant, which isn't the photon's energy, the transitions begin at -439.588 eV. This site stands for Si1, Si2, Si3, Si4, Si5, Si6.

A hole in Sr1's 1s shell, on a 2×2×2 mesh. The settings with the hole are below, and then the last cycles without it and with it.

```
ENCUT = 450
LREAL = Auto
NBANDS = 185
ISMEAR = 0
SIGMA = 0.03
METAGGA = R2SCAN
ICORELEVEL = 2
CLNT = 3
CLN = 1
CLL = 0
CLZ = 1
NELECT = 352.0

       N       E                     dE             d eps       ncg     rms          rms(c)
DAV:   7    -0.924752958017E+03   -0.56093E-06   -0.12504E-03  3440   0.130E-01    0.762E-02
DAV:   8    -0.924752945387E+03    0.12630E-04   -0.19653E-04  1936   0.508E-02
   1 F= -.92475295E+03 E0= -.92475295E+03  d E =-.183287E-23
the core state eigenenergies are
  49-  1s -16009.2168  2s  -2176.1063  2p  -1937.3029  3s   -335.5795  3p   -257.2311
       3d   -127.4881

       N       E                     dE             d eps       ncg     rms          rms(c)
DAV:  48    -0.670646970789E+03    0.55639E-03   -0.16016E-04  1768   0.304E-02    0.283E-02
DAV:  49    -0.670646981914E+03   -0.11125E-04   -0.77624E-05  1760   0.265E-02
   1 F= -.67064698E+03 E0= -.67064698E+03  d E =-.691019E-13
```

The transitions use 656 bands on a 3×3×3 mesh, and are amplified 1e+07 times. These are VASP's rows round the strongest, with the energy in eV on its own scale and ε₂ along xx, yy and zz, cut of the off-diagonal columns, which aren't used:

```
  15948.408044096637      0.261668942388      0.279669286199      0.970871373513
  15948.432902913140      0.271077956590      0.305660693179      1.069013113868
  15948.457761729644      0.255196417779      0.318486552399      1.234228160747
  15948.482620546147      0.250198375665      0.315764747405      1.391227157066
  15948.507479362652      0.290918311753      0.319619999874      1.453228927281
  15948.532338179155      0.375054770303      0.321671896764      1.430139161967
  15948.557196995658      0.445842587109      0.299560292689      1.402065566887
  15948.582055812161      0.444424869697      0.268199279325      1.354028825387
  15948.606914628666      0.392275065671      0.257495029142      1.242333054173
  15948.631773445170      0.351014333835      0.272763393255      1.130527725918
  15948.656632261673      0.331934663107      0.298313537000      1.130074122088
  15948.681491078176      0.320391899356      0.310898500017      1.196980878260
  15948.706349894681      0.307607292007      0.315915288111      1.150120969726
```

In the strongest row the mean of xx, yy and zz is 0.716, so before any further broadening σ = 15948.6 eV × (0.716/1e+07) × 830 Å³/(ħc = 1973.3 eV Å) = 0.048 Mb, as 1 Å² is 100 Mb. The table's scale differs from the bands' by a constant, and on theirs that row is at 14.49 eV.

With the PAW file's arbitrary constant, the hole changes the energy by (-670.647) − (-924.753) = 254.106 eV, and the lowest empty level is at 6.433 eV. So on the scale with that constant, which isn't the photon's energy, the transitions begin at 260.538 eV. This site stands for Sr1.

A hole in Sr2's 1s shell, on a 2×2×2 mesh. The settings with the hole are below, and then the last cycles without it and with it.

```
ENCUT = 450
LREAL = Auto
NBANDS = 185
ISMEAR = 0
SIGMA = 0.03
METAGGA = R2SCAN
ICORELEVEL = 2
CLNT = 3
CLN = 1
CLL = 0
CLZ = 1
NELECT = 352.0

       N       E                     dE             d eps       ncg     rms          rms(c)
DAV:   7    -0.924760345159E+03    0.25305E-04   -0.13659E-03  3336   0.137E-01    0.764E-02
DAV:   8    -0.924760339938E+03    0.52210E-05   -0.22531E-04  2368   0.521E-02
   1 F= -.92476034E+03 E0= -.92476034E+03  d E =-.234228E-24
the core state eigenenergies are
  49-  1s -16008.8805  2s  -2175.7843  2p  -1936.9789  3s   -335.2841  3p   -256.9362
       3d   -127.1934

       N       E                     dE             d eps       ncg     rms          rms(c)
DAV:  29    -0.670964978000E+03   -0.12545E-03   -0.62606E-05  1760   0.208E-02    0.159E-01
DAV:  30    -0.670964921835E+03    0.56165E-04   -0.26419E-05  1696   0.130E-02
   1 F= -.67096492E+03 E0= -.67096492E+03  d E =-.467765E-34
```

The transitions use 656 bands on a 3×3×3 mesh, and are amplified 1e+07 times. These are VASP's rows round the strongest, with the energy in eV on its own scale and ε₂ along xx, yy and zz, cut of the off-diagonal columns, which aren't used:

```
  15954.289366479132      0.305578618934      0.436500373017      0.543562230634
  15954.314222457808      0.351859273786      0.410358061020      0.493203673373
  15954.339078436486      0.400800433750      0.404965952153      0.490236954896
  15954.363934415163      0.446594068179      0.438201720563      0.492367355264
  15954.388790393841      0.534154575477      0.477500741446      0.447195901678
  15954.413646372517      0.703775548995      0.502249603405      0.392063303201
  15954.438502351195      0.840288887990      0.507432559281      0.387691448319
  15954.463358329873      0.797443352479      0.494860234746      0.425439913222
  15954.488214308551      0.650843299115      0.478644633675      0.473742487650
  15954.513070287227      0.572766377775      0.454780646034      0.526934057503
  15954.537926265904      0.581379554006      0.409446198206      0.585861551214
  15954.562782244582      0.592155369461      0.361131165332      0.613179856432
  15954.587638223260      0.555043387962      0.338027745370      0.562654424806
```

In the strongest row the mean of xx, yy and zz is 0.578, so before any further broadening σ = 15954.4 eV × (0.578/1e+07) × 830 Å³/(ħc = 1973.3 eV Å) = 0.0388 Mb, as 1 Å² is 100 Mb. The table's scale differs from the bands' by a constant, and on theirs that row is at 20.37 eV.

With the PAW file's arbitrary constant, the hole changes the energy by (-670.965) − (-924.760) = 253.795 eV, and the lowest empty level is at 6.527 eV. So on the scale with that constant, which isn't the photon's energy, the transitions begin at 260.323 eV. This site stands for Sr2.

A hole in Cd1's 1s shell, on a 2×2×2 mesh. The settings with the hole are below, and then the last cycles without it and with it.

```
ENCUT = 450
LREAL = Auto
NBANDS = 185
ISMEAR = 0
SIGMA = 0.03
METAGGA = R2SCAN
ICORELEVEL = 2
CLNT = 4
CLN = 1
CLL = 0
CLZ = 1
NELECT = 352.0

       N       E                     dE             d eps       ncg     rms          rms(c)
DAV:   6    -0.920091925476E+03    0.24662E-03   -0.51123E-03  4576   0.260E-01    0.146E-01
DAV:   7    -0.920091904267E+03    0.21209E-04   -0.49860E-04  3200   0.797E-02
   1 F= -.92009190E+03 E0= -.92009190E+03  d E =-.347886E-17
the core state eigenenergies are
  53-  1s -26623.0849  2s  -3968.6724  2p  -3566.0813  3s   -742.9577  3p   -609.6568
       3d   -401.0068  4s   -104.0193  4p    -64.4561

       N       E                     dE             d eps       ncg     rms          rms(c)
DAV:  14    -0.621606013407E+03    0.12071E-03   -0.49867E-04  2720   0.786E-02    0.732E-02
DAV:  15    -0.621606006781E+03    0.66263E-05   -0.93929E-05  1824   0.369E-02
   1 F= -.62160601E+03 E0= -.62160601E+03  d E =-.240745E-12
```

The transitions use 656 bands on a 3×3×3 mesh, and are amplified 3e+07 times. These are VASP's rows round the strongest, with the energy in eV on its own scale and ε₂ along xx, yy and zz, cut of the off-diagonal columns, which aren't used:

```
  26529.596327756539      0.187486377918      3.041581652666      2.141352719957
  26529.621094706945      0.186755589069      3.667409428960      2.757830832041
  26529.645861657351      0.161996433802      3.455422447534      2.896122435043
  26529.670628607757      0.174405433237      2.969710957557      2.787064295852
  26529.695395558163      0.263528222203      2.921371844200      2.812674084955
  26529.720162508569      0.420323958204      3.340417423867      3.037397019609
  26529.744929458975      0.549859383187      3.627726496051      3.095609291554
  26529.769696409378      0.555036666497      3.287309240950      2.643815991891
  26529.794463359784      0.484911517125      2.438874314393      1.857210069514
  26529.819230310190      0.475611412172      1.595481786708      1.165877469771
  26529.843997260596      0.633158068566      1.087771835950      0.769851326906
  26529.868764211002      1.033793710389      0.869792340163      0.718645912739
  26529.893531161408      1.645976601597      0.763484650261      0.991711310335
```

In the strongest row the mean of xx, yy and zz is 2.42, so before any further broadening σ = 26529.7 eV × (2.42/3e+07) × 830 Å³/(ħc = 1973.3 eV Å) = 0.0902 Mb, as 1 Å² is 100 Mb. The table's scale differs from the bands' by a constant, and on theirs that row is at 9.75 eV.

With the PAW file's arbitrary constant, the hole changes the energy by (-621.606) − (-920.092) = 298.486 eV, and the lowest empty level is at 5.323 eV. So on the scale with that constant, which isn't the photon's energy, the transitions begin at 303.809 eV. This site stands for Cd1.

### Sr2CdSi6Pb3O18, polymorph F1, ordering F1-7

Within 0.02 Å its space group is P1, and its cell of 60 atoms has these vectors in Å, which fix x, y and z: a₁ = (8.4392, 0.0057, 0.0025); a₂ = (-1.7064, 9.4995, -0.0071); a₃ = (-0.0327, -3.3462, 10.3362). Each atom's number in VASP's tables for this cell (a supercell has its own), its site and its fractional coordinates are:

(This output is printed above, under “Field gradients at the nuclei of Sr2CdSi6Pb3O18, polymorph F1”.)

(This table is printed above, under “NMR shieldings of Sr2CdSi6Pb3O18, polymorph F1”.)

Its holes are made in a supercell of 60 atoms, in which a hole's images lie at least 8.4 Å away. The electron leaves the cell, whose charge a uniform background cancels.

With this electronic permittivity, from r²SCAN for independent particles, the images' energy is 0.636 eV.

```
  frequency dependent      REAL DIELECTRIC FUNCTION (independent particle, no local field effects) density-density
     E(ev)        X           Y           Z
  ------------------------------------------------
    0.000000    3.447397    3.360821    3.359510
```

Only the diagonal is shown and used.

A hole in O4's 1s shell, on a 2×2×2 mesh. The settings with the hole are below, and then the last cycles without it and with it.

(This output is printed above, under “Core-level photoemission of Sr2CdSi6Pb3O18, polymorph F1”.)

The transitions use 656 bands on a 3×3×3 mesh, and are amplified 10000 times. These are VASP's rows round the strongest, with the energy in eV on its own scale and ε₂ along xx, yy and zz, cut of the off-diagonal columns, which aren't used:

```
    523.909707174982      0.755588908992      0.818776985435      0.478361649136
    523.932246603454      0.930417056679      0.985257460953      0.559556162386
    523.954786031926      1.161748166202      1.145225796204      0.625000452297
    523.977325460398      1.603483715578      1.234269874606      0.631432441464
    523.999864888870      2.306877385092      1.286287603486      0.589012331368
    524.022404317342      3.055862424781      1.347104534986      0.537141822554
    524.044943745814      3.475431039158      1.379437124643      0.486087095949
    524.067483174286      3.326844512866      1.297140624986      0.410296559896
    524.090022602758      2.748280068833      1.099172183609      0.304850082164
    524.112562031230      2.152961124784      0.888887462178      0.211748508662
    524.135101459702      1.799930833889      0.731238893843      0.165370634570
    524.157640888174      1.674705948021      0.620729907528      0.150046458188
    524.180180316646      1.739830412989      0.562893213946      0.135791927613
```

In the strongest row the mean of xx, yy and zz is 1.78, so before any further broadening σ = 524.0 eV × (1.78/10000) × 829 Å³/(ħc = 1973.3 eV Å) = 3.92 Mb, as 1 Å² is 100 Mb. The table's scale differs from the bands' by a constant, and on theirs that row is at 9.34 eV.

With the PAW file's arbitrary constant, the hole changes the energy by (-1050.138) − (-919.942) = -130.196 eV, and the lowest empty level is at 6.254 eV. So on the scale with that constant, which isn't the photon's energy, the transitions begin at -123.941 eV. This site stands for O4, O14, O31, O34.

A hole in O16's 1s shell, on a 2×2×2 mesh. The settings with the hole are below, and then the last cycles without it and with it.

(This output is printed above, under “Core-level photoemission of Sr2CdSi6Pb3O18, polymorph F1”.)

The transitions use 656 bands on a 3×3×3 mesh, and are amplified 10000 times. These are VASP's rows round the strongest, with the energy in eV on its own scale and ε₂ along xx, yy and zz, cut of the off-diagonal columns, which aren't used:

```
    524.081467733680      0.798494131485      0.948545702194      0.892255426931
    524.104020699583      1.132328872098      0.960329239273      1.321737337231
    524.126573665485      1.528070121420      0.964356138841      1.863818086340
    524.149126631388      1.881119337230      1.058791639063      2.432911076011
    524.171679597291      2.118022504995      1.226721400100      2.953138069671
    524.194232563193      2.238905566859      1.375048704335      3.364237157695
    524.216785529096      2.181779131428      1.376654016473      3.431147511190
    524.239338494998      1.826540371231      1.137343260662      2.889574937559
    524.261891460901      1.226384476004      0.729641737994      1.890942681177
    524.284444426804      0.631158514784      0.350595229994      0.929931698506
    524.306997392706      0.244062458323      0.125740210591      0.337940975787
    524.329550358609      0.085399493071      0.046160615654      0.096371458326
    524.352103324512      0.089452188149      0.065440736118      0.050708290923
```

In the strongest row the mean of xx, yy and zz is 2.33, so before any further broadening σ = 524.2 eV × (2.33/10000) × 829 Å³/(ħc = 1973.3 eV Å) = 5.13 Mb, as 1 Å² is 100 Mb. The table's scale differs from the bands' by a constant, and on theirs that row is at 9.51 eV.

With the PAW file's arbitrary constant, the hole changes the energy by (-1050.357) − (-919.944) = -130.413 eV, and the lowest empty level is at 6.284 eV. So on the scale with that constant, which isn't the photon's energy, the transitions begin at -124.129 eV. This site stands for O8, O15, O16, O22, O30.

A hole in O18's 1s shell, on a 2×2×2 mesh. The settings with the hole are below, and then the last cycles without it and with it.

(This output is printed above, under “Core-level photoemission of Sr2CdSi6Pb3O18, polymorph F1”.)

The transitions use 656 bands on a 3×3×3 mesh, and are amplified 10000 times. These are VASP's rows round the strongest, with the energy in eV on its own scale and ε₂ along xx, yy and zz, cut of the off-diagonal columns, which aren't used:

```
    525.228521528160      0.622617190222      2.096401176469      0.499858490087
    525.251007910387      0.600939363258      2.474055076719      0.464040683466
    525.273494292614      0.640993244070      2.691708837385      0.444450527908
    525.295980674841      0.741879108485      2.866586889708      0.413996457162
    525.318467057068      0.868502060314      3.141750685667      0.389347455771
    525.340953439295      0.984532418346      3.463071286457      0.413174187551
    525.363439821522      1.058696085036      3.536958385855      0.483087341874
    525.385926203749      1.046289976709      3.169748506485      0.519854533924
    525.408412585976      0.954941629948      2.561873533212      0.471113004106
    525.430898968203      0.886797290839      2.078527927961      0.402377708835
    525.453385350430      0.915296978342      1.861352142287      0.401222587264
    525.475871732657      0.979731653310      1.798205817739      0.461284489610
    525.498358114884      0.993858954288      1.771444927396      0.526691250181
```

In the strongest row the mean of xx, yy and zz is 1.69, so before any further broadening σ = 525.4 eV × (1.69/10000) × 829 Å³/(ħc = 1973.3 eV Å) = 3.73 Mb, as 1 Å² is 100 Mb. The table's scale differs from the bands' by a constant, and on theirs that row is at 10.66 eV.

With the PAW file's arbitrary constant, the hole changes the energy by (-1048.855) − (-919.945) = -128.910 eV, and the lowest empty level is at 6.474 eV. So on the scale with that constant, which isn't the photon's energy, the transitions begin at -122.436 eV. This site stands for O9, O10, O11, O18, O19, O27, O36.

A hole in O21's 1s shell, on a 2×2×2 mesh. The settings with the hole are below, and then the last cycles without it and with it.

(This output is printed above, under “Core-level photoemission of Sr2CdSi6Pb3O18, polymorph F1”.)

The transitions use 656 bands on a 3×3×3 mesh, and are amplified 10000 times. These are VASP's rows round the strongest, with the energy in eV on its own scale and ε₂ along xx, yy and zz, cut of the off-diagonal columns, which aren't used:

```
    524.433335916068      2.425551389675      1.080672267728      0.364033644831
    524.455745205774      2.916740908258      1.063599874238      0.513657584963
    524.478154495480      3.210676044846      1.006401757196      0.624862058930
    524.500563785186      3.256613340962      1.006661546212      0.648946217974
    524.522973074892      3.478669051978      1.170913866628      0.647619800959
    524.545382364599      4.026984954279      1.445474175030      0.684155146271
    524.567791654305      4.396185336537      1.629468156875      0.719730949638
    524.590200944011      3.968102031193      1.503009581987      0.660391295713
    524.612610233717      2.757636092941      1.053168059382      0.479949765805
    524.635019523423      1.424066795385      0.540271601011      0.263166758698
    524.657428813130      0.553893541962      0.215214722681      0.111924434352
    524.679838102836      0.227491549212      0.111806743733      0.053745613166
    524.702247392542      0.244184909690      0.143585790581      0.060278632568
```

In the strongest row the mean of xx, yy and zz is 2.25, so before any further broadening σ = 524.6 eV × (2.25/10000) × 829 Å³/(ħc = 1973.3 eV Å) = 4.95 Mb, as 1 Å² is 100 Mb. The table's scale differs from the bands' by a constant, and on theirs that row is at 9.86 eV.

With the PAW file's arbitrary constant, the hole changes the energy by (-1050.332) − (-919.945) = -130.388 eV, and the lowest empty level is at 6.063 eV. So on the scale with that constant, which isn't the photon's energy, the transitions begin at -124.324 eV. This site stands for O5, O6, O13, O21, O26.

A hole in O25's 1s shell, on a 2×2×2 mesh. The settings with the hole are below, and then the last cycles without it and with it.

(This output is printed above, under “Core-level photoemission of Sr2CdSi6Pb3O18, polymorph F1”.)

The transitions use 656 bands on a 3×3×3 mesh, and are amplified 10000 times. These are VASP's rows round the strongest, with the energy in eV on its own scale and ε₂ along xx, yy and zz, cut of the off-diagonal columns, which aren't used:

```
    524.292998682118      0.277007775417      0.056913868681      0.103672135508
    524.315430509067      0.199502454023      0.135012688052      0.193528664085
    524.337862336015      0.274361900881      0.304221989719      0.354511753780
    524.360294162964      0.468558066338      0.585507964637      0.541107353405
    524.382725989912      0.754954194445      0.970664745648      0.720144503023
    524.405157816861      1.061424631584      1.348236362685      0.861502609821
    524.427589643809      1.241957374218      1.512255597555      0.920738810273
    524.450021470758      1.196927880324      1.358540819806      0.924888680491
    524.472453297706      0.993797356939      1.045187294559      1.001564990451
    524.494885124654      0.796886013974      0.840797149171      1.229697961529
    524.517316951603      0.664373693837      0.810038534339      1.470505061439
    524.539748778551      0.516012554705      0.780286160027      1.456792498336
    524.562180605500      0.318701655159      0.620286153469      1.112286334428
```

In the strongest row the mean of xx, yy and zz is 1.22, so before any further broadening σ = 524.4 eV × (1.22/10000) × 829 Å³/(ħc = 1973.3 eV Å) = 2.7 Mb, as 1 Å² is 100 Mb. The table's scale differs from the bands' by a constant, and on theirs that row is at 9.72 eV.

With the PAW file's arbitrary constant, the hole changes the energy by (-1050.697) − (-919.948) = -130.749 eV, and the lowest empty level is at 6.370 eV. So on the scale with that constant, which isn't the photon's energy, the transitions begin at -124.379 eV. This site stands for O23, O25.

A hole in O28's 1s shell, on a 2×2×2 mesh. The settings with the hole are below, and then the last cycles without it and with it.

(This output is printed above, under “Core-level photoemission of Sr2CdSi6Pb3O18, polymorph F1”.)

The transitions use 656 bands on a 3×3×3 mesh, and are amplified 10000 times. These are VASP's rows round the strongest, with the energy in eV on its own scale and ε₂ along xx, yy and zz, cut of the off-diagonal columns, which aren't used:

```
    525.170261267707      0.484839361345      1.409494078765      0.640145191205
    525.192718372688      0.408586152697      1.385173592995      0.656493353746
    525.215175477670      0.336636098905      1.531087817870      0.751258419347
    525.237632582652      0.291325881647      1.714818005181      0.891065051643
    525.260089687633      0.274874752113      1.821898397500      0.995488987536
    525.282546792615      0.279266956151      1.880615141041      1.014245150308
    525.305003897597      0.286050358011      1.964380597118      0.945358937903
    525.327461002578      0.278323665182      2.004008887232      0.809714071456
    525.349918107560      0.260725686760      1.851395241287      0.645282450664
    525.372375212541      0.256624827109      1.524848123201      0.503416124231
    525.394832317523      0.286601351656      1.218435782389      0.425260551595
    525.417289422505      0.348764424220      1.066075129429      0.417101973408
    525.439746527486      0.411535603425      1.032005372994      0.446432931108
```

In the strongest row the mean of xx, yy and zz is 1.07, so before any further broadening σ = 525.3 eV × (1.07/10000) × 829 Å³/(ħc = 1973.3 eV Å) = 2.35 Mb, as 1 Å² is 100 Mb. The table's scale differs from the bands' by a constant, and on theirs that row is at 10.60 eV.

With the PAW file's arbitrary constant, the hole changes the energy by (-1049.005) − (-919.943) = -129.062 eV, and the lowest empty level is at 6.455 eV. So on the scale with that constant, which isn't the photon's energy, the transitions begin at -122.607 eV. This site stands for O1, O2, O20, O28, O29.

A hole in O33's 1s shell, on a 2×2×2 mesh. The settings with the hole are below, and then the last cycles without it and with it.

(This output is printed above, under “Core-level photoemission of Sr2CdSi6Pb3O18, polymorph F1”.)

The transitions use 656 bands on a 3×3×3 mesh, and are amplified 10000 times. These are VASP's rows round the strongest, with the energy in eV on its own scale and ε₂ along xx, yy and zz, cut of the off-diagonal columns, which aren't used:

```
    523.910059562741      0.206413032833      0.986634039707      0.511998180721
    523.932641063982      0.255408274926      1.215065369244      0.704230475439
    523.955222565223      0.283761774790      1.333105947881      0.815081182653
    523.977804066463      0.316880482024      1.422433003509      0.843957284690
    524.000385567704      0.413172373502      1.691947343335      0.894089217550
    524.022967068945      0.585776747146      2.210228916688      1.043672246600
    524.045548570186      0.730176713821      2.628693736605      1.190610228777
    524.068130071427      0.718654804574      2.497335723451      1.161294837942
    524.090711572668      0.572422967111      1.879181170637      0.980582843267
    524.113293073909      0.437875581449      1.264616474745      0.839634463079
    524.135874575150      0.398133898890      0.934086805499      0.804937840683
    524.158456076391      0.422450988597      0.787942125690      0.766746343044
    524.181037577632      0.493476722680      0.678860841962      0.657988083495
```

In the strongest row the mean of xx, yy and zz is 1.52, so before any further broadening σ = 524.0 eV × (1.52/10000) × 829 Å³/(ħc = 1973.3 eV Å) = 3.34 Mb, as 1 Å² is 100 Mb. The table's scale differs from the bands' by a constant, and on theirs that row is at 9.34 eV.

With the PAW file's arbitrary constant, the hole changes the energy by (-1050.500) − (-919.947) = -130.553 eV, and the lowest empty level is at 6.220 eV. So on the scale with that constant, which isn't the photon's energy, the transitions begin at -124.334 eV. This site stands for O3, O7, O17, O24, O32, O33.

A hole in O35's 1s shell, on a 2×2×2 mesh. The settings with the hole are below, and then the last cycles without it and with it.

(This output is printed above, under “Core-level photoemission of Sr2CdSi6Pb3O18, polymorph F1”.)

The transitions use 656 bands on a 3×3×3 mesh, and are amplified 10000 times. These are VASP's rows round the strongest, with the energy in eV on its own scale and ε₂ along xx, yy and zz, cut of the off-diagonal columns, which aren't used:

```
    524.157997069630      0.562652921207      1.447367825345      0.337084533576
    524.180586773501      0.682331514432      1.090734981458      0.315526354064
    524.203176477372      1.123478527066      1.098440954658      0.383293820548
    524.225766181244      2.040663165147      1.422771842498      0.545331801107
    524.248355885115      3.332736214369      1.811096125278      0.729871779843
    524.270945588987      4.505180703309      2.022332180860      0.836487542806
    524.293535292858      4.907859035446      2.000892937156      0.825396544153
    524.316124996730      4.382569142500      1.906662157654      0.763950255300
    524.338714700601      3.443303772267      1.916424701593      0.723824234926
    524.361304404472      2.602184448178      1.964484503792      0.663999521506
    524.383894108344      1.895412186705      1.790452936289      0.514685876521
    524.406483812215      1.208776977459      1.305989594862      0.311788851743
    524.429073516087      0.625689098898      0.737952639782      0.148393034556
```

In the strongest row the mean of xx, yy and zz is 2.58, so before any further broadening σ = 524.3 eV × (2.58/10000) × 829 Å³/(ħc = 1973.3 eV Å) = 5.68 Mb, as 1 Å² is 100 Mb. The table's scale differs from the bands' by a constant, and on theirs that row is at 9.59 eV.

With the PAW file's arbitrary constant, the hole changes the energy by (-1050.532) − (-919.947) = -130.584 eV, and the lowest empty level is at 6.686 eV. So on the scale with that constant, which isn't the photon's energy, the transitions begin at -123.898 eV. This site stands for O12, O35.

A hole in Si1's 1s shell, on a 2×2×2 mesh. The settings with the hole are below, and then the last cycles without it and with it.

```
ENCUT = 450
LREAL = Auto
NBANDS = 189
ISMEAR = 0
SIGMA = 0.03
NELECT = 360.0
METAGGA = R2SCAN
ICORELEVEL = 2
CLNT = 2
CLN = 1
CLL = 0
CLZ = 1

       N       E                     dE             d eps       ncg     rms          rms(c)
DAV:   7    -0.919173019750E+03    0.34322E-04   -0.67174E-04  3467   0.100E-01    0.655E-02
DAV:   8    -0.919173011932E+03    0.78182E-05   -0.13939E-04  1800   0.475E-02
   1 F= -.91917301E+03 E0= -.91917301E+03  d E =-.273491E-63
the core state eigenenergies are
  37-  1s  -1804.0150

       N       E                     dE             d eps       ncg     rms          rms(c)
DAV:  14    -0.136516547811E+04    0.14115E-03   -0.62329E-04  3512   0.893E-02    0.818E-02
DAV:  15    -0.136516545691E+04    0.21206E-04   -0.26870E-04  2520   0.435E-02
   1 F= -.13651655E+04 E0= -.13651655E+04  d E =-.396785-118
```

The transitions use 656 bands on a 3×3×3 mesh, and are amplified 100000 times. These are VASP's rows round the strongest, with the energy in eV on its own scale and ε₂ along xx, yy and zz, cut of the off-diagonal columns, which aren't used:

```
   1795.558765081282      0.540100473862      0.881757171445      0.481338598446
   1795.596861071679      0.579368289078      0.910533603488      0.391578610655
   1795.634957062076      0.609294082629      0.690606576878      0.212966609120
   1795.673053052474      1.000847387287      0.754943082216      0.235790831886
   1795.711149042871      1.622353011005      0.937027315898      0.322116268118
   1795.749245033268      2.218238229803      1.048098913363      0.375916092046
   1795.787341023666      2.541698485708      1.268257771061      0.403997293135
   1795.825437014063      1.964026128081      1.047604632136      0.319994518771
   1795.863533004460      1.560729084782      0.546491845598      0.393495660645
   1795.901628994858      2.158684327945      0.287453051033      0.705910449299
   1795.939724985255      2.104481948787      0.188459279663      0.718638899795
   1795.977820975652      1.389836827560      0.139480112634      0.537197359950
   1796.015916966050      0.940378854037      0.142083291749      0.458173069275
```

In the strongest row the mean of xx, yy and zz is 1.4, so before any further broadening σ = 1795.8 eV × (1.4/100000) × 829 Å³/(ħc = 1973.3 eV Å) = 1.06 Mb, as 1 Å² is 100 Mb. The table's scale differs from the bands' by a constant, and on theirs that row is at 9.11 eV.

With the PAW file's arbitrary constant, the hole changes the energy by (-1365.165) − (-919.173) = -445.992 eV, and the lowest empty level is at 6.237 eV. So on the scale with that constant, which isn't the photon's energy, the transitions begin at -439.755 eV. This site stands for Si1, Si2, Si3, Si5, Si7, Si10, Si11.

A hole in Si9's 1s shell, on a 2×2×2 mesh. The settings with the hole are below, and then the last cycles without it and with it.

```
ENCUT = 450
LREAL = Auto
NBANDS = 189
ISMEAR = 0
SIGMA = 0.03
NELECT = 360.0
METAGGA = R2SCAN
ICORELEVEL = 2
CLNT = 2
CLN = 1
CLL = 0
CLZ = 1

       N       E                     dE             d eps       ncg     rms          rms(c)
DAV:   7    -0.919171616482E+03    0.33313E-04   -0.72558E-04  3576   0.102E-01    0.641E-02
DAV:   8    -0.919171609284E+03    0.71979E-05   -0.13843E-04  1848   0.464E-02
   1 F= -.91917161E+03 E0= -.91917161E+03  d E =-.265228E-56
the core state eigenenergies are
  37-  1s  -1803.8314

       N       E                     dE             d eps       ncg     rms          rms(c)
DAV:  14    -0.136530169155E+04    0.65024E-04   -0.41305E-04  3200   0.860E-02    0.652E-02
DAV:  15    -0.136530168813E+04    0.34232E-05   -0.16556E-04  2432   0.380E-02
   1 F= -.13653017E+04 E0= -.13653017E+04  d E =-.149346E-52
```

The transitions use 656 bands on a 3×3×3 mesh, and are amplified 100000 times. These are VASP's rows round the strongest, with the energy in eV on its own scale and ε₂ along xx, yy and zz, cut of the off-diagonal columns, which aren't used:

```
   1795.138159230612      3.074072116484      0.519470737952      0.754614669853
   1795.176239400510      2.716441204792      0.384640726075      0.778670389509
   1795.214319570407      2.543351324034      0.306876739745      0.680973594113
   1795.252399740305      2.961716444949      0.335627045704      0.668419368816
   1795.290479910202      2.978407493971      0.283656972650      0.570563382930
   1795.328560080099      3.665756601537      0.216807064157      0.540755494611
   1795.366640249996      4.429811179625      0.215216886306      0.647279326876
   1795.404720419894      2.944830256055      0.207045154050      0.496246950477
   1795.442800589791      1.525042913983      0.256698742376      0.274211691574
   1795.480880759688      1.348865139778      0.390246699273      0.214846407340
   1795.518960929586      1.483756411713      0.482999480010      0.211258481919
   1795.557041099483      1.333322710291      0.499696931284      0.168659932398
   1795.595121269380      1.088432499437      0.543419656462      0.175885876867
```

In the strongest row the mean of xx, yy and zz is 1.76, so before any further broadening σ = 1795.4 eV × (1.76/100000) × 829 Å³/(ħc = 1973.3 eV Å) = 1.33 Mb, as 1 Å² is 100 Mb. The table's scale differs from the bands' by a constant, and on theirs that row is at 8.69 eV.

With the PAW file's arbitrary constant, the hole changes the energy by (-1365.302) − (-919.172) = -446.130 eV, and the lowest empty level is at 6.451 eV. So on the scale with that constant, which isn't the photon's energy, the transitions begin at -439.679 eV. This site stands for Si4, Si6, Si8, Si9, Si12.

A hole in Sr2's 1s shell, on a 2×2×2 mesh. The settings with the hole are below, and then the last cycles without it and with it.

```
ENCUT = 450
LREAL = Auto
NBANDS = 185
ISMEAR = 0
SIGMA = 0.03
METAGGA = R2SCAN
ICORELEVEL = 2
CLNT = 3
CLN = 1
CLL = 0
CLZ = 1
NELECT = 352.0

       N       E                     dE             d eps       ncg     rms          rms(c)
DAV:   7    -0.924681881261E+03    0.12140E-03   -0.13240E-03  3608   0.141E-01    0.823E-02
DAV:   8    -0.924681910207E+03   -0.28946E-04   -0.23866E-04  2376   0.485E-02
   1 F= -.92468191E+03 E0= -.92468191E+03  d E =-.400260E-34
the core state eigenenergies are
  49-  1s -16009.1653  2s  -2176.0556  2p  -1937.2521  3s   -335.5295  3p   -257.1811
       3d   -127.4382

       N       E                     dE             d eps       ncg     rms          rms(c)
DAV:   4    -0.670627707804E+03   -0.51795E-04   -0.10163E-04  1696   0.329E-02    0.553E-02
DAV:   5    -0.670627712471E+03   -0.46665E-05   -0.21793E-05  1696   0.147E-02
   1 F= -.67062771E+03 E0= -.67062771E+03  d E =-.531466E-16
```

The transitions use 656 bands on a 3×3×3 mesh, and are amplified 1e+07 times. These are VASP's rows round the strongest, with the energy in eV on its own scale and ε₂ along xx, yy and zz, cut of the off-diagonal columns, which aren't used:

```
  15948.126893682640      0.319496778904      0.315722342657      0.960413226773
  15948.151752764446      0.296438648502      0.332105809218      0.973684810612
  15948.176611846255      0.275312531990      0.332965278470      0.952076163337
  15948.201470928063      0.304171838041      0.335536792282      0.964874649846
  15948.226330009871      0.355405274236      0.353083440064      1.011940608071
  15948.251189091679      0.371871390790      0.390636738955      1.035227342349
  15948.276048173488      0.351244646650      0.441701013850      1.032957907914
  15948.300907255296      0.315874246277      0.450276559977      1.025466821546
  15948.325766337104      0.270889332813      0.376172140364      0.976729014428
  15948.350625418912      0.228195182099      0.282041664287      0.878452771219
  15948.375484500721      0.204015922514      0.246876889348      0.769549971027
  15948.400343582529      0.206380613041      0.268666322106      0.685298526611
  15948.425202664337      0.235548035881      0.309485170604      0.664449070349
```

In the strongest row the mean of xx, yy and zz is 0.609, so before any further broadening σ = 15948.3 eV × (0.609/1e+07) × 829 Å³/(ħc = 1973.3 eV Å) = 0.0408 Mb, as 1 Å² is 100 Mb. The table's scale differs from the bands' by a constant, and on theirs that row is at 14.20 eV.

With the PAW file's arbitrary constant, the hole changes the energy by (-670.628) − (-924.682) = 254.054 eV, and the lowest empty level is at 6.465 eV. So on the scale with that constant, which isn't the photon's energy, the transitions begin at 260.520 eV. This site stands for Sr1, Sr2, Sr3.

A hole in Sr4's 1s shell, on a 2×2×2 mesh. The settings with the hole are below, and then the last cycles without it and with it.

```
ENCUT = 450
LREAL = Auto
NBANDS = 185
ISMEAR = 0
SIGMA = 0.03
METAGGA = R2SCAN
ICORELEVEL = 2
CLNT = 3
CLN = 1
CLL = 0
CLZ = 1
NELECT = 352.0

       N       E                     dE             d eps       ncg     rms          rms(c)
DAV:   7    -0.924689324049E+03    0.23143E-03   -0.14950E-03  3624   0.150E-01    0.918E-02
DAV:   8    -0.924689377645E+03   -0.53596E-04   -0.31214E-04  2544   0.517E-02
   1 F= -.92468938E+03 E0= -.92468938E+03  d E =-.895417E-11
the core state eigenenergies are
  49-  1s -16008.8185  2s  -2175.7229  2p  -1936.9175  3s   -335.2241  3p   -256.8762
       3d   -127.1333

       N       E                     dE             d eps       ncg     rms          rms(c)
DAV:  30    -0.670953101691E+03    0.25652E-03   -0.13782E-04  1936   0.395E-02    0.290E-01
DAV:  31    -0.670953085153E+03    0.16538E-04   -0.74816E-05  1549   0.241E-02
   1 F= -.67095309E+03 E0= -.67095309E+03  d E =-.427609E-20
```

The transitions use 656 bands on a 3×3×3 mesh, and are amplified 1e+07 times. These are VASP's rows round the strongest, with the energy in eV on its own scale and ε₂ along xx, yy and zz, cut of the off-diagonal columns, which aren't used:

```
  15954.629759578487      0.472755096535      0.569336604946      0.525214730184
  15954.654616588696      0.496885119497      0.666349528411      0.562443679941
  15954.679473598904      0.509661142265      0.727332584838      0.568523778974
  15954.704330609113      0.548624091442      0.736680656528      0.535036341122
  15954.729187619323      0.614608444793      0.690694916297      0.537431112307
  15954.754044629532      0.685994950225      0.598821695432      0.603197025702
  15954.778901639740      0.732893921784      0.499887516334      0.656664758138
  15954.803758649949      0.706771982302      0.451544089611      0.642848948366
  15954.828615660157      0.610307573146      0.488348738127      0.605544755999
  15954.853472670366      0.501029336354      0.566874388541      0.591960393676
  15954.878329680574      0.413111884174      0.594551597932      0.568125268055
  15954.903186690784      0.357902211516      0.554339303234      0.500621467038
  15954.928043700993      0.343006339807      0.516522378481      0.439328779868
```

In the strongest row the mean of xx, yy and zz is 0.63, so before any further broadening σ = 15954.8 eV × (0.63/1e+07) × 829 Å³/(ħc = 1973.3 eV Å) = 0.0422 Mb, as 1 Å² is 100 Mb. The table's scale differs from the bands' by a constant, and on theirs that row is at 20.71 eV.

With the PAW file's arbitrary constant, the hole changes the energy by (-670.953) − (-924.689) = 253.736 eV, and the lowest empty level is at 6.544 eV. So on the scale with that constant, which isn't the photon's energy, the transitions begin at 260.281 eV. This site stands for Sr4.

A hole in Cd2's 1s shell, on a 2×2×2 mesh. The settings with the hole are below, and then the last cycles without it and with it.

```
ENCUT = 450
LREAL = Auto
NBANDS = 185
ISMEAR = 0
SIGMA = 0.03
METAGGA = R2SCAN
ICORELEVEL = 2
CLNT = 4
CLN = 1
CLL = 0
CLZ = 1
NELECT = 352.0

       N       E                     dE             d eps       ncg     rms          rms(c)
DAV:   6    -0.920020557151E+03    0.27675E-03   -0.61931E-03  4616   0.293E-01    0.138E-01
DAV:   7    -0.920020502436E+03    0.54716E-04   -0.58834E-04  3304   0.893E-02
   1 F= -.92002050E+03 E0= -.92002050E+03  d E =-.844480E-17
the core state eigenenergies are
  53-  1s -26623.0976  2s  -3968.6842  2p  -3566.0933  3s   -742.9684  3p   -609.6675
       3d   -401.0175  4s   -104.0279  4p    -64.4644

       N       E                     dE             d eps       ncg     rms          rms(c)
DAV:  13    -0.621526598417E+03   -0.39423E-04   -0.14595E-03  3592   0.112E-01    0.129E-01
DAV:  14    -0.621526590692E+03    0.77244E-05   -0.10617E-04  1696   0.472E-02
   1 F= -.62152659E+03 E0= -.62152659E+03  d E =-.904681E-12
```

The transitions use 656 bands on a 3×3×3 mesh, and are amplified 3e+07 times. These are VASP's rows round the strongest, with the energy in eV on its own scale and ε₂ along xx, yy and zz, cut of the off-diagonal columns, which aren't used:

```
  26529.797578730318      0.015216602384      0.117574941034      0.081789043633
  26529.822345018390      0.034700180967      0.056423510741      0.051547817608
  26529.847111306466      0.164862409466      0.169697838855      0.186965730752
  26529.871877594538      0.521438546500      0.510938364845      0.599487523653
  26529.896643882610      1.046346149121      1.036199341382      1.290470579400
  26529.921410170686      1.353955411048      1.456514475175      1.924510186962
  26529.946176458758      1.188145471244      1.524421861130      2.134184241142
  26529.970942746833      0.813752019212      1.322731871408      1.962511537523
  26529.995709034905      0.587171831386      1.062332760047      1.707635932011
  26530.020475322977      0.617805334242      0.861639831943      1.604017787760
  26530.045241611053      0.878192626908      0.773442133739      1.709822647133
  26530.070007899125      1.196993575278      0.770350963887      1.843031180638
  26530.094774187197      1.373210461205      0.765626746980      1.756572382319
```

In the strongest row the mean of xx, yy and zz is 1.62, so before any further broadening σ = 26529.9 eV × (1.62/3e+07) × 829 Å³/(ħc = 1973.3 eV Å) = 0.06 Mb, as 1 Å² is 100 Mb. The table's scale differs from the bands' by a constant, and on theirs that row is at 9.96 eV.

With the PAW file's arbitrary constant, the hole changes the energy by (-621.527) − (-920.021) = 298.494 eV, and the lowest empty level is at 5.330 eV. So on the scale with that constant, which isn't the photon's energy, the transitions begin at 303.824 eV. This site stands for Cd1, Cd2.

### CdSi6Pb8O21, a competing phase

Within 0.02 Å its space group is R-3c, and its cell of 72 atoms has these vectors in Å, which fix x, y and z: a₁ = (-4.9121, 8.5081, 0.0000); a₂ = (4.9121, 8.5081, 0.0000); a₃ = (-4.9121, -2.8360, -12.8060). Each atom's number in VASP's tables for this cell (a supercell has its own), its site and its fractional coordinates are:

(This output is printed above, under “Field gradients at the nuclei of Sr2CdSi6Pb3O18, polymorph F1”.)

(This table is printed above, under “NMR shieldings of Sr2CdSi6Pb3O18, polymorph F1”.)

Its holes are made in a supercell of 72 atoms, in which a hole's images lie at least 9.8 Å away. The electron leaves the cell, whose charge a uniform background cancels.

With this electronic permittivity, from r²SCAN for independent particles, the images' energy is 0.477 eV.

(This output is printed above, under “Core-level photoemission of Sr2CdSi6Pb3O18, polymorph F1”.)

A hole in O1's 1s shell, on a 2×2×2 mesh. The settings with the hole are below, and then the last cycles without it and with it.

(This output is printed above, under “Core-level photoemission of Sr2CdSi6Pb3O18, polymorph F1”.)

The transitions use 800 bands on a 3×3×2 mesh, and are amplified 10000 times. These are VASP's rows round the strongest, with the energy in eV on its own scale and ε₂ along xx, yy and zz, cut of the off-diagonal columns, which aren't used:

```
    526.930732355593      0.486001941786      1.520643846072      2.257493395706
    526.951873134427      0.414229408888      1.537091884471      1.994853658378
    526.973013913261      0.332092801668      1.432492330196      1.651483673049
    526.994154692095      0.271293724687      1.382566119929      1.611380167940
    527.015295470929      0.239830147090      1.437879075492      2.119262029471
    527.036436249763      0.223624586710      1.511681777988      3.064853902897
    527.057577028598      0.213460783743      1.495128452229      3.916996390702
    527.078717807432      0.205395005773      1.333821833900      4.070222585210
    527.099858586266      0.188579700549      1.070375989990      3.475394279510
    527.120999365100      0.157413064258      0.832900431454      2.687246752623
    527.142140143934      0.127812078697      0.719268042076      2.208700828412
    527.163280922768      0.119861589577      0.701903178148      2.081315810617
    527.184421701602      0.132734425554      0.688533145251      2.079932584629
```

In the strongest row the mean of xx, yy and zz is 1.88, so before any further broadening σ = 527.1 eV × (1.88/10000) × 1070 Å³/(ħc = 1973.3 eV Å) = 5.36 Mb, as 1 Å² is 100 Mb. The table's scale differs from the bands' by a constant, and on theirs that row is at 12.35 eV.

With the PAW file's arbitrary constant, the hole changes the energy by (-1588.518) − (-1459.038) = -129.480 eV, and the lowest empty level is at 6.067 eV. So on the scale with that constant, which isn't the photon's energy, the transitions begin at -123.413 eV. This site stands for O1.

A hole in O2's 1s shell, on a 2×2×2 mesh. The settings with the hole are below, and then the last cycles without it and with it.

(This output is printed above, under “Core-level photoemission of Sr2CdSi6Pb3O18, polymorph F1”.)

The transitions use 800 bands on a 3×3×2 mesh, and are amplified 10000 times. These are VASP's rows round the strongest, with the energy in eV on its own scale and ε₂ along xx, yy and zz, cut of the off-diagonal columns, which aren't used:

```
    525.694666922425      0.030858644223      2.454378392356      1.303288701502
    525.715418118835      0.015248870240      1.417439532901      0.761597325007
    525.736169315245      0.008456609668      1.103514633191      0.517526999714
    525.756920511655      0.010513793493      1.602417531138      0.589248785193
    525.777671708065      0.018041075984      2.756494286412      0.878183808607
    525.798422904475      0.025759482786      4.137439325184      1.243585086032
    525.819174100885      0.028400905441      5.026626444718      1.502049802378
    525.839925297295      0.024366618104      4.843636431413      1.500813235332
    525.860676493705      0.016552439386      3.672361923835      1.225637422730
    525.881427690115      0.009025509404      2.180330696855      0.808476476817
    525.902178886525      0.003958842229      1.008289668314      0.423087903713
    525.922930082935      0.001381209224      0.360268282438      0.171603199588
    525.943681279345      0.000392110356      0.098348079540      0.052670325267
```

In the strongest row the mean of xx, yy and zz is 2.19, so before any further broadening σ = 525.8 eV × (2.19/10000) × 1070 Å³/(ħc = 1973.3 eV Å) = 6.23 Mb, as 1 Å² is 100 Mb. The table's scale differs from the bands' by a constant, and on theirs that row is at 11.12 eV.

With the PAW file's arbitrary constant, the hole changes the energy by (-1589.606) − (-1459.033) = -130.573 eV, and the lowest empty level is at 5.690 eV. So on the scale with that constant, which isn't the photon's energy, the transitions begin at -124.884 eV. This site stands for O2.

A hole in O3's 1s shell, on a 2×2×2 mesh. The settings with the hole are below, and then the last cycles without it and with it.

(This output is printed above, under “Core-level photoemission of Sr2CdSi6Pb3O18, polymorph F1”.)

The transitions use 800 bands on a 3×3×2 mesh, and are amplified 10000 times. These are VASP's rows round the strongest, with the energy in eV on its own scale and ε₂ along xx, yy and zz, cut of the off-diagonal columns, which aren't used:

```
    525.468094013880      0.391224153278      0.741809592892      0.080312491055
    525.488845773896      0.727657776704      1.373188240269      0.156602231478
    525.509597533911      1.104623608938      2.094559360300      0.243940318701
    525.530349293926      1.461745335317      2.832088046926      0.318081116534
    525.551101053941      1.818058921328      3.643877542726      0.376359501651
    525.571852813956      2.207103975955      4.541847743098      0.441322203607
    525.592604573971      2.510163331019      5.195922888475      0.524515486775
    525.613356333987      2.470350874223      5.055279463784      0.609650205614
    525.634108094002      1.980879686532      3.954519943968      0.671552524723
    525.654859854017      1.257870448315      2.406133301555      0.675614679873
    525.675611614032      0.630253991571      1.117207528846      0.585961836943
    525.696363374047      0.257084665220      0.394320560730      0.436125702801
    525.717115134062      0.107853230730      0.118278196579      0.380819181888
```

In the strongest row the mean of xx, yy and zz is 2.74, so before any further broadening σ = 525.6 eV × (2.74/10000) × 1070 Å³/(ħc = 1973.3 eV Å) = 7.82 Mb, as 1 Å² is 100 Mb. The table's scale differs from the bands' by a constant, and on theirs that row is at 10.89 eV.

With the PAW file's arbitrary constant, the hole changes the energy by (-1589.648) − (-1459.033) = -130.615 eV, and the lowest empty level is at 6.021 eV. So on the scale with that constant, which isn't the photon's energy, the transitions begin at -124.594 eV. This site stands for O3.

A hole in O4's 1s shell, on a 2×2×2 mesh. The settings with the hole are below, and then the last cycles without it and with it.

(This output is printed above, under “Core-level photoemission of Sr2CdSi6Pb3O18, polymorph F1”.)

The transitions use 800 bands on a 3×3×2 mesh, and are amplified 10000 times. These are VASP's rows round the strongest, with the energy in eV on its own scale and ε₂ along xx, yy and zz, cut of the off-diagonal columns, which aren't used:

```
    525.428725245065      0.184076676754      0.155172179701      0.022545053927
    525.449429359418      0.475718367423      0.393332097646      0.058311622118
    525.470133473771      1.004003590691      0.817039596347      0.123329945201
    525.490837588124      1.800188272896      1.460830225078      0.223217580536
    525.511541702478      2.780321726349      2.288556589336      0.350891582875
    525.532245816831      3.628443968725      3.061738312337      0.466884790752
    525.552949931184      3.848580735287      3.332792739163      0.502121217848
    525.573654045537      3.187783694371      2.821831513617      0.418361024863
    525.594358159890      1.999059381910      1.800466275647      0.262143216257
    525.615062274243      0.929635205022      0.848898508966      0.121285165539
    525.635766388596      0.316503267994      0.292362382330      0.040990526676
    525.656470502949      0.078281224640      0.073048243862      0.010055959712
    525.677174617302      0.013998151322      0.013184742264      0.001785718050
```

In the strongest row the mean of xx, yy and zz is 2.56, so before any further broadening σ = 525.6 eV × (2.56/10000) × 1070 Å³/(ħc = 1973.3 eV Å) = 7.3 Mb, as 1 Å² is 100 Mb. The table's scale differs from the bands' by a constant, and on theirs that row is at 10.85 eV.

With the PAW file's arbitrary constant, the hole changes the energy by (-1589.848) − (-1459.034) = -130.814 eV, and the lowest empty level is at 5.995 eV. So on the scale with that constant, which isn't the photon's energy, the transitions begin at -124.819 eV. This site stands for O4.

A hole in Si1's 1s shell, on a 2×2×2 mesh. The settings with the hole are below, and then the last cycles without it and with it.

```
ENCUT = 450
LREAL = Auto
NBANDS = 209
ISMEAR = 0
SIGMA = 0.03
NELECT = 396.0
METAGGA = R2SCAN
ICORELEVEL = 2
CLNT = 2
CLN = 1
CLL = 0
CLZ = 1

       N       E                     dE             d eps       ncg     rms          rms(c)
DAV:   6    -0.145825415467E+04    0.26033E-03   -0.21065E-03  4352   0.111E-01    0.168E-01
DAV:   7    -0.145825416036E+04   -0.56872E-05   -0.26846E-04  2566   0.495E-02
   1 F= -.14582542E+04 E0= -.14582542E+04  d E =-.363725E-51
the core state eigenenergies are
  43-  1s  -1803.4478

       N       E                     dE             d eps       ncg     rms          rms(c)
DAV:  16    -0.190489276937E+04   -0.22192E-04   -0.13236E-03  3936   0.119E-01    0.641E-02
DAV:  17    -0.190489275959E+04    0.97745E-05   -0.16454E-04  2384   0.452E-02
   1 F= -.19048928E+04 E0= -.19048928E+04  d E =-.213560E-63
```

The transitions use 800 bands on a 3×3×2 mesh, and are amplified 100000 times. These are VASP's rows round the strongest, with the energy in eV on its own scale and ε₂ along xx, yy and zz, cut of the off-diagonal columns, which aren't used:

```
   1797.054205796005      0.157376031036      0.294515287455      1.205907359147
   1797.092143183410      0.235849716876      0.376904364477      0.883596499881
   1797.130080570815      0.339438395109      0.446680492072      0.905407307318
   1797.168017958221      0.322267876172      0.424727694463      0.788395028296
   1797.205955345626      0.310654122738      1.182237407625      0.662101009576
   1797.243892733031      0.609256754139      3.906887430520      1.288003902937
   1797.281830120437      0.628854370149      5.292223043394      1.434374871408
   1797.319767507842      0.246000777386      2.679048461674      0.609861569976
   1797.357704895247      0.037230419769      0.504260577780      0.099066688020
   1797.395642282652      0.002187479188      0.034643306304      0.006127836354
   1797.433579670058      0.000047961671      0.000842125854      0.000139509402
   1797.471517057463      0.000000372544      0.000007010327      0.000001117578
   1797.509454444868      0.000000035916      0.000000020592      0.000000004132
```

In the strongest row the mean of xx, yy and zz is 2.45, so before any further broadening σ = 1797.3 eV × (2.45/100000) × 1070 Å³/(ħc = 1973.3 eV Å) = 2.39 Mb, as 1 Å² is 100 Mb. The table's scale differs from the bands' by a constant, and on theirs that row is at 10.60 eV.

With the PAW file's arbitrary constant, the hole changes the energy by (-1904.893) − (-1458.254) = -446.639 eV, and the lowest empty level is at 5.928 eV. So on the scale with that constant, which isn't the photon's energy, the transitions begin at -440.710 eV. This site stands for Si1.

A hole in Cd1's 1s shell, on a 2×2×2 mesh. The settings with the hole are below, and then the last cycles without it and with it.

```
ENCUT = 450
LREAL = Auto
NBANDS = 205
ISMEAR = 0
SIGMA = 0.03
METAGGA = R2SCAN
ICORELEVEL = 2
CLNT = 3
CLN = 1
CLL = 0
CLZ = 1
NELECT = 388.0

       N       E                     dE             d eps       ncg     rms          rms(c)
DAV:   7    -0.145912779806E+04    0.10303E-03   -0.16879E-03  2090   0.138E-01    0.139E-01
DAV:   8    -0.145912784456E+04   -0.46497E-04   -0.56884E-04  1808   0.772E-02
   1 F= -.14591278E+04 E0= -.14591278E+04  d E =-.112520E-14
the core state eigenenergies are
  55-  1s -26622.8334  2s  -3968.4372  2p  -3565.8446  3s   -742.7369  3p   -609.4359
       3d   -400.7851  4s   -103.8233  4p    -64.2634

       N       E                     dE             d eps       ncg     rms          rms(c)
DAV:  13    -0.116097990203E+04   -0.16300E-04   -0.22748E-03  2200   0.126E-01    0.159E-01
DAV:  14    -0.116097989247E+04    0.95643E-05   -0.33149E-04  1536   0.776E-02
   1 F= -.11609799E+04 E0= -.11609799E+04  d E =-.464003E-17
```

The transitions use 800 bands on a 3×3×2 mesh, and are amplified 3e+07 times. These are VASP's rows round the strongest, with the energy in eV on its own scale and ε₂ along xx, yy and zz, cut of the off-diagonal columns, which aren't used:

```
  26530.348439493213      3.548113099020      3.548113099014      0.049411864282
  26530.373059262252      5.031888594872      5.031888594863      0.049555623419
  26530.397679031288      5.645839690328      5.645839690318      0.048936768181
  26530.422298800328      5.290020946600      5.290020946590      0.047036497624
  26530.446918569367      5.018368658084      5.018368658075      0.040075885918
  26530.471538338403      5.473113019173      5.473113019162      0.029689045726
  26530.496158107442      5.949707691709      5.949707691698      0.019912507016
  26530.520777876482      5.530007887972      5.530007887962      0.011811071557
  26530.545397645517      4.375047380652      4.375047380644      0.006130326875
  26530.570017414557      3.024705952932      3.024705952926      0.003158322337
  26530.594637183596      1.708874867408      1.708874867405      0.001646588897
  26530.619256952632      0.704015466635      0.704015466634      0.000694904406
  26530.643876721671      0.198346552577      0.198346552576      0.000198821840
```

In the strongest row the mean of xx, yy and zz is 3.97, so before any further broadening σ = 26530.5 eV × (3.97/3e+07) × 1070 Å³/(ħc = 1973.3 eV Å) = 0.191 Mb, as 1 Å² is 100 Mb. The table's scale differs from the bands' by a constant, and on theirs that row is at 10.51 eV.

With the PAW file's arbitrary constant, the hole changes the energy by (-1160.980) − (-1459.128) = 298.148 eV, and the lowest empty level is at 5.740 eV. So on the scale with that constant, which isn't the photon's energy, the transitions begin at 303.888 eV. This site stands for Cd1.

### SrSiO3, a competing phase

Within 0.02 Å its space group is C2/c, and its cell of 30 atoms has these vectors in Å, which fix x, y and z: a₁ = (6.1403, -3.5573, -0.0003); a₂ = (6.1403, 3.5573, -0.0003); a₃ = (-3.9899, 0.0000, 10.1100). Each atom's number in VASP's tables for this cell (a supercell has its own), its site and its fractional coordinates are:

(This output is printed above, under “Field gradients at the nuclei of Sr2CdSi6Pb3O18, polymorph F1”.)

(This table is printed above, under “NMR shieldings of Sr2CdSi6Pb3O18, polymorph F1”.)

Its holes are made in a supercell of 90 atoms, in which a hole's images lie at least 10.9 Å away. The electron leaves the cell, whose charge a uniform background cancels.

With this electronic permittivity, from r²SCAN for independent particles, the images' energy is 0.694 eV.

(This output is printed above, under “Core-level photoemission of Sr2CdSi6Pb3O18, polymorph F1”.)

A hole in O2's 1s shell, on a 2×2×2 mesh. The settings with the hole are below, and then the last cycles without it and with it.

(This output is printed above, under “Core-level photoemission of Sr2CdSi6Pb3O18, polymorph F1”.)

The transitions use 1080 bands on a 3×3×3 mesh, and are amplified 10000 times. These are VASP's rows round the strongest, with the energy in eV on its own scale and ε₂ along xx, yy and zz, cut of the off-diagonal columns, which aren't used:

```
    521.818738654204      0.291178132834      0.621163814394      0.183275771097
    521.841623487378      0.234107388091      0.439278379688      0.173446299910
    521.864508320552      0.237379520590      0.397635133013      0.165977315234
    521.887393153726      0.317449616627      0.649986241818      0.138747934512
    521.910277986900      0.522292001414      1.353936739908      0.136759329190
    521.933162820074      0.819628794453      2.286209563144      0.198946743881
    521.956047653249      1.000709676503      2.730142853024      0.278872702361
    521.978932486423      0.909293297636      2.253420841522      0.296529032373
    522.001817319597      0.663729630024      1.300353492059      0.248012826131
    522.024702152771      0.466375982852      0.559727352763      0.202725373000
    522.047586985945      0.389401769311      0.242222737403      0.227450598547
    522.070471819119      0.441529510102      0.212540512533      0.336509462592
    522.093356652293      0.618216818387      0.317708347379      0.456903554082
```

In the strongest row the mean of xx, yy and zz is 1.34, so before any further broadening σ = 522.0 eV × (1.34/10000) × 1325 Å³/(ħc = 1973.3 eV Å) = 4.68 Mb, as 1 Å² is 100 Mb. The table's scale differs from the bands' by a constant, and on theirs that row is at 7.25 eV.

With the PAW file's arbitrary constant, the hole changes the energy by (-1177.100) − (-1047.606) = -129.495 eV, and the lowest empty level is at 5.901 eV. So on the scale with that constant, which isn't the photon's energy, the transitions begin at -123.594 eV. This site stands for O1, O2, O4.

A hole in O3's 1s shell, on a 2×2×2 mesh. The settings with the hole are below, and then the last cycles without it and with it.

(This output is printed above, under “Core-level photoemission of Sr2CdSi6Pb3O18, polymorph F1”.)

The transitions use 1080 bands on a 3×3×3 mesh, and are amplified 10000 times. These are VASP's rows round the strongest, with the energy in eV on its own scale and ε₂ along xx, yy and zz, cut of the off-diagonal columns, which aren't used:

```
    522.143996440123      0.597892833615      1.060562501928      0.310083453715
    522.166838794025      0.538888638346      1.077563024382      0.481154897985
    522.189681147926      0.506375641588      0.867428235398      0.689656821254
    522.212523501828      0.452603202232      0.590624874211      1.100423789736
    522.235365855729      0.355352054125      0.364889654976      1.828682033730
    522.258208209631      0.248831059183      0.209765134268      2.576507925025
    522.281050563532      0.174862561705      0.116622502774      2.896658656290
    522.303892917433      0.133690549584      0.073682153809      2.696855532773
    522.326735271335      0.109710803174      0.069419746090      2.149477550819
    522.349577625236      0.104198928952      0.103878976724      1.467481634324
    522.372419979138      0.117436646673      0.175134880045      0.906007796673
    522.395262333039      0.131705409200      0.246362952061      0.595568609168
    522.418104686940      0.131576972939      0.260982757560      0.434540155884
```

In the strongest row the mean of xx, yy and zz is 1.06, so before any further broadening σ = 522.3 eV × (1.06/10000) × 1325 Å³/(ħc = 1973.3 eV Å) = 3.73 Mb, as 1 Å² is 100 Mb. The table's scale differs from the bands' by a constant, and on theirs that row is at 7.58 eV.

With the PAW file's arbitrary constant, the hole changes the energy by (-1175.419) − (-1047.597) = -127.822 eV, and the lowest empty level is at 5.961 eV. So on the scale with that constant, which isn't the photon's energy, the transitions begin at -121.860 eV. This site stands for O3, O5.

A hole in Si2's 1s shell, on a 2×2×2 mesh. The settings with the hole are below, and then the last cycles without it and with it.

```
ENCUT = 450
LREAL = Auto
NBANDS = 306
ISMEAR = 0
SIGMA = 0.03
NELECT = 584.0
METAGGA = R2SCAN
ICORELEVEL = 2
CLNT = 2
CLN = 1
CLL = 0
CLZ = 1

       N       E                     dE             d eps       ncg     rms          rms(c)
DAV:   7    -0.104682339830E+04   -0.14466E-03   -0.63991E-04  5160   0.606E-02    0.668E-02
DAV:   8    -0.104682332258E+04    0.75724E-04   -0.28975E-04  4140   0.429E-02
   1 F= -.10468233E+04 E0= -.10468233E+04  d E =-.572948E-26
the core state eigenenergies are
  55-  1s  -1804.5452

       N       E                     dE             d eps       ncg     rms          rms(c)
DAV:  12    -0.149201574728E+04   -0.45967E-04   -0.93081E-04  5940   0.724E-02    0.515E-02
DAV:  13    -0.149201574760E+04   -0.32248E-06   -0.73138E-05  3465   0.264E-02
   1 F= -.14920157E+04 E0= -.14920157E+04  d E =-.339529-172
```

The transitions use 1080 bands on a 3×3×3 mesh, and are amplified 100000 times. These are VASP's rows round the strongest, with the energy in eV on its own scale and ε₂ along xx, yy and zz, cut of the off-diagonal columns, which aren't used:

```
   1793.602514174320      0.293414204236      0.504570713880      0.002654632824
   1793.640788109114      0.650156658531      0.744471411783      0.002741558299
   1793.679062043909      1.012681597127      0.918974848904      0.002319404470
   1793.717335978703      0.968138108185      0.703656972079      0.001399309526
   1793.755609913498      1.501978886033      0.618363113772      0.001787520575
   1793.793883848293      3.992153369452      1.007511022210      0.006669061880
   1793.832157783087      5.324001488378      1.192834276736      0.016245193716
   1793.870431717882      2.550239356149      0.863810711478      0.019117690905
   1793.908705652676      0.563182003378      0.821665971540      0.014460777899
   1793.946979587471      0.496695303104      1.281166749239      0.012204184090
   1793.985253522266      0.729816183627      1.408295191320      0.007894706426
   1794.023527457060      0.737497319579      0.931055540595      0.005116376901
   1794.061801391855      0.865244976366      0.621341672024      0.007830456465
```

In the strongest row the mean of xx, yy and zz is 2.18, so before any further broadening σ = 1793.8 eV × (2.18/100000) × 1325 Å³/(ħc = 1973.3 eV Å) = 2.62 Mb, as 1 Å² is 100 Mb. The table's scale differs from the bands' by a constant, and on theirs that row is at 7.15 eV.

With the PAW file's arbitrary constant, the hole changes the energy by (-1492.016) − (-1046.823) = -445.192 eV, and the lowest empty level is at 5.792 eV. So on the scale with that constant, which isn't the photon's energy, the transitions begin at -439.400 eV. This site stands for Si1, Si2.

A hole in Sr1's 1s shell, on a 2×2×2 mesh. The settings with the hole are below, and then the last cycles without it and with it.

```
ENCUT = 450
LREAL = Auto
NBANDS = 302
ISMEAR = 0
SIGMA = 0.03
METAGGA = R2SCAN
ICORELEVEL = 2
CLNT = 3
CLN = 1
CLL = 0
CLZ = 1
NELECT = 576.0

       N       E                     dE             d eps       ncg     rms          rms(c)
DAV:   6    -0.105233666315E+04   -0.29627E-03   -0.15150E-03  5910   0.892E-02    0.143E-01
DAV:   7    -0.105233665745E+04    0.57037E-05   -0.35015E-04  4290   0.400E-02
   1 F= -.10523367E+04 E0= -.10523367E+04  d E =-.376747E-25
the core state eigenenergies are
  73-  1s -16010.1033  2s  -2176.9913  2p  -1938.1882  3s   -336.4614  3p   -258.1130
       3d   -128.3700

       N       E                     dE             d eps       ncg     rms          rms(c)
DAV:  23    -0.797196647360E+03    0.23547E-03   -0.18696E-04  3555   0.308E-02    0.117E+00
DAV:  24    -0.797196606997E+03    0.40362E-04   -0.26355E-04  4170   0.374E-02
   1 F= -.79719661E+03 E0= -.79719661E+03  d E =-.258957E-45
```

The transitions use 1080 bands on a 3×3×3 mesh, and are amplified 1e+07 times. These are VASP's rows round the strongest, with the energy in eV on its own scale and ε₂ along xx, yy and zz, cut of the off-diagonal columns, which aren't used:

```
  15947.302810153482      0.265278972585      0.159707517222      0.565708320947
  15947.327697673207      0.230021032377      0.169701191278      0.664660745044
  15947.352585192933      0.213894987769      0.187377901098      0.723713913138
  15947.377472712658      0.232493668187      0.205698566201      0.741641817112
  15947.402360232385      0.283156105730      0.230420806012      0.752479424170
  15947.427247752112      0.342824394919      0.271145226335      0.749552612997
  15947.452135271837      0.371566420679      0.315472687744      0.700118925015
  15947.477022791563      0.354841300124      0.336720020514      0.616842555503
  15947.501910311288      0.311265690746      0.324179126577      0.535733738947
  15947.526797831015      0.260622222151      0.293408965453      0.465398808418
  15947.551685350742      0.221983933855      0.267073897782      0.411277493813
  15947.576572870466      0.203821844331      0.247499468688      0.389219816317
  15947.601460390193      0.198403191892      0.230557658885      0.397700989627
```

In the strongest row the mean of xx, yy and zz is 0.462, so before any further broadening σ = 15947.5 eV × (0.462/1e+07) × 1325 Å³/(ħc = 1973.3 eV Å) = 0.0495 Mb, as 1 Å² is 100 Mb. The table's scale differs from the bands' by a constant, and on theirs that row is at 13.38 eV.

With the PAW file's arbitrary constant, the hole changes the energy by (-797.197) − (-1052.337) = 255.140 eV, and the lowest empty level is at 5.444 eV. So on the scale with that constant, which isn't the photon's energy, the transitions begin at 260.584 eV. This site stands for Sr1, Sr2.

### SiO2, a competing phase

Within 0.02 Å its space group is P3221, and its cell of 9 atoms has these vectors in Å, which fix x, y and z: a₁ = (4.8644, 0.0000, 0.0000); a₂ = (-2.4322, 4.2127, 0.0000); a₃ = (0.0000, 0.0000, 5.3741). Each atom's number in VASP's tables for this cell (a supercell has its own), its site and its fractional coordinates are:

(This output is printed above, under “NMR shieldings of Sr2CdSi6Pb3O18, polymorph F1”.)

| Site | Atoms in the cell | Neighbours (within 1.2 times either atom's nearest, as they are or scaled by covalent radii, with no atom but hydrogen between; a cation among anions lists only those) |
| --- | --- | --- |
| O1 | 6 | 2 Si at 1.61–1.62 Å |
| Si1 | 3 | 4 O at 1.61–1.62 Å |

Its holes are made in a supercell of 54 atoms, in which a hole's images lie at least 8.4 Å away. The electron leaves the cell, whose charge a uniform background cancels.

With this electronic permittivity, from r²SCAN for independent particles, the images' energy is 0.936 eV.

```
  frequency dependent      REAL DIELECTRIC FUNCTION (independent particle, no local field effects) density-density
     E(ev)        X           Y           Z
  ------------------------------------------------
    0.000000    2.435798    2.435798    2.448376
```

Only the diagonal is shown and used.

A hole in O1's 1s shell, on a 3×3×2 mesh. The settings with the hole are below, and then the last cycles without it and with it.

(This output is printed above, under “Core-level photoemission of Sr2CdSi6Pb3O18, polymorph F1”.)

The transitions use 528 bands on a 4×4×3 mesh, and are amplified 10000 times. These are VASP's rows round the strongest, with the energy in eV on its own scale and ε₂ along xx, yy and zz, cut of the off-diagonal columns, which aren't used:

```
    524.367630168591      1.674148984739      0.878787076013      0.530328956506
    524.389432616680      2.307773302757      1.025248345517      0.478892759121
    524.411235064768      2.850549633851      1.206043284009      0.519472855122
    524.433037512857      3.159235983298      1.640375366041      0.709098818684
    524.454839960945      3.412677526357      2.417651026589      1.108760405794
    524.476642409034      3.708739458190      3.279516290448      1.600589729944
    524.498444857122      3.802071658848      3.823939709626      1.964511958051
    524.520247305211      3.447106285371      3.918910428631      2.132570733781
    524.542049753299      2.786432887553      3.737976204986      2.245624015681
    524.563852201388      2.203178604854      3.493738558075      2.401912397613
    524.585654649476      1.902086112302      3.254277437416      2.487476340996
    524.607457097565      1.727982573982      2.890133599583      2.331497535427
    524.629259545653      1.422861743049      2.279796858689      1.922822422202
```

In the strongest row the mean of xx, yy and zz is 3.2, so before any further broadening σ = 524.5 eV × (3.2/10000) × 661 Å³/(ħc = 1973.3 eV Å) = 5.61 Mb, as 1 Å² is 100 Mb. The table's scale differs from the bands' by a constant, and on theirs that row is at 9.79 eV.

With the PAW file's arbitrary constant, the hole changes the energy by (-665.232) − (-536.674) = -128.558 eV, and the lowest empty level is at 7.107 eV. So on the scale with that constant, which isn't the photon's energy, the transitions begin at -121.451 eV. This site stands for O1.

A hole in Si1's 1s shell, on a 3×3×2 mesh. The settings with the hole are below, and then the last cycles without it and with it.

```
ENCUT = 450
LREAL = Auto
NBANDS = 157
ISMEAR = 0
SIGMA = 0.03
NELECT = 296.0
METAGGA = R2SCAN
ICORELEVEL = 2
CLNT = 2
CLN = 1
CLL = 0
CLZ = 1

       N       E                     dE             d eps       ncg     rms          rms(c)
DAV:   6    -0.535896150016E+03   -0.19689E-06   -0.56190E-04  3952   0.103E-01    0.449E-02
DAV:   7    -0.535896190807E+03   -0.40791E-04   -0.86800E-05  1952   0.346E-02
   1 F= -.53589619E+03 E0= -.53589619E+03  d E =-.149533-126
the core state eigenenergies are
  37-  1s  -1804.7923

       N       E                     dE             d eps       ncg     rms          rms(c)
DAV:  14    -0.980776926148E+03    0.12862E-03   -0.66790E-04  3280   0.945E-02    0.605E-02
DAV:  15    -0.980776919155E+03    0.69930E-05   -0.62362E-05  1808   0.282E-02
   1 F= -.98077692E+03 E0= -.98077692E+03  d E =-.775990E-30
```

The transitions use 528 bands on a 4×4×3 mesh, and are amplified 100000 times. These are VASP's rows round the strongest, with the energy in eV on its own scale and ε₂ along xx, yy and zz, cut of the off-diagonal columns, which aren't used:

```
   1794.916977200860      0.267119166058      0.116332663406      0.139177497433
   1794.955300918892      2.015887276612      0.941268303192      0.397145773580
   1794.993624636925      6.679058696365      3.668519542935      0.889398388482
   1795.031948354958     10.252070554037      6.636165768826      1.316724705787
   1795.070272072991      9.668587592370      7.610694349751      1.236344292852
   1795.108595791023     10.796528207061     12.188267994462      1.215230269786
   1795.146919509056     10.281715192555     15.769052648343      1.254700695994
   1795.185243227089      5.478660730323     10.030458794711      1.736896394878
   1795.223566945121      2.495934589569      4.090880661871      3.934645841403
   1795.261890663154      1.910145425632      2.318209291600      9.628402437224
   1795.300214381187      1.636893266076      1.351053442098     14.599309730063
   1795.338538099219      1.136394924404      0.739042955921     12.309252504650
   1795.376861817252      0.775484467647      0.480145907868      7.202837892009
```

In the strongest row the mean of xx, yy and zz is 9.1, so before any further broadening σ = 1795.1 eV × (9.1/100000) × 661 Å³/(ħc = 1973.3 eV Å) = 5.47 Mb, as 1 Å² is 100 Mb. The table's scale differs from the bands' by a constant, and on theirs that row is at 8.47 eV.

With the PAW file's arbitrary constant, the hole changes the energy by (-980.777) − (-535.896) = -444.881 eV, and the lowest empty level is at 6.781 eV. So on the scale with that constant, which isn't the photon's energy, the transitions begin at -438.100 eV. This site stands for Si1.

### CdSiO3, a competing phase

Within 0.02 Å its space group is P21/c, and its cell of 60 atoms has these vectors in Å, which fix x, y and z: a₁ = (6.9464, 0.0000, 0.0093); a₂ = (0.0000, 7.2648, 0.0000); a₃ = (-1.2255, 0.0000, 14.9580). Each atom's number in VASP's tables for this cell (a supercell has its own), its site and its fractional coordinates are:

(This output is printed above, under “NMR shieldings of Sr2CdSi6Pb3O18, polymorph F1”.)

(This table is printed above, under “NMR shieldings of Sr2CdSi6Pb3O18, polymorph F1”.)

Its holes are made in a supercell of 120 atoms, in which a hole's images lie at least 10.1 Å away. The electron leaves the cell, whose charge a uniform background cancels.

With this electronic permittivity, from r²SCAN for independent particles, the images' energy is 0.542 eV.

(This output is printed above, under “Core-level photoemission of Sr2CdSi6Pb3O18, polymorph F1”.)

A hole in O1's 1s shell, on a 2×2×1 mesh. The settings with the hole are below, and then the last cycles without it and with it.

(This output is printed above, under “Core-level photoemission of Sr2CdSi6Pb3O18, polymorph F1”.)

The transitions use 1260 bands on a 3×3×2 mesh, and are amplified 10000 times. These are VASP's rows round the strongest, with the energy in eV on its own scale and ε₂ along xx, yy and zz, cut of the off-diagonal columns, which aren't used:

```
    526.293512471698      0.118123442470      1.229505539150      0.229272243157
    526.315160239204      0.118224143824      1.100981810484      0.217140743232
    526.336808006709      0.113927276864      0.952847013750      0.192468002178
    526.358455774214      0.106266246348      0.934698006251      0.182071421363
    526.380103541720      0.098552999833      1.099723204958      0.198888933461
    526.401751309225      0.092909836947      1.318667874676      0.224816439197
    526.423399076731      0.091495129809      1.415005038709      0.239353710570
    526.445046844236      0.097529224908      1.336141112746      0.244930004690
    526.466694611742      0.109999949472      1.153452957012      0.248422958529
    526.488342379247      0.123281054564      0.971569827947      0.244006577675
    526.509990146752      0.132879522603      0.877311350607      0.228428911772
    526.531637914258      0.134375844389      0.885324861998      0.205782941755
    526.553285681763      0.126201056144      0.919433064940      0.179697168703
```

In the strongest row the mean of xx, yy and zz is 0.582, so before any further broadening σ = 526.4 eV × (0.582/10000) × 1510 Å³/(ħc = 1973.3 eV Å) = 2.34 Mb, as 1 Å² is 100 Mb. The table's scale differs from the bands' by a constant, and on theirs that row is at 11.72 eV.

With the PAW file's arbitrary constant, the hole changes the energy by (-1535.325) − (-1406.830) = -128.494 eV, and the lowest empty level is at 4.531 eV. So on the scale with that constant, which isn't the photon's energy, the transitions begin at -123.964 eV. This site stands for O1.

A hole in O3's 1s shell, on a 2×2×1 mesh. The settings with the hole are below, and then the last cycles without it and with it.

(This output is printed above, under “Core-level photoemission of Sr2CdSi6Pb3O18, polymorph F1”.)

The transitions use 1260 bands on a 3×3×2 mesh, and are amplified 10000 times. These are VASP's rows round the strongest, with the energy in eV on its own scale and ε₂ along xx, yy and zz, cut of the off-diagonal columns, which aren't used:

```
    523.730743791889      0.319741043845      0.610322773431      0.408034307859
    523.751926277206      0.355362917153      0.450192858831      0.370095951398
    523.773108762522      0.457991489957      0.303217811589      0.347163904178
    523.794291247838      0.672668060021      0.226832909347      0.345029455341
    523.815473733155      0.951716240014      0.195169936649      0.330927417371
    523.836656218471      1.187092716109      0.170698635812      0.299365196634
    523.857838703788      1.308787004297      0.145524954539      0.276621578585
    523.879021189104      1.296743692478      0.123770046461      0.272926154230
    523.900203674420      1.139188426678      0.104712237412      0.264707661154
    523.921386159737      0.883712951034      0.090695229914      0.235090798919
    523.942568645053      0.660518656875      0.091366711489      0.203038894921
    523.963751130369      0.569087482461      0.111962492782      0.194906792871
    523.984933615686      0.612407077024      0.146848782293      0.213600870932
```

In the strongest row the mean of xx, yy and zz is 0.577, so before any further broadening σ = 523.9 eV × (0.577/10000) × 1510 Å³/(ħc = 1973.3 eV Å) = 2.31 Mb, as 1 Å² is 100 Mb. The table's scale differs from the bands' by a constant, and on theirs that row is at 9.15 eV.

With the PAW file's arbitrary constant, the hole changes the energy by (-1536.678) − (-1406.836) = -129.842 eV, and the lowest empty level is at 4.487 eV. So on the scale with that constant, which isn't the photon's energy, the transitions begin at -125.355 eV. This site stands for O3, O9.

A hole in O4's 1s shell, on a 2×2×1 mesh. The settings with the hole are below, and then the last cycles without it and with it.

(This output is printed above, under “Core-level photoemission of Sr2CdSi6Pb3O18, polymorph F1”.)

The transitions use 1260 bands on a 3×3×2 mesh, and are amplified 10000 times. These are VASP's rows round the strongest, with the energy in eV on its own scale and ε₂ along xx, yy and zz, cut of the off-diagonal columns, which aren't used:

```
    525.455050243269      0.610764642829      0.081534253733      0.439135048510
    525.476286244810      0.678540235760      0.088181981300      0.475256070740
    525.497522246351      0.738737562306      0.101887629934      0.474749065651
    525.518758247892      0.794470866407      0.118000322968      0.466537110082
    525.539994249433      0.857087966402      0.128513577928      0.482022684161
    525.561230250974      0.920010037295      0.127654234155      0.497431802213
    525.582466252515      0.969729793509      0.121071936300      0.473630437985
    525.603702254056      0.992701903405      0.119603883992      0.418991231956
    525.624938255596      0.971316346372      0.126454769876      0.378123038133
    525.646174257137      0.907793033165      0.134767712039      0.380104685843
    525.667410258678      0.824306004500      0.133908599988      0.410388750305
    525.688646260219      0.736070491673      0.119912672316      0.425438050637
    525.709882261760      0.650365390184      0.099781764476      0.395670199582
```

In the strongest row the mean of xx, yy and zz is 0.521, so before any further broadening σ = 525.6 eV × (0.521/10000) × 1510 Å³/(ħc = 1973.3 eV Å) = 2.1 Mb, as 1 Å² is 100 Mb. The table's scale differs from the bands' by a constant, and on theirs that row is at 10.88 eV.

With the PAW file's arbitrary constant, the hole changes the energy by (-1536.223) − (-1406.832) = -129.392 eV, and the lowest empty level is at 4.433 eV. So on the scale with that constant, which isn't the photon's energy, the transitions begin at -124.959 eV. This site stands for O4, O5, O6, O8.

A hole in O7's 1s shell, on a 2×2×1 mesh. The settings with the hole are below, and then the last cycles without it and with it.

(This output is printed above, under “Core-level photoemission of Sr2CdSi6Pb3O18, polymorph F1”.)

The transitions use 1260 bands on a 3×3×2 mesh, and are amplified 10000 times. These are VASP's rows round the strongest, with the energy in eV on its own scale and ε₂ along xx, yy and zz, cut of the off-diagonal columns, which aren't used:

```
    526.066238978906      0.553507002932      0.648301910561      0.290940651832
    526.087883027563      0.509890326799      0.695051849917      0.331656909007
    526.109527076220      0.472700146843      0.740455360569      0.349148332398
    526.131171124877      0.479043980405      0.765858934544      0.333528159070
    526.152815173533      0.532889656259      0.797245272085      0.295734152295
    526.174459222190      0.622342713008      0.841906979880      0.254708607997
    526.196103270847      0.724198640579      0.846113975651      0.223796580279
    526.217747319503      0.790915781917      0.762027594357      0.203794585516
    526.239391368160      0.773746064500      0.626868578198      0.188447879901
    526.261035416817      0.683709942777      0.515229887628      0.174028588426
    526.282679465474      0.588317121059      0.451499354801      0.162346456858
    526.304323514130      0.529408166519      0.414048399946      0.157090666464
    526.325967562787      0.498881422426      0.384388105957      0.157392262341
```

In the strongest row the mean of xx, yy and zz is 0.598, so before any further broadening σ = 526.2 eV × (0.598/10000) × 1510 Å³/(ħc = 1973.3 eV Å) = 2.41 Mb, as 1 Å² is 100 Mb. The table's scale differs from the bands' by a constant, and on theirs that row is at 11.49 eV.

With the PAW file's arbitrary constant, the hole changes the energy by (-1534.960) − (-1406.827) = -128.133 eV, and the lowest empty level is at 4.483 eV. So on the scale with that constant, which isn't the photon's energy, the transitions begin at -123.650 eV. This site stands for O2, O7.

A hole in Si2's 1s shell, on a 2×2×1 mesh. The settings with the hole are below, and then the last cycles without it and with it.

```
ENCUT = 450
LREAL = Auto
NBANDS = 430
ISMEAR = 0
SIGMA = 0.03
NELECT = 824.0
METAGGA = R2SCAN
ICORELEVEL = 2
CLNT = 2
CLN = 1
CLL = 0
CLZ = 1

       N       E                     dE             d eps       ncg     rms          rms(c)
DAV:   7    -0.140606027978E+04   -0.12553E-03   -0.29973E-03  3795   0.105E-01    0.655E-02
DAV:   8    -0.140606031599E+04   -0.36202E-04   -0.38329E-04  2415   0.408E-02
   1 F= -.14060603E+04 E0= -.14060603E+04  d E =-.253397E-94
the core state eigenenergies are
  73-  1s  -1804.3554

       N       E                     dE             d eps       ncg     rms          rms(c)
DAV:  16    -0.185148315431E+04    0.12570E-03   -0.25394E-03  4095   0.156E-01    0.843E-02
DAV:  17    -0.185148316145E+04   -0.71379E-05   -0.54443E-04  3225   0.639E-02
   1 F= -.18514832E+04 E0= -.18514832E+04  d E =-.165075-112
```

The transitions use 1260 bands on a 3×3×2 mesh, and are amplified 100000 times. These are VASP's rows round the strongest, with the energy in eV on its own scale and ε₂ along xx, yy and zz, cut of the off-diagonal columns, which aren't used:

```
   1795.492804736016      1.262594272127      0.096272129323      0.175456703563
   1795.531011501938      1.357428051652      0.098080926009      0.236692678788
   1795.569218267860      0.850116339976      0.085729886881      0.221101890573
   1795.607425033782      0.364343459591      0.069339801997      0.202385209070
   1795.645631799705      0.282029584193      0.099140256703      0.600220165102
   1795.683838565627      0.222839550859      0.117634840905      1.273518533946
   1795.722045331549      0.164172811946      0.102468689243      1.633148871523
   1795.760252097472      0.134668580701      0.090338835001      1.387978260780
   1795.798458863394      0.144214120406      0.100315042388      0.806744654488
   1795.836665629316      0.186739824528      0.126177617119      0.527589279053
   1795.874872395239      0.169875460820      0.145522418709      0.490883060673
   1795.913079161161      0.150473563687      0.165888538298      0.452276699823
   1795.951285927083      0.141147890717      0.153972160611      0.498587664619
```

In the strongest row the mean of xx, yy and zz is 0.633, so before any further broadening σ = 1795.7 eV × (0.633/100000) × 1510 Å³/(ħc = 1973.3 eV Å) = 0.87 Mb, as 1 Å² is 100 Mb. The table's scale differs from the bands' by a constant, and on theirs that row is at 9.04 eV.

With the PAW file's arbitrary constant, the hole changes the energy by (-1851.483) − (-1406.060) = -445.423 eV, and the lowest empty level is at 4.485 eV. So on the scale with that constant, which isn't the photon's energy, the transitions begin at -440.938 eV. This site stands for Si2.

A hole in Si3's 1s shell, on a 2×2×1 mesh. The settings with the hole are below, and then the last cycles without it and with it.

```
ENCUT = 450
LREAL = Auto
NBANDS = 430
ISMEAR = 0
SIGMA = 0.03
NELECT = 824.0
METAGGA = R2SCAN
ICORELEVEL = 2
CLNT = 2
CLN = 1
CLL = 0
CLZ = 1

       N       E                     dE             d eps       ncg     rms          rms(c)
DAV:   7    -0.140606126896E+04   -0.12439E-03   -0.27708E-03  3780   0.102E-01    0.647E-02
DAV:   8    -0.140606130042E+04   -0.31463E-04   -0.32580E-04  2115   0.397E-02
   1 F= -.14060613E+04 E0= -.14060613E+04  d E =-.189104E-86
the core state eigenenergies are
  73-  1s  -1804.6385

       N       E                     dE             d eps       ncg     rms          rms(c)
DAV:  14    -0.185125149857E+04   -0.14489E-03   -0.19407E-03  3675   0.107E-01    0.195E-01
DAV:  15    -0.185125144018E+04    0.58392E-04   -0.20568E-04  2175   0.998E-02
   1 F= -.18512514E+04 E0= -.18512514E+04  d E =-.340130E-78
```

The transitions use 1260 bands on a 3×3×2 mesh, and are amplified 100000 times. These are VASP's rows round the strongest, with the energy in eV on its own scale and ε₂ along xx, yy and zz, cut of the off-diagonal columns, which aren't used:

```
   1794.035105742610      0.158760694928      0.403567805254      0.065680655901
   1794.073327008562      0.154812438608      0.495764763207      0.074619799360
   1794.111548274514      0.165804322160      0.902005153567      0.094140511308
   1794.149769540466      0.195909653963      1.250345144384      0.112025825336
   1794.187990806417      0.278018671282      1.495613943332      0.103109487920
   1794.226212072369      0.430680523254      2.704026756050      0.097723040386
   1794.264433338321      0.497670031773      4.109323780538      0.106591782421
   1794.302654604273      0.456916751619      3.550348724404      0.107273178244
   1794.340875870224      0.443052508392      2.248036134809      0.127093535433
   1794.379097136176      0.304779360223      1.389076285305      0.123860874634
   1794.417318402128      0.220198989786      1.291979340805      0.146404731616
   1794.455539668080      0.226682495015      1.324479472551      0.186938968281
   1794.493760934032      0.210683153932      0.802992388058      0.205881063790
```

In the strongest row the mean of xx, yy and zz is 1.57, so before any further broadening σ = 1794.3 eV × (1.57/100000) × 1510 Å³/(ħc = 1973.3 eV Å) = 2.16 Mb, as 1 Å² is 100 Mb. The table's scale differs from the bands' by a constant, and on theirs that row is at 7.58 eV.

With the PAW file's arbitrary constant, the hole changes the energy by (-1851.251) − (-1406.061) = -445.190 eV, and the lowest empty level is at 4.436 eV. So on the scale with that constant, which isn't the photon's energy, the transitions begin at -440.755 eV. This site stands for Si1, Si3.

A hole in Cd2's 1s shell, on a 2×2×1 mesh. The settings with the hole are below, and then the last cycles without it and with it.

```
ENCUT = 450
LREAL = Auto
NBANDS = 426
ISMEAR = 0
SIGMA = 0.03
METAGGA = R2SCAN
ICORELEVEL = 2
CLNT = 3
CLN = 1
CLL = 0
CLZ = 1
NELECT = 816.0

       N       E                     dE             d eps       ncg     rms          rms(c)
DAV:   7    -0.140691696524E+04   -0.17837E-03   -0.19295E-03  3570   0.860E-02    0.598E-02
DAV:   8    -0.140691698652E+04   -0.21280E-04   -0.18206E-04  1920   0.351E-02
   1 F= -.14069170E+04 E0= -.14069170E+04  d E =-.933340E-11
the core state eigenenergies are
  97-  1s -26623.7066  2s  -3969.2987  2p  -3566.7071  3s   -743.5903  3p   -610.2894
       3d   -401.6389  4s   -104.6634  4p    -65.1017

       N       E                     dE             d eps       ncg     rms          rms(c)
DAV:  16    -0.110761761477E+04    0.12730E-04   -0.12321E-03  3720   0.898E-02    0.906E-02
DAV:  17    -0.110761755650E+04    0.58268E-04   -0.15222E-04  2205   0.442E-02
   1 F= -.11076176E+04 E0= -.11076176E+04  d E =-.925162E-23
```

The transitions use 1260 bands on a 3×3×2 mesh, and are amplified 3e+07 times. These are VASP's rows round the strongest, with the energy in eV on its own scale and ε₂ along xx, yy and zz, cut of the off-diagonal columns, which aren't used:

```
  26528.539918466726      0.616880516248      0.046605294117      0.570078602961
  26528.564566185272      0.725042398440      0.051657622368      0.577858836322
  26528.589213903819      0.922922106928      0.055751776993      0.674330997475
  26528.613861622365      1.176319810426      0.067750858436      0.870296897181
  26528.638509340908      1.503126397312      0.092279820971      1.083179454076
  26528.663157059455      1.852845367644      0.117240790055      1.253433993539
  26528.687804778001      2.050742807970      0.130209344512      1.349954681271
  26528.712452496547      1.943036707555      0.125220245024      1.257889911123
  26528.737100215094      1.518016286093      0.101397039110      0.940768446013
  26528.761747933640      1.024413731153      0.076784586426      0.609011065023
  26528.786395652183      0.781925640971      0.076733109030      0.447336710581
  26528.811043370730      0.854989113191      0.106258703667      0.427688668224
  26528.835691089276      1.077411815105      0.140880050037      0.447836487716
```

In the strongest row the mean of xx, yy and zz is 1.18, so before any further broadening σ = 26528.7 eV × (1.18/3e+07) × 1510 Å³/(ħc = 1973.3 eV Å) = 0.0796 Mb, as 1 Å² is 100 Mb. The table's scale differs from the bands' by a constant, and on theirs that row is at 8.70 eV.

With the PAW file's arbitrary constant, the hole changes the energy by (-1107.618) − (-1406.917) = 299.299 eV, and the lowest empty level is at 4.062 eV. So on the scale with that constant, which isn't the photon's energy, the transitions begin at 303.361 eV. This site stands for Cd2.

A hole in Cd3's 1s shell, on a 2×2×1 mesh. The settings with the hole are below, and then the last cycles without it and with it.

```
ENCUT = 450
LREAL = Auto
NBANDS = 426
ISMEAR = 0
SIGMA = 0.03
METAGGA = R2SCAN
ICORELEVEL = 2
CLNT = 3
CLN = 1
CLL = 0
CLZ = 1
NELECT = 816.0

       N       E                     dE             d eps       ncg     rms          rms(c)
DAV:   7    -0.140690923340E+04   -0.17695E-03   -0.20405E-03  3660   0.885E-02    0.597E-02
DAV:   8    -0.140690926073E+04   -0.27330E-04   -0.16971E-04  1920   0.347E-02
   1 F= -.14069093E+04 E0= -.14069093E+04  d E =-.252274E-12
the core state eigenenergies are
  97-  1s -26623.9387  2s  -3969.5263  2p  -3566.9353  3s   -743.8093  3p   -610.5084
       3d   -401.8587  4s   -104.8666  4p    -65.3029

       N       E                     dE             d eps       ncg     rms          rms(c)
DAV:  16    -0.110740811423E+04    0.20965E-03   -0.51439E-04  2850   0.150E-01    0.285E-02
DAV:  17    -0.110740816423E+04   -0.49996E-04   -0.81580E-04  3480   0.673E-02
   1 F= -.11074082E+04 E0= -.11074082E+04  d E =-.623297E-17
```

The transitions use 1260 bands on a 3×3×2 mesh, and are amplified 3e+07 times. These are VASP's rows round the strongest, with the energy in eV on its own scale and ε₂ along xx, yy and zz, cut of the off-diagonal columns, which aren't used:

```
  26528.518289306801      0.715311531110      0.097842246197      0.742112969348
  26528.542937510003      0.724168391552      0.108265906339      0.837072428160
  26528.567585713208      0.791332788291      0.129174719992      0.973296006173
  26528.592233916410      0.949478098955      0.166207497799      1.171233684529
  26528.616882119615      1.205244729767      0.216412069732      1.369500623252
  26528.641530322820      1.530100562674      0.256831281360      1.391118743910
  26528.666178526022      1.785319792813      0.261219672199      1.183958918527
  26528.690826729227      1.822108593743      0.234044058558      0.942031445876
  26528.715474932433      1.622635910337      0.211165196956      0.801688012168
  26528.740123135634      1.333287858489      0.224948877759      0.694223613362
  26528.764771338840      1.187747990973      0.274111127442      0.577822606727
  26528.789419542045      1.228684471584      0.336194538999      0.515179058899
  26528.814067745247      1.281647949672      0.398818150290      0.525870300461
```

In the strongest row the mean of xx, yy and zz is 1.08, so before any further broadening σ = 26528.7 eV × (1.08/3e+07) × 1510 Å³/(ħc = 1973.3 eV Å) = 0.0729 Mb, as 1 Å² is 100 Mb. The table's scale differs from the bands' by a constant, and on theirs that row is at 8.68 eV.

With the PAW file's arbitrary constant, the hole changes the energy by (-1107.408) − (-1406.909) = 299.501 eV, and the lowest empty level is at 3.890 eV. So on the scale with that constant, which isn't the photon's energy, the transitions begin at 303.391 eV. This site stands for Cd1, Cd3.

### The spectra

Each is the mean over directions and sites, broadened by a Gaussian of 0.7 eV and a Lorentzian of 0.4 eV. Energies are counted from where the reference's curve first reaches half its greatest height. Two crystals' maxima need not be the same features. So the reference's whole curve is moved, in steps of 0.01 eV up to 4 either way, and scaled, until it fits the other best by least squares, leaving out the last 4 eV. The misfit is the root mean square of what is left, as a share of the curve's own, and the shift is given only where that is under 15%. Transitions are kept up to 20 eV above the lowest empty level, or until bands run out, so an edge with weak low states ends soon after its main peak. A charged cell's images would raise a tightly bound final state by their energy and lower a free one by as much, so they aren't corrected for. The error bar is the largest of the difference between two crystals' image energies, the fit's own uncertainty, taken as half the range of shifts whose misfit is within a tenth of the best, and the spectra's step of 0.05 eV. Pb's edge in Sr2CdSi6Pb3O18 wasn't calculated. In F1-1 these sites' edges stand in for their element's other sites: O1, O2, O8, O10, O11, O12, O15 and O16 (of 18 sites); Si6 (of 6 sites). In F1-7 these sites' edges stand in for their element's other sites: O4, O16, O18, O21, O25, O28, O33 and O35 (of 36 sites); Si1 and Si9 (of 12 sites); Sr2 and Sr4 (of 4 sites); Cd2 (of 2 sites).

#### O

The curves' zero, the half height of CdSi6Pb8O21's, lies at -122.72 eV on the scale with the file's constant. The cross-sections are in Mb per atom.

| Energy (eV) | Sr2CdSi6Pb3O18 (F1) | CdSi6Pb8O21 | SrSiO3 | SiO2 | CdSiO3 |
| --- | --- | --- | --- | --- | --- |
| -5.65 | 0.00171 | 0.00363 | 0 | 0 | 0.00168 |
| -5.40 | 0.00214 | 0.00446 | 0.0016 | 0 | 0.00217 |
| -5.15 | 0.00261 | 0.00534 | 0.00236 | 0 | 0.00269 |
| -4.90 | 0.00317 | 0.0063 | 0.00291 | 0 | 0.00336 |
| -4.65 | 0.00389 | 0.0074 | 0.0034 | 0 | 0.0041 |
| -4.40 | 0.0048 | 0.00874 | 0.00394 | 0 | 0.00492 |
| -4.15 | 0.00603 | 0.0104 | 0.00464 | 0 | 0.00589 |
| -3.90 | 0.00746 | 0.0125 | 0.00566 | 0 | 0.0071 |
| -3.65 | 0.0092 | 0.0153 | 0.00701 | 0 | 0.00863 |
| -3.40 | 0.0112 | 0.0192 | 0.00869 | 0 | 0.0105 |
| -3.15 | 0.0139 | 0.0259 | 0.0105 | 0 | 0.0128 |
| -2.90 | 0.0174 | 0.0391 | 0.0126 | 0 | 0.016 |
| -2.65 | 0.0227 | 0.0657 | 0.0152 | 0 | 0.0209 |
| -2.40 | 0.0317 | 0.111 | 0.0186 | 0.00239 | 0.0286 |
| -2.15 | 0.0497 | 0.168 | 0.0232 | 0.00338 | 0.0408 |
| -1.90 | 0.0848 | 0.221 | 0.0302 | 0.00548 | 0.0607 |
| -1.65 | 0.139 | 0.279 | 0.0424 | 0.00724 | 0.093 |
| -1.40 | 0.2 | 0.363 | 0.0672 | 0.00924 | 0.143 |
| -1.15 | 0.257 | 0.467 | 0.118 | 0.0113 | 0.211 |
| -0.90 | 0.314 | 0.558 | 0.196 | 0.0135 | 0.294 |
| -0.65 | 0.365 | 0.614 | 0.269 | 0.016 | 0.38 |
| -0.40 | 0.402 | 0.649 | 0.318 | 0.0189 | 0.461 |
| -0.15 | 0.427 | 0.689 | 0.402 | 0.0225 | 0.531 |
| +0.10 | 0.452 | 0.724 | 0.578 | 0.027 | 0.58 |
| +0.35 | 0.481 | 0.718 | 0.769 | 0.0331 | 0.608 |
| +0.60 | 0.52 | 0.663 | 0.831 | 0.0422 | 0.63 |
| +0.85 | 0.58 | 0.59 | 0.737 | 0.0585 | 0.654 |
| +1.10 | 0.677 | 0.532 | 0.607 | 0.0892 | 0.671 |
| +1.35 | 0.803 | 0.5 | 0.562 | 0.139 | 0.685 |
| +1.60 | 0.928 | 0.484 | 0.644 | 0.194 | 0.717 |
| +1.85 | 1.01 | 0.481 | 0.817 | 0.228 | 0.774 |
| +2.10 | 1.03 | 0.516 | 0.997 | 0.241 | 0.831 |
| +2.35 | 1.02 | 0.645 | 1.09 | 0.288 | 0.866 |
| +2.60 | 0.998 | 0.909 | 1.06 | 0.429 | 0.894 |
| +2.85 | 0.985 | 1.23 | 0.982 | 0.673 | 0.945 |
| +3.10 | 0.976 | 1.41 | 0.926 | 0.99 | 1.03 |
| +3.35 | 0.977 | 1.37 | 0.914 | 1.37 | 1.11 |
| +3.60 | 0.995 | 1.24 | 0.939 | 1.78 | 1.17 |
| +3.85 | 1.03 | 1.13 | 0.999 | 2.11 | 1.19 |
| +4.10 | 1.07 | 1.04 | 1.09 | 2.23 | 1.18 |
| +4.35 | 1.09 | 0.931 | 1.17 | 2.13 | 1.14 |
| +4.60 | 1.09 | 0.843 | 1.23 | 1.93 | 1.09 |
| +4.85 | 1.07 | 0.798 | 1.26 | 1.73 | 1.06 |
| +5.10 | 1.04 | 0.787 | 1.28 | 1.56 | 1.04 |
| +5.35 | 1.01 | 0.781 | 1.29 | 1.44 | 1.03 |
| +5.60 | 0.968 | 0.758 | 1.25 | 1.35 | 1.03 |
| +5.85 | 0.912 | 0.718 | 1.15 | 1.25 | 1.01 |
| +6.10 | 0.846 | 0.673 | 1.01 | 1.12 | 0.954 |
| +6.35 | 0.784 | 0.628 | 0.86 | 0.972 | 0.882 |
| +6.60 | 0.734 | 0.579 | 0.735 | 0.851 | 0.808 |
| +6.85 | 0.693 | 0.536 | 0.655 | 0.785 | 0.739 |
| +7.10 | 0.659 | 0.502 | 0.609 | 0.76 | 0.677 |
| +7.35 | 0.626 | 0.477 | 0.579 | 0.744 | 0.63 |
| +7.60 | 0.593 | 0.457 | 0.552 | 0.716 | 0.598 |
| +7.85 | 0.558 | 0.442 | 0.52 | 0.679 | 0.571 |
| +8.10 | 0.524 | 0.435 | 0.482 | 0.637 | 0.54 |
| +8.35 | 0.492 | 0.437 | 0.446 | 0.583 | 0.51 |
| +8.60 | 0.464 | 0.441 | 0.418 | 0.513 | 0.486 |
| +8.85 | 0.443 | 0.443 | 0.399 | 0.445 | 0.466 |
| +9.10 | 0.429 | 0.445 | 0.385 | 0.401 | 0.444 |
| +9.35 | 0.417 | 0.452 | 0.376 | 0.381 | 0.424 |
| +9.60 | 0.407 | 0.466 | 0.377 | 0.375 | 0.414 |
| +9.85 | 0.401 | 0.483 | 0.388 | 0.382 | 0.414 |
| +10.10 | 0.4 | 0.497 | 0.401 | 0.41 | 0.415 |
| +10.35 | 0.403 | 0.504 | 0.407 | 0.474 | 0.415 |
| +10.60 | 0.405 | 0.505 | 0.4 | 0.561 | 0.413 |
| +10.85 | 0.407 | 0.501 | 0.383 | 0.636 | 0.405 |
| +11.10 | 0.408 | 0.493 | 0.365 | 0.656 | 0.393 |
| +11.35 | 0.406 | 0.482 | 0.352 | 0.614 | 0.38 |
| +11.60 | 0.405 | 0.462 | 0.348 | 0.539 | 0.369 |
| +11.85 | 0.407 | 0.437 | 0.348 | 0.468 | 0.362 |
| +12.10 | 0.412 | 0.412 | 0.348 | 0.423 | 0.36 |
| +12.35 | 0.415 | 0.399 | 0.348 | 0.411 | 0.359 |
| +12.60 | 0.416 | 0.398 | 0.353 | 0.424 | 0.354 |
| +12.85 | 0.416 | 0.406 | 0.362 | 0.444 | 0.346 |
| +13.10 | 0.413 | 0.413 | 0.372 | 0.449 | 0.34 |
| +13.35 | 0.406 | 0.42 | 0.379 | 0.439 | 0.337 |
| +13.60 | 0.395 | 0.429 | 0.387 | 0.428 | 0.336 |
| +13.85 | 0.383 | 0.442 | 0.403 | 0.425 | 0.334 |
| +14.10 | 0.371 | 0.455 | 0.43 | 0.421 | 0.332 |
| +14.35 | 0.363 | 0.461 | 0.459 | 0.406 | 0.331 |
| +14.60 | 0.359 | 0.463 | 0.476 | 0.378 | 0.331 |
| +14.85 | 0.358 | 0.462 | 0.478 | 0.349 | 0.33 |
| +15.10 | 0.358 | 0.459 | 0.471 | 0.332 | 0.33 |
| +15.35 | 0.356 | 0.45 | 0.465 | 0.327 | 0.332 |
| +15.60 | 0.353 | 0.435 | 0.465 | 0.328 | 0.335 |
| +15.85 | 0.352 | 0.42 | 0.468 | 0.33 | 0.339 |
| +16.10 | 0.353 | 0.411 | 0.467 | 0.339 | 0.344 |
| +16.35 | 0.355 | 0.406 | 0.46 | 0.359 |  |
| +16.60 | 0.358 | 0.402 | 0.448 | 0.382 |  |
| +16.85 | 0.364 |  | 0.442 | 0.394 |  |
| +17.10 | 0.373 |  | 0.448 | 0.39 |  |
| +17.35 |  |  | 0.464 | 0.387 |  |
| +17.60 |  |  | 0.481 | 0.387 |  |
| +17.85 |  |  | 0.49 | 0.382 |  |
| +18.10 |  |  |  | 0.372 |  |
| +18.35 |  |  |  | 0.364 |  |
| +18.60 |  |  |  | 0.361 |  |
| +18.85 |  |  |  | 0.358 |  |
| +19.10 |  |  |  | 0.351 |  |
| +19.35 |  |  |  | 0.347 |  |
| +19.60 |  |  |  | 0.351 |  |
| +19.85 |  |  |  | 0.363 |  |
| +20.10 |  |  |  | 0.379 |  |

#### Si

The curves' zero, the half height of CdSi6Pb8O21's, lies at -437.60 eV on the scale with the file's constant. The cross-sections are in Mb per atom.

| Energy (eV) | Sr2CdSi6Pb3O18 (F1) | CdSi6Pb8O21 | SrSiO3 | SiO2 | CdSiO3 |
| --- | --- | --- | --- | --- | --- |
| -6.35 | 0 | 0.000624 | 0.000657 | 0 | 0 |
| -6.10 | 0 | 0.000821 | 0.00109 | 0 | 0 |
| -5.85 | 0.000866 | 0.00107 | 0.00138 | 0 | 0.000958 |
| -5.60 | 0.00133 | 0.00134 | 0.00176 | 0 | 0.00137 |
| -5.35 | 0.00179 | 0.00165 | 0.00215 | 0 | 0.00183 |
| -5.10 | 0.00224 | 0.002 | 0.00254 | 0 | 0.00228 |
| -4.85 | 0.00269 | 0.00251 | 0.00301 | 0 | 0.00272 |
| -4.60 | 0.00319 | 0.00321 | 0.00355 | 0.00218 | 0.00322 |
| -4.35 | 0.0038 | 0.00423 | 0.00412 | 0.003 | 0.00379 |
| -4.10 | 0.00448 | 0.00528 | 0.00486 | 0.00358 | 0.00451 |
| -3.85 | 0.00525 | 0.00721 | 0.00567 | 0.00404 | 0.00539 |
| -3.60 | 0.00622 | 0.0103 | 0.00667 | 0.00452 | 0.00659 |
| -3.35 | 0.00749 | 0.0154 | 0.00792 | 0.00506 | 0.00838 |
| -3.10 | 0.00932 | 0.022 | 0.00956 | 0.0057 | 0.011 |
| -2.85 | 0.0124 | 0.0297 | 0.0118 | 0.00644 | 0.0144 |
| -2.60 | 0.018 | 0.041 | 0.0151 | 0.00734 | 0.0181 |
| -2.35 | 0.0272 | 0.057 | 0.0205 | 0.00842 | 0.0224 |
| -2.10 | 0.0392 | 0.0732 | 0.0301 | 0.00977 | 0.0286 |
| -1.85 | 0.052 | 0.0848 | 0.0452 | 0.0115 | 0.0372 |
| -1.60 | 0.0665 | 0.0931 | 0.0659 | 0.0137 | 0.0496 |
| -1.35 | 0.0884 | 0.104 | 0.101 | 0.0166 | 0.0698 |
| -1.10 | 0.124 | 0.124 | 0.177 | 0.0206 | 0.105 |
| -0.85 | 0.173 | 0.153 | 0.316 | 0.0262 | 0.163 |
| -0.60 | 0.239 | 0.19 | 0.468 | 0.0345 | 0.258 |
| -0.35 | 0.328 | 0.227 | 0.537 | 0.0478 | 0.386 |
| -0.10 | 0.433 | 0.257 | 0.501 | 0.0716 | 0.503 |
| +0.15 | 0.515 | 0.275 | 0.439 | 0.122 | 0.553 |
| +0.40 | 0.529 | 0.293 | 0.396 | 0.245 | 0.535 |
| +0.65 | 0.485 | 0.331 | 0.365 | 0.517 | 0.48 |
| +0.90 | 0.426 | 0.399 | 0.343 | 0.933 | 0.416 |
| +1.15 | 0.382 | 0.477 | 0.327 | 1.25 | 0.363 |
| +1.40 | 0.349 | 0.525 | 0.309 | 1.18 | 0.332 |
| +1.65 | 0.311 | 0.52 | 0.287 | 0.821 | 0.31 |
| +1.90 | 0.267 | 0.477 | 0.262 | 0.471 | 0.284 |
| +2.15 | 0.23 | 0.403 | 0.241 | 0.264 | 0.254 |
| +2.40 | 0.209 | 0.302 | 0.229 | 0.164 | 0.231 |
| +2.65 | 0.203 | 0.217 | 0.223 | 0.115 | 0.217 |
| +2.90 | 0.21 | 0.17 | 0.215 | 0.0878 | 0.206 |
| +3.15 | 0.218 | 0.147 | 0.205 | 0.0721 | 0.195 |
| +3.40 | 0.216 | 0.132 | 0.195 | 0.0663 | 0.182 |
| +3.65 | 0.206 | 0.118 | 0.186 | 0.0693 | 0.167 |
| +3.90 | 0.194 | 0.109 | 0.178 | 0.0782 | 0.153 |
| +4.15 | 0.181 | 0.103 | 0.17 | 0.0879 | 0.144 |
| +4.40 | 0.168 | 0.101 | 0.16 | 0.0936 | 0.138 |
| +4.65 | 0.153 | 0.102 | 0.149 | 0.0948 | 0.134 |
| +4.90 | 0.14 | 0.108 | 0.136 | 0.094 | 0.131 |
| +5.15 | 0.129 | 0.116 | 0.123 | 0.0944 | 0.127 |
| +5.40 | 0.121 | 0.125 | 0.11 | 0.0967 | 0.125 |
| +5.65 | 0.115 | 0.132 | 0.0987 | 0.0976 | 0.124 |
| +5.90 | 0.109 | 0.136 | 0.0917 | 0.0942 | 0.12 |
| +6.15 | 0.105 | 0.138 | 0.0891 | 0.0887 | 0.114 |
| +6.40 | 0.104 | 0.137 | 0.0889 | 0.0854 | 0.107 |
| +6.65 | 0.106 | 0.133 | 0.0895 | 0.0862 | 0.103 |
| +6.90 | 0.109 | 0.131 | 0.09 | 0.0897 | 0.103 |
| +7.15 | 0.113 | 0.133 | 0.0917 | 0.0949 | 0.106 |
| +7.40 | 0.116 | 0.137 | 0.0966 | 0.104 | 0.111 |
| +7.65 | 0.118 | 0.142 | 0.104 | 0.117 | 0.116 |
| +7.90 | 0.12 | 0.149 | 0.108 | 0.13 | 0.121 |
| +8.15 | 0.124 | 0.157 | 0.106 | 0.145 | 0.123 |
| +8.40 | 0.131 | 0.162 | 0.099 | 0.166 | 0.127 |
| +8.65 | 0.139 | 0.162 | 0.0945 | 0.189 | 0.133 |
| +8.90 | 0.145 | 0.158 | 0.0985 | 0.203 | 0.144 |
| +9.15 | 0.146 | 0.154 | 0.111 | 0.199 | 0.154 |
| +9.40 | 0.143 | 0.149 | 0.125 | 0.18 | 0.158 |
| +9.65 | 0.138 | 0.141 | 0.133 | 0.157 | 0.157 |
| +9.90 | 0.133 | 0.131 | 0.132 | 0.137 | 0.155 |
| +10.15 | 0.13 | 0.125 | 0.126 | 0.123 | 0.155 |
| +10.40 | 0.128 | 0.123 | 0.119 | 0.113 | 0.156 |
| +10.65 | 0.125 | 0.121 | 0.114 | 0.111 | 0.155 |
| +10.90 | 0.119 | 0.119 | 0.113 | 0.119 | 0.149 |
| +11.15 | 0.113 | 0.121 | 0.118 | 0.137 | 0.141 |
| +11.40 | 0.11 | 0.127 | 0.131 | 0.155 | 0.132 |
| +11.65 | 0.108 | 0.133 | 0.149 | 0.163 | 0.124 |
| +11.90 | 0.107 | 0.136 | 0.161 | 0.159 | 0.119 |
| +12.15 | 0.107 | 0.135 | 0.162 | 0.151 | 0.118 |
| +12.40 | 0.109 | 0.135 | 0.154 | 0.142 | 0.119 |
| +12.65 | 0.112 | 0.137 | 0.149 | 0.134 | 0.121 |
| +12.90 | 0.117 | 0.139 | 0.151 | 0.125 | 0.123 |
| +13.15 | 0.123 | 0.137 | 0.157 | 0.119 | 0.123 |
| +13.40 | 0.129 | 0.133 | 0.163 | 0.116 | 0.122 |
| +13.65 | 0.135 | 0.13 | 0.168 | 0.115 | 0.12 |
| +13.90 | 0.138 | 0.129 | 0.175 | 0.113 | 0.118 |
| +14.15 | 0.139 | 0.127 | 0.186 | 0.112 | 0.118 |
| +14.40 | 0.139 | 0.123 | 0.195 | 0.114 | 0.12 |
| +14.65 | 0.139 | 0.121 | 0.199 | 0.121 | 0.125 |
| +14.90 | 0.139 | 0.121 | 0.192 | 0.129 | 0.13 |
| +15.15 | 0.14 | 0.124 | 0.176 | 0.136 | 0.132 |
| +15.40 | 0.142 | 0.129 | 0.158 | 0.138 | 0.134 |
| +15.65 | 0.145 | 0.136 | 0.145 | 0.14 |  |
| +15.90 | 0.148 |  | 0.14 | 0.142 |  |
| +16.15 | 0.152 |  | 0.146 | 0.144 |  |
| +16.40 | 0.154 |  | 0.16 | 0.145 |  |
| +16.65 | 0.155 |  | 0.173 | 0.147 |  |
| +16.90 |  |  | 0.181 | 0.149 |  |
| +17.15 |  |  |  | 0.148 |  |
| +17.40 |  |  |  | 0.145 |  |
| +17.65 |  |  |  | 0.14 |  |
| +17.90 |  |  |  | 0.139 |  |
| +18.15 |  |  |  | 0.142 |  |

#### Sr

The curves' zero, the half height of SrSiO3's, lies at 267.66 eV on the scale with the file's constant. The cross-sections are in Mb per atom.

| Energy (eV) | Sr2CdSi6Pb3O18 (F1) | SrSiO3 |
| --- | --- | --- |
| -10.40 | 0 | 0 |
| -10.15 | 0 | 0 |
| -9.90 | 0.0000295 | 0 |
| -9.65 | 0.0000352 | 0.0000356 |
| -9.40 | 0.0000439 | 0.0000431 |
| -9.15 | 0.0000556 | 0.0000522 |
| -8.90 | 0.0000716 | 0.0000633 |
| -8.65 | 0.0000927 | 0.0000772 |
| -8.40 | 0.000123 | 0.0000941 |
| -8.15 | 0.000174 | 0.000114 |
| -7.90 | 0.000273 | 0.000141 |
| -7.65 | 0.000475 | 0.000181 |
| -7.40 | 0.000823 | 0.000241 |
| -7.15 | 0.00124 | 0.000329 |
| -6.90 | 0.00157 | 0.000466 |
| -6.65 | 0.00176 | 0.000697 |
| -6.40 | 0.00197 | 0.00107 |
| -6.15 | 0.00226 | 0.00162 |
| -5.90 | 0.00259 | 0.00237 |
| -5.65 | 0.00281 | 0.0032 |
| -5.40 | 0.00285 | 0.00395 |
| -5.15 | 0.00275 | 0.00465 |
| -4.90 | 0.00259 | 0.00539 |
| -4.65 | 0.00249 | 0.006 |
| -4.40 | 0.00255 | 0.00632 |
| -4.15 | 0.00297 | 0.00649 |
| -3.90 | 0.00393 | 0.00667 |
| -3.65 | 0.00542 | 0.00696 |
| -3.40 | 0.00705 | 0.00746 |
| -3.15 | 0.00842 | 0.0081 |
| -2.90 | 0.00936 | 0.00864 |
| -2.65 | 0.01 | 0.00882 |
| -2.40 | 0.0106 | 0.00864 |
| -2.15 | 0.0113 | 0.00844 |
| -1.90 | 0.0124 | 0.00853 |
| -1.65 | 0.0136 | 0.00888 |
| -1.40 | 0.0149 | 0.00925 |
| -1.15 | 0.0162 | 0.00963 |
| -0.90 | 0.0176 | 0.0103 |
| -0.65 | 0.0191 | 0.0113 |
| -0.40 | 0.0207 | 0.0126 |
| -0.15 | 0.0219 | 0.0144 |
| +0.10 | 0.0229 | 0.0171 |
| +0.35 | 0.0241 | 0.0208 |
| +0.60 | 0.0254 | 0.025 |
| +0.85 | 0.0258 | 0.0278 |
| +1.10 | 0.025 | 0.0284 |
| +1.35 | 0.0235 | 0.028 |
| +1.60 | 0.022 | 0.0278 |
| +1.85 | 0.0208 | 0.028 |
| +2.10 | 0.0198 | 0.0284 |
| +2.35 | 0.019 | 0.0293 |
| +2.60 | 0.0184 | 0.0304 |
| +2.85 | 0.0181 | 0.031 |
| +3.10 | 0.0177 | 0.0307 |
| +3.35 | 0.0173 | 0.03 |
| +3.60 | 0.0171 | 0.0298 |
| +3.85 | 0.017 | 0.0299 |
| +4.10 | 0.0169 | 0.0297 |
| +4.35 | 0.0168 | 0.0283 |
| +4.60 | 0.0169 | 0.0256 |
| +4.85 | 0.0168 | 0.0222 |
| +5.10 | 0.0167 | 0.0191 |
| +5.35 | 0.0167 | 0.0168 |
| +5.60 | 0.0172 | 0.0153 |
| +5.85 | 0.0181 | 0.0142 |
| +6.10 | 0.0192 | 0.0133 |
| +6.35 | 0.0203 | 0.0127 |
| +6.60 | 0.0209 | 0.0127 |
| +6.85 | 0.0209 | 0.013 |
| +7.10 | 0.0204 | 0.0132 |
| +7.35 | 0.0197 | 0.0128 |
| +7.60 | 0.0191 | 0.0122 |
| +7.85 | 0.0185 | 0.0117 |
| +8.10 | 0.0179 | 0.0116 |
| +8.35 | 0.0174 | 0.0119 |
| +8.60 | 0.0171 | 0.0123 |
| +8.85 | 0.017 | 0.0128 |
| +9.10 | 0.0171 | 0.0134 |
| +9.35 | 0.0172 | 0.014 |
| +9.60 | 0.0169 | 0.0145 |
| +9.85 | 0.0164 | 0.0148 |
| +10.10 | 0.0158 | 0.0148 |
| +10.35 | 0.0153 | 0.0144 |
| +10.60 | 0.0148 | 0.0137 |
| +10.85 | 0.0145 | 0.0128 |
| +11.10 | 0.0143 | 0.012 |
| +11.35 | 0.0141 | 0.0115 |
| +11.60 |  | 0.0113 |

#### Cd

The curves' zero, the half height of CdSi6Pb8O21's, lies at 307.87 eV on the scale with the file's constant. The cross-sections are in Mb per atom.

| Energy (eV) | Sr2CdSi6Pb3O18 (F1) | CdSi6Pb8O21 | CdSiO3 |
| --- | --- | --- | --- |
| -7.50 | 0 | 0 | 0 |
| -7.25 | 0 | 0 | 0 |
| -7.00 | 0 | 0 | 0 |
| -6.75 | 0 | 0 | 0 |
| -6.50 | 0.0000378 | 0 | 0.0000392 |
| -6.25 | 0.0000489 | 0.0000521 | 0.0000609 |
| -6.00 | 0.0000635 | 0.0000674 | 0.0000848 |
| -5.75 | 0.000083 | 0.0000852 | 0.000114 |
| -5.50 | 0.000115 | 0.000105 | 0.000157 |
| -5.25 | 0.000152 | 0.000158 | 0.000212 |
| -5.00 | 0.000198 | 0.000219 | 0.0003 |
| -4.75 | 0.000255 | 0.000262 | 0.000429 |
| -4.50 | 0.000332 | 0.000306 | 0.000571 |
| -4.25 | 0.000429 | 0.000364 | 0.000645 |
| -4.00 | 0.000515 | 0.00045 | 0.00064 |
| -3.75 | 0.000582 | 0.00059 | 0.000653 |
| -3.50 | 0.000679 | 0.000829 | 0.000772 |
| -3.25 | 0.00087 | 0.00121 | 0.00102 |
| -3.00 | 0.00125 | 0.00183 | 0.00139 |
| -2.75 | 0.00191 | 0.00273 | 0.00188 |
| -2.50 | 0.00289 | 0.00382 | 0.00251 |
| -2.25 | 0.00412 | 0.00489 | 0.00329 |
| -2.00 | 0.0056 | 0.00583 | 0.00431 |
| -1.75 | 0.00732 | 0.00676 | 0.0058 |
| -1.50 | 0.00893 | 0.00796 | 0.00788 |
| -1.25 | 0.0101 | 0.00943 | 0.0106 |
| -1.00 | 0.0111 | 0.011 | 0.0145 |
| -0.75 | 0.0127 | 0.0127 | 0.0196 |
| -0.50 | 0.0155 | 0.0148 | 0.0253 |
| -0.25 | 0.0199 | 0.0181 | 0.0301 |
| +0.00 | 0.0258 | 0.0234 | 0.0337 |
| +0.25 | 0.0318 | 0.032 | 0.0363 |
| +0.50 | 0.0358 | 0.042 | 0.0367 |
| +0.75 | 0.0367 | 0.0448 | 0.0341 |
| +1.00 | 0.0354 | 0.0352 | 0.0295 |
| +1.25 | 0.0339 | 0.0215 | 0.0251 |
| +1.50 | 0.0334 | 0.0133 | 0.0225 |
| +1.75 | 0.0337 | 0.0123 | 0.0219 |
| +2.00 | 0.0338 | 0.0166 | 0.0227 |
| +2.25 | 0.0329 | 0.0234 | 0.0246 |
| +2.50 | 0.0305 | 0.0281 | 0.0265 |
| +2.75 | 0.0274 | 0.0285 | 0.0275 |
| +3.00 | 0.0242 | 0.0263 | 0.0276 |
| +3.25 | 0.0214 | 0.0245 | 0.0273 |
| +3.50 | 0.0191 | 0.0233 | 0.0265 |
| +3.75 | 0.0173 | 0.0217 | 0.025 |
| +4.00 | 0.0159 | 0.0194 | 0.023 |
| +4.25 | 0.0147 | 0.0171 | 0.0208 |
| +4.50 | 0.0134 | 0.0163 | 0.0188 |
| +4.75 | 0.0121 | 0.0175 | 0.0171 |
| +5.00 | 0.0111 | 0.02 | 0.0159 |
| +5.25 | 0.0106 | 0.0221 | 0.0152 |
| +5.50 | 0.0105 | 0.0225 | 0.0147 |
| +5.75 | 0.0104 | 0.0212 | 0.0142 |
| +6.00 | 0.0101 | 0.019 | 0.0137 |
| +6.25 | 0.00954 | 0.0167 | 0.0133 |
| +6.50 | 0.00923 | 0.0148 | 0.013 |
| +6.75 | 0.00946 | 0.0137 | 0.0127 |
| +7.00 | 0.0101 | 0.0136 | 0.0121 |
| +7.25 | 0.0108 | 0.0143 | 0.0112 |
| +7.50 | 0.0112 | 0.0154 | 0.0103 |
| +7.75 | 0.0113 | 0.0163 | 0.00928 |
| +8.00 | 0.0113 | 0.0166 | 0.00841 |
| +8.25 | 0.0118 | 0.0167 | 0.00779 |
| +8.50 | 0.0127 | 0.0163 | 0.00744 |
| +8.75 | 0.0139 | 0.0152 | 0.00724 |
| +9.00 | 0.0154 | 0.0134 | 0.00708 |
| +9.25 | 0.0167 | 0.0115 | 0.00699 |
| +9.50 | 0.0173 | 0.00988 | 0.00707 |
| +9.75 | 0.0171 | 0.0086 | 0.00737 |
| +10.00 | 0.0159 | 0.00763 | 0.00792 |
| +10.25 | 0.0143 | 0.00697 | 0.00864 |
| +10.50 | 0.0127 | 0.00676 | 0.00928 |
| +10.75 | 0.0113 | 0.00694 | 0.00961 |
| +11.00 | 0.0103 | 0.00733 | 0.00958 |
| +11.25 | 0.00973 | 0.00781 | 0.00942 |
| +11.50 | 0.00934 | 0.00835 | 0.00933 |
| +11.75 | 0.00909 | 0.00898 | 0.00926 |
| +12.00 | 0.00893 | 0.00958 | 0.00916 |
| +12.25 | 0.00877 | 0.00974 | 0.00907 |
| +12.50 | 0.0086 | 0.00932 | 0.00909 |
| +12.75 | 0.00849 | 0.00864 | 0.0093 |
| +13.00 | 0.00847 | 0.00799 | 0.00958 |
| +13.25 | 0.00846 | 0.00757 | 0.00974 |
| +13.50 | 0.00838 | 0.00746 | 0.0097 |
| +13.75 | 0.00824 | 0.00748 | 0.00956 |
| +14.00 | 0.00808 | 0.0074 | 0.00939 |
| +14.25 | 0.00792 | 0.00726 | 0.00915 |
| +14.50 | 0.00777 | 0.00717 |  |
| +14.75 | 0.00761 | 0.0071 |  |

| Element | Phase | Reference | Up to five most prominent maxima, in eV (height in Mb) | Misfit to the reference (%) | Shift that aligns them (eV) |
| --- | --- | --- | --- | --- | --- |
| O | Sr2CdSi6Pb3O18 (F1) | CdSi6Pb8O21 | +2.1 (1.03), +4.4 (1.1) | 27.0 | shapes differ |
| O | CdSi6Pb8O21 | CdSi6Pb8O21 | +0.2 (0.728), +3.1 (1.42), +10.5 (0.505), +14.5 (0.463) | the reference |  |
| O | SrSiO3 | CdSi6Pb8O21 | +0.5 (0.832), +2.4 (1.09), +5.3 (1.29) | 26.9 | shapes differ |
| O | SiO2 | CdSi6Pb8O21 | +4.1 (2.23), +11.0 (0.657) | 40.5 | shapes differ |
| O | CdSiO3 | CdSi6Pb8O21 | +3.9 (1.19) | 20.4 | shapes differ |
| Si | Sr2CdSi6Pb3O18 (F1) | CdSi6Pb8O21 | +0.3 (0.532), +9.0 (0.146) | 27.5 | shapes differ |
| Si | CdSi6Pb8O21 | CdSi6Pb8O21 | +1.5 (0.529), +8.5 (0.162), +12.9 (0.139) | the reference |  |
| Si | SrSiO3 | CdSi6Pb8O21 | -0.3 (0.537), +9.8 (0.134), +14.6 (0.199) | 36.3 | shapes differ |
| Si | SiO2 | CdSi6Pb8O21 | +1.2 (1.27), +8.9 (0.203), +11.7 (0.163) | 49.1 | shapes differ |
| Si | CdSiO3 | CdSi6Pb8O21 | +0.2 (0.554), +9.4 (0.158) | 29.8 | shapes differ |
| Sr | Sr2CdSi6Pb3O18 (F1) | SrSiO3 | +0.8 (0.0258), +6.7 (0.021) | 29.9 | shapes differ |
| Sr | SrSiO3 | SrSiO3 | +2.9 (0.031), +10.0 (0.0148) | the reference |  |
| Cd | Sr2CdSi6Pb3O18 (F1) | CdSi6Pb8O21 | +0.7 (0.0367), +9.5 (0.0174) | 36.3 | shapes differ |
| Cd | CdSi6Pb8O21 | CdSi6Pb8O21 | +0.7 (0.0452), +2.6 (0.0288), +5.4 (0.0226), +8.2 (0.0167), +12.2 (0.00976) | the reference |  |
| Cd | CdSiO3 | CdSi6Pb8O21 | +0.4 (0.0369), +2.9 (0.0276) | 25.6 | shapes differ |

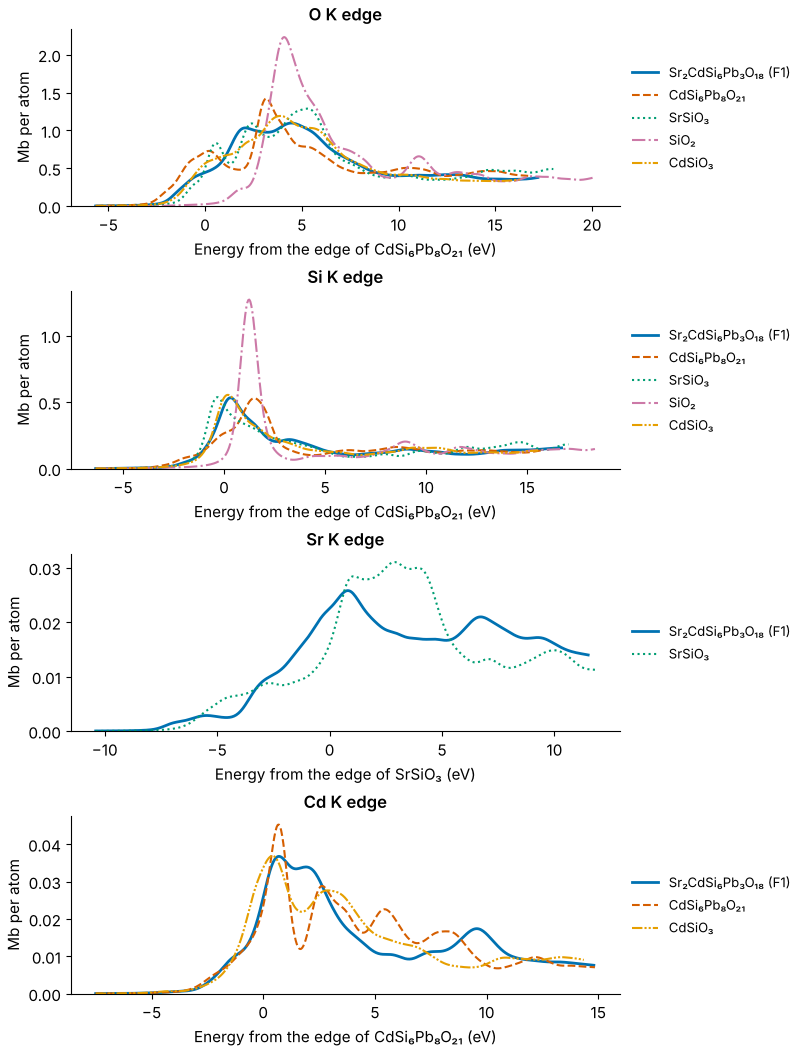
The K edges of a powder of Sr2CdSi6Pb3O18 (F1) and of its competing phases, with a whole core hole, in r²SCAN. Lines are broadened by a Gaussian of 0.7 eV and a Lorentzian of 0.4 eV. The hole's lifetime isn't included, and would blur a heavy element's edge much more.

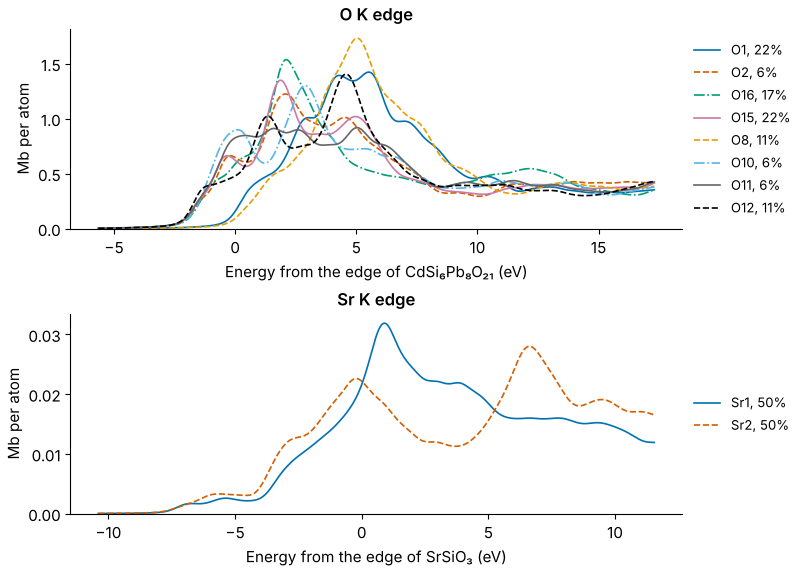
The K edges of single sites of Sr2CdSi6Pb3O18 (F1-1), each with the share of the element's atoms that it stands for.

### Wall times

Each is the whole time from the start to the converged result. Like runs can differ several times over from one machine to another.

```
VASP, r²SCAN, ground state, a hole in O1's 1s and its K edge, Sr2CdSi6Pb3O18 (F1-1), 60 atoms, 450 eV, 2×2×2 k-points, then 656 bands on 3×3×3: 17.3 min on 16 virtual CPU cores (AMD EPYC)
VASP, r²SCAN, ground state, a hole in O2's 1s and its K edge, Sr2CdSi6Pb3O18 (F1-1), 60 atoms, 450 eV, 2×2×2 k-points, then 656 bands on 3×3×3: 16.1 min on 16 virtual CPU cores (Intel(R) Xeon(R) Processor @ 2.80GHz)
VASP, r²SCAN, ground state, a hole in O8's 1s and its K edge, Sr2CdSi6Pb3O18 (F1-1), 60 atoms, 450 eV, 2×2×2 k-points, then 656 bands on 3×3×3: 12.8 min on 16 virtual CPU cores (AMD EPYC)
VASP, r²SCAN, ground state, a hole in O10's 1s and its K edge, Sr2CdSi6Pb3O18 (F1-1), 60 atoms, 450 eV, 2×2×2 k-points, then 656 bands on 3×3×3: 16.4 min on 16 virtual CPU cores (Intel(R) Xeon(R) Processor @ 2.80GHz)
VASP, r²SCAN, ground state, a hole in O11's 1s and its K edge, Sr2CdSi6Pb3O18 (F1-1), 60 atoms, 450 eV, 2×2×2 k-points, then 656 bands on 3×3×3: 16.4 min on 16 virtual CPU cores (AMD EPYC)
VASP, r²SCAN, ground state, a hole in O12's 1s and its K edge, Sr2CdSi6Pb3O18 (F1-1), 60 atoms, 450 eV, 2×2×2 k-points, then 656 bands on 3×3×3: 11.7 min on 16 virtual CPU cores (AMD EPYC)
VASP, r²SCAN, ground state, a hole in O15's 1s and its K edge, Sr2CdSi6Pb3O18 (F1-1), 60 atoms, 450 eV, 2×2×2 k-points, then 656 bands on 3×3×3: 17.1 min on 16 virtual CPU cores (AMD EPYC)
VASP, r²SCAN, ground state, a hole in O16's 1s and its K edge, Sr2CdSi6Pb3O18 (F1-1), 60 atoms, 450 eV, 2×2×2 k-points, then 656 bands on 3×3×3: 16.6 min on 16 virtual CPU cores (AMD EPYC)
VASP, r²SCAN, ground state, a hole in Si6's 1s and its K edge, Sr2CdSi6Pb3O18 (F1-1), 60 atoms, 450 eV, 2×2×2 k-points, then 656 bands on 3×3×3: 15.7 min on 16 virtual CPU cores (AMD EPYC)
VASP, r²SCAN, ground state, a hole in Sr1's 1s and its K edge, Sr2CdSi6Pb3O18 (F1-1), 60 atoms, 450 eV, 2×2×2 k-points, then 656 bands on 3×3×3: 21.3 min on 16 virtual CPU cores (AMD EPYC)
VASP, r²SCAN, ground state, a hole in Sr2's 1s and its K edge, Sr2CdSi6Pb3O18 (F1-1), 60 atoms, 450 eV, 2×2×2 k-points, then 656 bands on 3×3×3: 26.4 min on 16 virtual CPU cores (Intel(R) Xeon(R) Processor @ 2.80GHz)
VASP, r²SCAN, ground state, a hole in Cd1's 1s and its K edge, Sr2CdSi6Pb3O18 (F1-1), 60 atoms, 450 eV, 2×2×2 k-points, then 656 bands on 3×3×3: 13.7 min on 16 virtual CPU cores (AMD EPYC)
VASP, r²SCAN, ground state, a hole in O4's 1s and its K edge, Sr2CdSi6Pb3O18 (F1-7), 60 atoms, 450 eV, 2×2×2 k-points, then 656 bands on 3×3×3: 15.5 min on 16 virtual CPU cores (AMD EPYC)
VASP, r²SCAN, ground state, a hole in O16's 1s and its K edge, Sr2CdSi6Pb3O18 (F1-7), 60 atoms, 450 eV, 2×2×2 k-points, then 656 bands on 3×3×3: 15.5 min on 16 virtual CPU cores (AMD EPYC)
VASP, r²SCAN, ground state, a hole in O18's 1s and its K edge, Sr2CdSi6Pb3O18 (F1-7), 60 atoms, 450 eV, 2×2×2 k-points, then 656 bands on 3×3×3: 10.4 min on 16 virtual CPU cores (AMD EPYC)
VASP, r²SCAN, ground state, a hole in O21's 1s and its K edge, Sr2CdSi6Pb3O18 (F1-7), 60 atoms, 450 eV, 2×2×2 k-points, then 656 bands on 3×3×3: 15.1 min on 16 virtual CPU cores (AMD EPYC)
VASP, r²SCAN, ground state, a hole in O25's 1s and its K edge, Sr2CdSi6Pb3O18 (F1-7), 60 atoms, 450 eV, 2×2×2 k-points, then 656 bands on 3×3×3: 14.5 min on 16 virtual CPU cores (Intel(R) Xeon(R) Processor)
VASP, r²SCAN, ground state, a hole in O28's 1s and its K edge, Sr2CdSi6Pb3O18 (F1-7), 60 atoms, 450 eV, 2×2×2 k-points, then 656 bands on 3×3×3: 12.1 min on 16 virtual CPU cores (Intel(R) Xeon(R) Processor)
VASP, r²SCAN, ground state, a hole in O33's 1s and its K edge, Sr2CdSi6Pb3O18 (F1-7), 60 atoms, 450 eV, 2×2×2 k-points, then 656 bands on 3×3×3: 16.3 min on 16 virtual CPU cores (AMD EPYC)
VASP, r²SCAN, ground state, a hole in O35's 1s and its K edge, Sr2CdSi6Pb3O18 (F1-7), 60 atoms, 450 eV, 2×2×2 k-points, then 656 bands on 3×3×3: 45.5 min on 16 virtual CPU cores (AMD EPYC)
VASP, r²SCAN, ground state, a hole in Si1's 1s and its K edge, Sr2CdSi6Pb3O18 (F1-7), 60 atoms, 450 eV, 2×2×2 k-points, then 656 bands on 3×3×3: 13.1 min on 16 virtual CPU cores (AMD EPYC)
VASP, r²SCAN, ground state, a hole in Si9's 1s and its K edge, Sr2CdSi6Pb3O18 (F1-7), 60 atoms, 450 eV, 2×2×2 k-points, then 656 bands on 3×3×3: 14.3 min on 16 virtual CPU cores (AMD EPYC)
VASP, r²SCAN, ground state, a hole in Sr2's 1s and its K edge, Sr2CdSi6Pb3O18 (F1-7), 60 atoms, 450 eV, 2×2×2 k-points, then 656 bands on 3×3×3: 18.4 min on 16 virtual CPU cores (AMD EPYC)
VASP, r²SCAN, ground state, a hole in Sr4's 1s and its K edge, Sr2CdSi6Pb3O18 (F1-7), 60 atoms, 450 eV, 2×2×2 k-points, then 656 bands on 3×3×3: 28.4 min on 16 virtual CPU cores (AMD EPYC)
VASP, r²SCAN, ground state, a hole in Cd2's 1s and its K edge, Sr2CdSi6Pb3O18 (F1-7), 60 atoms, 450 eV, 2×2×2 k-points, then 656 bands on 3×3×3: 14.1 min on 16 virtual CPU cores (Intel(R) Xeon(R) Processor)
VASP, r²SCAN, ground state, a hole in O1's 1s and its K edge, CdSi6Pb8O21, 72 atoms, 450 eV, 2×2×2 k-points, then 800 bands on 3×3×2: 19.6 min on 16 virtual CPU cores (AMD EPYC)
VASP, r²SCAN, ground state, a hole in O2's 1s and its K edge, CdSi6Pb8O21, 72 atoms, 450 eV, 2×2×2 k-points, then 800 bands on 3×3×2: 33.6 min on 16 virtual CPU cores (AMD EPYC)
VASP, r²SCAN, ground state, a hole in O3's 1s and its K edge, CdSi6Pb8O21, 72 atoms, 450 eV, 2×2×2 k-points, then 800 bands on 3×3×2: 26.2 min on 16 virtual CPU cores (AMD EPYC)
VASP, r²SCAN, ground state, a hole in O4's 1s and its K edge, CdSi6Pb8O21, 72 atoms, 450 eV, 2×2×2 k-points, then 800 bands on 3×3×2: 28.6 min on 16 virtual CPU cores (AMD EPYC)
VASP, r²SCAN, ground state, a hole in Si1's 1s and its K edge, CdSi6Pb8O21, 72 atoms, 450 eV, 2×2×2 k-points, then 800 bands on 3×3×2: 14.2 min on 16 virtual CPU cores (AMD EPYC)
VASP, r²SCAN, ground state, a hole in Cd1's 1s and its K edge, CdSi6Pb8O21, 72 atoms, 450 eV, 2×2×2 k-points, then 800 bands on 3×3×2: 14.5 min on 16 virtual CPU cores (AMD EPYC)
VASP, r²SCAN, ground state, a hole in O2's 1s and its K edge, SrSiO3, 90 atoms, 450 eV, 2×2×2 k-points, then 1080 bands on 3×3×3: 35.5 min on 60 virtual CPU cores (AMD EPYC)
VASP, r²SCAN, ground state, a hole in O3's 1s and its K edge, SrSiO3, 90 atoms, 450 eV, 2×2×2 k-points, then 1080 bands on 3×3×3: 16.7 min on 60 virtual CPU cores (AMD EPYC)
VASP, r²SCAN, ground state, a hole in Si2's 1s and its K edge, SrSiO3, 90 atoms, 450 eV, 2×2×2 k-points, then 1080 bands on 3×3×3: 17.0 min on 60 virtual CPU cores (AMD EPYC)
VASP, r²SCAN, ground state, a hole in Sr1's 1s and its K edge, SrSiO3, 90 atoms, 450 eV, 2×2×2 k-points, then 1080 bands on 3×3×3: 14.5 min on 60 virtual CPU cores (AMD EPYC)
VASP, r²SCAN, ground state, a hole in O1's 1s and its K edge, SiO2, 54 atoms, 450 eV, 3×3×2 k-points, then 528 bands on 4×4×3: 21.4 min on 16 virtual CPU cores (AMD EPYC)
VASP, r²SCAN, ground state, a hole in Si1's 1s and its K edge, SiO2, 54 atoms, 450 eV, 3×3×2 k-points, then 528 bands on 4×4×3: 15.9 min on 16 virtual CPU cores (Intel(R) Xeon(R) Processor)
VASP, r²SCAN, ground state, a hole in O1's 1s and its K edge, CdSiO3, 120 atoms, 450 eV, 2×2×1 k-points, then 1260 bands on 3×3×2: 19.7 min on 60 virtual CPU cores (Intel(R) Xeon(R) Processor)
VASP, r²SCAN, ground state, a hole in O3's 1s and its K edge, CdSiO3, 120 atoms, 450 eV, 2×2×1 k-points, then 1260 bands on 3×3×2: 28.8 min on 60 virtual CPU cores (AMD EPYC)
VASP, r²SCAN, ground state, a hole in O4's 1s and its K edge, CdSiO3, 120 atoms, 450 eV, 2×2×1 k-points, then 1260 bands on 3×3×2: 10.3 min on 60 virtual CPU cores (AMD EPYC)
VASP, r²SCAN, ground state, a hole in O7's 1s and its K edge, CdSiO3, 120 atoms, 450 eV, 2×2×1 k-points, then 1260 bands on 3×3×2: 13.0 min on 60 virtual CPU cores (AMD EPYC)
VASP, r²SCAN, ground state, a hole in Si2's 1s and its K edge, CdSiO3, 120 atoms, 450 eV, 2×2×1 k-points, then 1260 bands on 3×3×2: 44.5 min on 60 virtual CPU cores (AMD EPYC)
VASP, r²SCAN, ground state, a hole in Si3's 1s and its K edge, CdSiO3, 120 atoms, 450 eV, 2×2×1 k-points, then 1260 bands on 3×3×2: 27.9 min on 60 virtual CPU cores (AMD EPYC)
VASP, r²SCAN, ground state, a hole in Cd2's 1s and its K edge, CdSiO3, 120 atoms, 450 eV, 2×2×1 k-points, then 1260 bands on 3×3×2: 16.4 min on 60 virtual CPU cores (AMD EPYC)
VASP, r²SCAN, ground state, a hole in Cd3's 1s and its K edge, CdSiO3, 120 atoms, 450 eV, 2×2×1 k-points, then 1260 bands on 3×3×2: 13.1 min on 60 virtual CPU cores (AMD EPYC)
```

